# Simulated properties of NaZn2AsSe, polymorph F2 (part 2 of 3)

The nominal charges in NaZn2AsSe are Na +1, Zn +2, As -3 and Se -2. A structure search gave the polymorphs and their orderings their names. “The learned potential” is the interatomic potential of that search. PET-MAD and PET-OMat are open learned potentials, and are named wherever they're used. Our DFT code, like VASP, is a plane-wave DFT code. These logs supplement a report on the compound, whose other calculations supply the inputs that aren't derived here.

## Optical properties of NaZn2AsSe in polymorph F2

Values are weighted means over 4 orderings of this polymorph, ordering F2-56 (Cm) (45%), ordering F2-17 (P1) (23%), ordering F2-37 (Cm) (18%) and ordering F2-32 (R3m) (14%), which together stand for 100% of its weight at 300 K. Each one's share includes the orderings that it stands for, which have no DFT of their own.

### Ordering F2-56 (Cm)

#### Set-up

The cell has 30 atoms, and these vectors in Å, which fix the axes x, y and z and all fractional coordinates: a₁ = (3.5391, -2.0430, -0.0001); a₂ = (3.5391, 2.0430, -0.0001); a₃ = (-2.3604, 0.0000, 43.6582). The ground state is that of r²SCAN+rVV10 in VASP, at 600 eV on a 7×7×1 mesh, with 312 valence electrons.

```
       N       E                     dE             d eps       ncg     rms          rms(c)
DAV:   1    -0.313044799751E+03   -0.31304E+03   -0.88657E+00  8510   0.230E+01    0.323E+00
DAV:   2    -0.312761423445E+03    0.28338E+00   -0.19546E+00  8010   0.209E+01    0.112E+00
DAV:   3    -0.312751525875E+03    0.98976E-02   -0.27539E-01  8960   0.945E+00    0.501E-01
DAV:   4    -0.312749594145E+03    0.19317E-02   -0.66290E-02  9070   0.491E+00    0.191E-01
DAV:   5    -0.312750238351E+03   -0.64421E-03   -0.13844E-02  9410   0.109E+00    0.115E-01
DAV:   6    -0.312749517648E+03    0.72070E-03   -0.19928E-03  8870   0.479E-01    0.451E-02
DAV:   7    -0.312749133711E+03    0.38394E-03   -0.68628E-04  8020   0.327E-01    0.220E-02
DAV:   8    -0.312749047627E+03    0.86084E-04   -0.10676E-04  6750   0.187E-01    0.101E-02
DAV:   9    -0.312748996140E+03    0.51487E-04   -0.25194E-05  5560   0.783E-02    0.331E-03
DAV:  10    -0.312748985864E+03    0.10276E-04   -0.68934E-06  3990   0.436E-02    0.146E-03
DAV:  11    -0.312748983361E+03    0.25031E-05   -0.44317E-06  3820   0.205E-02
   1 F= -.31274898E+03 E0= -.31274898E+03  d E =-.426321E-11
```

Its density was then held while many empty bands were found on other meshes. ε₂ is the sum of the squared dipoles of all the vertical transitions at each energy, broadened by Gaussians of 0.1 eV, since tetrahedra need too much memory in so large a cell. This treats electrons and holes as independent, so it has no excitons, no local fields and no transitions that need a phonon. These are the optical run's main settings.

```
ENCUT = 600
NBANDS = 340
ISMEAR = 0
SIGMA = 0.1
METAGGA = R2SCAN
LUSE_VDW = True
BPARAM = 11.95
CPARAM = 0.0093
ICHARG = 11
LOPTICS = True
OMEGAMAX = 120
NEDOS = 12001
CSHIFT = 1e-06
```

#### Convergence

Both meshes are moved off Γ by half a step, along each axis that has more than one point. A point that lies right on a light band's edge gives that edge too much weight, and here the edge is at Γ.

On the 7×7×1 mesh VASP's real part begins with the static tensor:

```
  frequency dependent      REAL DIELECTRIC FUNCTION (independent particle, no local field effects) density-density
     E(ev)        X           Y           Z
    0.000000    7.521520    8.476496    6.927771
```

On the 10×10×1 mesh VASP's real part begins with the static tensor:

```
  frequency dependent      REAL DIELECTRIC FUNCTION (independent particle, no local field effects) density-density
     E(ev)        X           Y           Z
    0.000000    8.049557    8.356513    6.930705
```

| Mesh | Distinct points | Bands | Complete to (eV) | Least direct gap (eV) | ε₁(0) along x | Along y | Along z | Mean |
| --- | --- | --- | --- | --- | --- | --- | --- | --- |
| 7×7×1 | 16 | 360 | 23.22 | 1.191 | 7.520 | 8.473 | 6.927 | 7.640 |
| 10×10×1 | 30 | 360 | 23.16 | 0.984 | 8.047 | 8.354 | 6.929 | 7.777 |

A run is complete up to its top band's lowest level, measured from the valence top. VASP rounds the number of bands up to suit its processors, so two meshes can have unlike numbers. The finer mesh is the one used from here on. As a check, the static limit was also summed directly from the dipoles at the mesh's points, as ε = 1 + (8π e²/V) Σ w r²/ΔE, where r² is the squared dipole as a mean over x, y and z, with e² = 14.400 eV Å, V = 631.33 Å³ and w each point's weight with its spins. That gives 7.777, against 7.779 from VASP. Up to 21 eV, where both runs are complete, this sum is 7.596 on the coarser mesh and 7.732 on the finer. The table shows how this sum and the oscillator strengths build up with the transitions' energy.

| Up to (eV) | ε₁(0) so far | Electrons' worth of strength |
| --- | --- | --- |
| 1 | 1.002 | 0.00 |
| 2 | 1.092 | 0.13 |
| 3 | 1.670 | 1.84 |
| 4 | 2.799 | 8.60 |
| 5 | 4.721 | 26.32 |
| 6 | 5.917 | 42.54 |
| 7 | 6.649 | 56.64 |
| 8 | 7.108 | 68.27 |
| 10 | 7.424 | 79.58 |
| 12 | 7.571 | 87.51 |
| 14 | 7.639 | 92.72 |
| 16 | 7.677 | 96.65 |
| 18 | 7.706 | 100.37 |
| 20 | 7.725 | 103.52 |
| 22 | 7.739 | 106.49 |
| 24 | 7.749 | 108.73 |
| 26 | 7.756 | 110.75 |
| 28 | 7.761 | 112.51 |
| 30 | 7.765 | 114.16 |
| all | 7.777 | 122.64 |

A complete set of bands would give about the cell's 312 electrons, so 189 are missing, all in transitions above 23.16 eV. One electron's strength at the energy ΔE adds (4π e² ħ²/mV)/ΔE² = 2.18 eV²/ΔE² to the static permittivity. So the permittivity here is too low, by at most 189 × 2.18/23.16² = 0.77, and by less as far as those transitions lie higher.

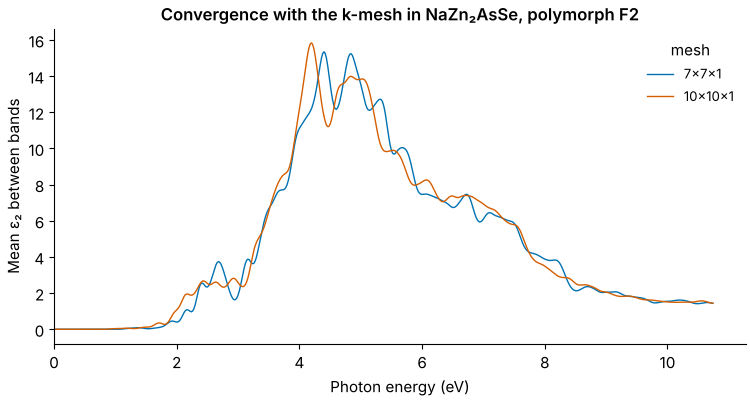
Ordering F2-56 (Cm). The mean ε₂ of transitions between bands on each k-mesh, as calculated, with no shift and no further smoothing.

#### The gap

The band edges were sought on the finer mesh and in a further run at the held density, at Γ and at the band edges' own points. These are VASP's levels in eV round the gap, where the edges and the least direct gap lie.

```
 k-point     2 :       0.0000    0.0000    0.0000
  band No.  band energies     occupation
    155       3.0914      2.00000
    156       3.0917      2.00000
    157       3.8445      0.00000
    158       4.0776      0.00000
```

So r²SCAN+rVV10 has the valence top at Γ and the conduction bottom at Γ, and its gap is 3.8445 − 3.0917 = 0.753 eV. The least direct gap is 0.753 eV, at Γ.

A semilocal functional tends to make gaps too narrow, so the levels were calculated again in the hybrid HSE06. A gap needs fewer k-points than a spectrum does. It was run at 500 eV on a 4×4×1 mesh, with the band edges' own points added at no weight where the mesh lacks them. r²SCAN was run first with the same settings and no rVV10, to give the starting orbitals and a gap to compare with.

```
 k-point     1 :       0.0000    0.0000    0.0000
  band No.  band energies     occupation
    155       3.1273      2.00000
    156       3.1277      2.00000
    157       3.9019      0.00000
    158       4.1278      0.00000
```

Its gap is 3.9019 − 3.1277 = 0.774 eV, and its least direct gap among these few points 0.774 eV. The hybrid then took these settings and cycles.

```
ENCUT = 500
NBANDS = 180
GGA = PE
LHFCALC = True
HFSCREEN = 0.20787
PRECFOCK = Fast
```

```
       N       E                     dE             d eps       ncg     rms          rms(c)
DAV:   1    -0.103179737734E+03   -0.10318E+03   -0.95046E+00  3810   0.328E+01    0.467E+00
DAV:   2    -0.103302818644E+03   -0.12308E+00   -0.14380E+00  3915   0.604E+00    0.381E+00
DAV:   3    -0.103280429933E+03    0.22389E-01   -0.66882E-02  3525   0.280E+00    0.282E+00
DAV:   4    -0.103271309595E+03    0.91203E-02   -0.18551E-02  3240   0.130E+00    0.200E+00
DAV:   5    -0.103267175160E+03    0.41344E-02   -0.36314E-03  2490   0.449E-01    0.143E+00
DAV:   6    -0.103264873227E+03    0.23019E-02   -0.13342E-03  1755   0.228E-01    0.106E+00
DAV:   7    -0.103263582040E+03    0.12912E-02   -0.96775E-04  1680   0.201E-01    0.736E-01
DAV:   8    -0.103262872647E+03    0.70939E-03   -0.48434E-04  1575   0.207E-01    0.542E-01
DAV:   9    -0.103262494709E+03    0.37794E-03   -0.51766E-04  1530   0.146E-01    0.394E-01
DAV:  10    -0.103262294518E+03    0.20019E-03   -0.38490E-04  1485   0.183E-01
   1 F= -.10326229E+03 E0= -.10326229E+03  d E =-.363718E-22
```

These are its levels at every point that was run.

```
 k-point     1 :       0.0000    0.0000    0.0000
  band No.  band energies     occupation
    155       2.8663      2.00000
    156       2.8664      2.00000
    157       4.0342      0.00000
    158       4.3063      0.00000
 k-point     2 :       0.2500    0.0000    0.0000
  band No.  band energies     occupation
    155       1.9365      2.00000
    156       1.9970      2.00000
    157       5.4339      0.00000
    158       5.5228      0.00000
 k-point     3 :       0.5000    0.0000    0.0000
  band No.  band energies     occupation
    155       1.2883      2.00000
    156       1.3610      2.00000
    157       4.8692      0.00000
    158       5.0210      0.00000
 k-point     4 :       0.2500    0.2500    0.0000
  band No.  band energies     occupation
    155       1.9379      2.00000
    156       1.9972      2.00000
    157       5.4324      0.00000
    158       5.5291      0.00000
 k-point     5 :       0.5000    0.2500    0.0000
  band No.  band energies     occupation
    155       1.2612      2.00000
    156       1.2970      2.00000
    157       5.5442      0.00000
    158       5.7105      0.00000
 k-point     6 :      -0.2500    0.2500    0.0000
  band No.  band energies     occupation
    155       1.2578      2.00000
    156       1.2981      2.00000
    157       5.5422      0.00000
    158       5.7161      0.00000
 k-point     7 :       0.5000    0.5000    0.0000
  band No.  band energies     occupation
    155       1.2893      2.00000
    156       1.3614      2.00000
    157       4.8655      0.00000
    158       5.0178      0.00000
```

The valence top lies at Γ and the conduction bottom at Γ, so the gap is 4.0342 − 2.8664 = 1.168 eV. Among these points the least direct gap is 1.168 eV, at Γ. At the same settings the hybrid thus changes the gap by +0.394 eV. Those settings, with no rVV10, a lower cutoff and fewer points, take the gap from r²SCAN+rVV10's 0.753 to 0.774 eV, which no error bar here covers. Against the gap of the spectrum's own bands, HSE06's lies 1.1678 − 0.7528 = 0.4150 eV higher. Moving all their empty levels up by that puts their least direct gap at 0.753 + 0.415 = 1.17 eV.

For an error bar both were run again on a 3×3×1 mesh. First r²SCAN, then HSE06:

```
 k-point     1 :       0.0000    0.0000    0.0000
  band No.  band energies     occupation
    155       3.1563      2.00000
    156       3.1566      2.00000
    157       3.9205      0.00000
    158       4.1462      0.00000
```

```
 k-point     1 :       0.0000    0.0000    0.0000
  band No.  band energies     occupation
    155       2.8621      2.00000
    156       2.8621      2.00000
    157       4.0734      0.00000
    158       4.3470      0.00000
```

Here the gaps are 3.9205 − 3.1566 = 0.764 eV and 4.0734 − 2.8621 = 1.211 eV, so the hybrid's change is +0.447 eV. HSE06's gaps on the two meshes differ by |1.1678 − 1.2113| = 0.0435 eV.

Heavy atoms' orbitals make up part of the band edges, so r²SCAN was also run with spinors and spin–orbit coupling, self-consistently on a 4×4×1 mesh with the band edges' own points added. Without the coupling it gave edges that are already printed above. These are the edges with it, where each level holds one electron.

```
 k-point     1 :       0.0000    0.0000    0.0000
  band No.  band energies     occupation
    309       3.1657      1.00000
    310       3.1657      1.00000
    311       3.2160      1.00000
    312       3.2160      1.00000
    313       3.9025      0.00000
    314       3.9025      0.00000
    315       4.1285      0.00000
    316       4.1285      0.00000
```

The gap goes from 3.9019 − 3.1277 = 0.774 eV to 3.9025 − 3.2160 = 0.686 eV, a change of -0.088 eV. Added to HSE06's gap, that gives 1.08 eV. The spectrum below leaves the coupling out.

#### Which transitions are allowed

A transition's oscillator strength along an axis is f = ΔE |r|² / (ħ²/2m), with r the dipole between its two states, read from VASP's file WAVEDER. It is added up over degenerate levels, for one spin. ħ²/2m is 3.810 eV Å². Here and below, physical constants are CODATA's. V1 is the highest filled band and C1 the lowest empty one. Here a transition counts as allowed if f reaches 0.05 along some axis, as forbidden if it stays under 0.001, and as weak in between. These are the lowest at the points of the further run, among those from at most the 11 highest filled bands to at most the 7 lowest empty ones, with r²SCAN+rVV10's own energies.

At (0.05, 0.05, 0):

| ΔE (eV) | From | To | r² along x, y, z (Å²) | f along x | f along y | f along z | Kind |
| --- | --- | --- | --- | --- | --- | --- | --- |
| 0.984 | V1 (As p 67%, Zn p 14% and Zn d 13%) | C1 (Zn s 48% and Se s 27%) | 0.0000, 0.3144, 0.0000 | 0.0000 | 0.0812 | 0.0000 | allowed |
| 1.022 | V2 (As p 68%, Zn p 15% and Zn d 13%) | C1 (Zn s 48% and Se s 27%) | 0.0000, 0.2246, 0.0000 | 0.0000 | 0.0602 | 0.0000 | allowed |
| 1.155 | V3 (As p 66%, Zn p 15% and Zn d 14%) | C1 (Zn s 48% and Se s 27%) | 0.0000, 0.2929, 0.0000 | 0.0000 | 0.0888 | 0.0000 | allowed |
| 1.180 | V4 (As p 65%, Zn p 16% and Zn d 14%) | C1 (Zn s 48% and Se s 27%) | 0.0000, 0.3563, 0.0000 | 0.0000 | 0.1104 | 0.0000 | allowed |
| 1.189 | V5 (As p 67%, Zn p 15% and Zn d 14%) | C1 (Zn s 48% and Se s 27%) | 0.0000, 0.0446, 0.0000 | 0.0000 | 0.0139 | 0.0000 | weak |
| 1.202 | V1 (As p 67%, Zn p 14% and Zn d 13%) | C2 (Zn s 51% and Se s 24%) | 0.0000, 0.0471, 0.0000 | 0.0000 | 0.0148 | 0.0000 | weak |
| 1.220 | V6 (As p 59%, Zn d 13% and Zn p 12%) | C1 (Zn s 48% and Se s 27%) | 0.0167, 0.0000, 0.0043 | 0.0054 | 0.0000 | 0.0014 | weak |
| 1.238 | V7 (As p 67%, Zn p 15% and Zn d 14%) | C1 (Zn s 48% and Se s 27%) | 0.0000, 0.0255, 0.0000 | 0.0000 | 0.0083 | 0.0000 | weak |
| 1.240 | V2 (As p 68%, Zn p 15% and Zn d 13%) | C2 (Zn s 51% and Se s 24%) | 0.0000, 0.0686, 0.0000 | 0.0000 | 0.0223 | 0.0000 | weak |
| 1.250 | V8 (As p 60%, Zn p 13% and Zn d 13%) | C1 (Zn s 48% and Se s 27%) | 0.0438, 0.0000, 0.0134 | 0.0144 | 0.0000 | 0.0044 | weak |
| 1.271 | V1 (As p 67%, Zn p 14% and Zn d 13%) | C3 (Zn s 49% and Se s 23%) | 0.0000, 0.0280, 0.0000 | 0.0000 | 0.0094 | 0.0000 | weak |
| 1.309 | V2 (As p 68%, Zn p 15% and Zn d 13%) | C3 (Zn s 49% and Se s 23%) | 0.0000, 0.0086, 0.0000 | 0.0000 | 0.0030 | 0.0000 | weak |

At Γ:

| ΔE (eV) | From | To | r² along x, y, z (Å²) | f along x | f along y | f along z | Kind |
| --- | --- | --- | --- | --- | --- | --- | --- |
| 0.753 | V1+2 (As p 67%, Zn p 14% and Zn d 14%) | C1 (Zn s 51% and Se s 30%) | 0.8406, 0.8647, 0.0000 | 0.1661 | 0.1709 | 0.0000 | allowed |
| 0.790 | V3 (As p 68%, Zn p 15% and Zn d 14%) | C1 (Zn s 51% and Se s 30%) | 0.0000, 0.5482, 0.0000 | 0.0000 | 0.1137 | 0.0000 | allowed |
| 0.792 | V4 (As p 68%, Zn p 15% and Zn d 14%) | C1 (Zn s 51% and Se s 30%) | 0.5736, 0.0000, 0.0000 | 0.1193 | 0.0000 | 0.0000 | allowed |
| 0.925 | V5 (As p 67%, Zn p 14% and Zn d 14%) | C1 (Zn s 51% and Se s 30%) | 0.0000, 0.4494, 0.0000 | 0.0000 | 0.1090 | 0.0000 | allowed |
| 0.927 | V6 (As p 67%, Zn p 14% and Zn d 14%) | C1 (Zn s 51% and Se s 30%) | 0.4524, 0.0000, 0.0000 | 0.1100 | 0.0000 | 0.0000 | allowed |
| 0.950 | V7+8 (As p 66%, Zn p 15% and Zn d 14%) | C1 (Zn s 51% and Se s 30%) | 0.9203, 0.8792, 0.0000 | 0.2295 | 0.2193 | 0.0000 | allowed |
| 0.957 | V9 (As p 67%, Zn p 15% and Zn d 14%) | C1 (Zn s 51% and Se s 30%) | 0.0000, 0.1844, 0.0000 | 0.0000 | 0.0463 | 0.0000 | weak |
| 0.959 | V10 (As p 67%, Zn p 15% and Zn d 14%) | C1 (Zn s 51% and Se s 30%) | 0.1317, 0.0000, 0.0000 | 0.0331 | 0.0000 | 0.0000 | weak |
| 0.986 | V1+2 (As p 67%, Zn p 14% and Zn d 14%) | C2 (Zn s 55% and Se s 25%) | 0.0075, 0.0076, 0.0000 | 0.0019 | 0.0020 | 0.0000 | weak |
| 1.023 | V3 (As p 68%, Zn p 15% and Zn d 14%) | C2 (Zn s 55% and Se s 25%) | 0.0000, 0.0762, 0.0000 | 0.0000 | 0.0204 | 0.0000 | weak |
| 1.026 | V4 (As p 68%, Zn p 15% and Zn d 14%) | C2 (Zn s 55% and Se s 25%) | 0.0772, 0.0000, 0.0000 | 0.0208 | 0.0000 | 0.0000 | weak |
| 1.045 | V1+2 (As p 67%, Zn p 14% and Zn d 14%) | C3 (Zn s 54% and Se s 24%) | 0.0049, 0.0052, 0.0000 | 0.0014 | 0.0014 | 0.0000 | weak |

The lowest transition, at Γ, goes from As p 67%, Zn p 14% and Zn d 14% to Zn s 51% and Se s 30%. It is allowed, with f = 0.171 along y.

#### The spectrum

These are rows of VASP's imaginary part, every 0.1 eV and then every 0.5, on the 10×10×1 mesh, from just under the gap, before any shift.

```
  frequency dependent IMAGINARY DIELECTRIC FUNCTION (independent particle, no local field effects) density-density
     E(ev)      X         Y         Z
    0.500000    0.000000    0.000000    0.000000
    0.600000    0.000000    0.000000    0.000000
    0.700000    0.000000    0.000022    0.000000
    0.800000    0.000000    0.002548    0.000000
    0.900000    0.000000    0.042317    0.000000
    1.000000    0.000045    0.114292    0.000012
    1.100000    0.001773    0.133634    0.000497
    1.200000    0.011995    0.160207    0.003170
    1.300000    0.039129    0.066515    0.007582
    1.400000    0.099245    0.111176    0.025537
    1.500000    0.105508    0.200133    0.043440
    1.600000    0.089583    0.408899    0.042697
    1.700000    0.060271    0.961788    0.032884
    1.800000    0.094211    0.646636    0.049941
    1.900000    0.257871    1.041556    0.501708
    2.000000    0.342054    1.814345    1.066898
    2.100000    0.605681    3.899344    0.486476
    2.200000    0.884921    4.204788    0.594772
    2.300000    1.547356    3.839014    0.929220
    2.400000    2.300977    5.138017    0.455538
    2.500000    2.813541    4.374260    0.366751
    2.600000    5.247051    1.696890    0.793050
    2.700000    5.113775    0.905838    1.334898
    2.800000    4.339666    1.356612    1.388659
    2.900000    4.672083    2.421020    1.318324
    3.000000    3.760070    2.404091    1.523425
    3.100000    2.828569    2.763771    1.578071
    3.200000    4.169273    4.623119    1.493169
    3.300000    5.630385    6.206184    2.613618
    3.400000    5.269855    6.568249    4.401981
    3.500000    5.834481    7.554626    6.103884
    3.600000    6.991422    9.218117    6.789746
    3.700000    8.516410    9.672855    7.050553
    3.800000    8.252784   10.252637    7.667739
    3.900000    8.198082   13.312663    8.632538
    4.000000   11.914256   13.837932   10.526925
    4.100000   17.972225   14.138732   11.208544
    4.200000   20.336116   14.513900   12.553527
    4.300000   15.042523   12.947245   14.231056
    4.400000   11.852052   11.581942   11.967632
    4.500000   12.859617   11.175632    9.962119
    4.600000   15.546117   13.177678    9.946558
    4.700000   15.612563   14.680665   10.303382
    4.800000   15.381189   16.954273    9.567629
    4.900000   15.173421   16.762325    9.697628
    5.000000   16.072065   14.019640   11.129920
    5.100000   15.948082   13.826965   11.124140
    5.200000   12.849343   13.378467   10.375875
    5.300000   10.035229   11.093468   10.309833
    5.400000    9.211190   10.270982   10.155636
    5.500000    9.170406   10.345669   10.134984
    5.600000    9.567466    9.984183    9.564928
    5.700000    8.646881    9.816343    8.704472
    5.800000    7.384211    9.190158    8.096229
    5.900000    6.979255    8.566324    8.605870
    6.000000    6.934040    8.272795    9.276857
    6.100000    7.445048    7.867525    9.213035
    6.200000    7.567918    7.060505    8.387678
    6.300000    6.820652    6.274958    8.225163
    6.400000    6.384650    6.764986    8.467339
    6.500000    6.174813    7.515486    8.407126
    6.600000    6.889450    6.400698    8.475770
    6.700000    7.760932    6.410343    8.069060
    6.800000    7.723910    6.661957    7.649118
    6.900000    8.072357    5.871864    7.563003
    7.000000    7.512004    5.758165    7.539743
    7.100000    6.449534    6.030258    7.603916
    7.200000    6.409353    5.707372    7.536182
    7.300000    5.696879    5.218936    7.597145
    7.400000    4.982828    4.979791    7.650299
    7.500000    4.937501    5.375722    7.028284
    7.600000    4.809168    5.616405    5.934216
    7.700000    4.298181    4.615326    4.818477
    7.800000    3.639247    4.053414    4.090691
    7.900000    3.307110    3.979644    3.678667
    8.000000    3.302126    3.877960    3.284292
    8.100000    3.135515    3.481603    3.083880
    8.200000    2.857340    3.240358    2.840166
    8.300000    2.876832    3.085254    2.616990
    8.400000    3.012815    2.943940    2.500785
    8.500000    2.613733    2.606143    2.385290
    8.600000    2.343736    2.552935    2.436054
    8.700000    2.331094    2.361842    2.618374
    8.800000    2.369635    2.049000    2.532127
    8.900000    2.198381    1.905411    2.254062
    9.000000    2.136582    1.922839    2.098737
    9.100000    1.952387    1.971872    1.909415
    9.200000    1.771850    1.881120    1.832940
    9.300000    1.803133    1.825191    1.823910
    9.400000    1.871736    1.875365    1.739556
    9.500000    1.823498    1.749829    1.650989
    9.600000    1.691412    1.641944    1.603824
    9.700000    1.639127    1.652496    1.574888
    9.800000    1.628543    1.601963    1.533979
    9.900000    1.617802    1.523269    1.491660
   10.000000    1.540193    1.500390    1.484135
   10.100000    1.457471    1.531998    1.494089
   10.200000    1.452370    1.464878    1.575313
   10.300000    1.419119    1.406677    1.668864
   10.400000    1.373028    1.402382    1.732723
   10.500000    1.424266    1.461020    1.770122
   10.600000    1.479073    1.453752    1.713947
   10.700000    1.428339    1.332598    1.626459
   11.000000    1.219728    1.126236    1.512665
   11.500000    0.882426    0.928263    1.170558
   12.000000    0.755068    0.819365    0.931533
   12.500000    0.677958    0.715375    0.872927
   13.000000    0.644055    0.624517    0.732831
   13.500000    0.587296    0.562067    0.663401
   14.000000    0.511635    0.464964    0.623496
   14.500000    0.438712    0.472303    0.553099
   15.000000    0.431518    0.452850    0.474841
   15.500000    0.386610    0.391526    0.434928
   16.000000    0.420277    0.428514    0.414913
   16.500000    0.402862    0.390627    0.446517
   17.000000    0.349442    0.349056    0.409682
   17.500000    0.342406    0.339261    0.379821
   18.000000    0.313646    0.319297    0.335464
   18.500000    0.292080    0.305765    0.325852
   19.000000    0.295015    0.276665    0.309745
   19.500000    0.252245    0.242514    0.277859
   20.000000    0.221876    0.220884    0.254143
   20.500000    0.227587    0.238161    0.271927
   21.000000    0.236388    0.239083    0.292369
   21.500000    0.223406    0.228516    0.274220
   22.000000    0.200541    0.197840    0.216370
   22.500000    0.179018    0.165061    0.173668
   23.000000    0.163038    0.162810    0.162773
```

Every transition under 30 eV was moved up by the 0.415 eV that brings the gap to HSE06's, with its dipole kept, and ε₁ was found again. That takes the mean static permittivity from 7.78 to 7.22, with principal values from 6.48 to 7.71.

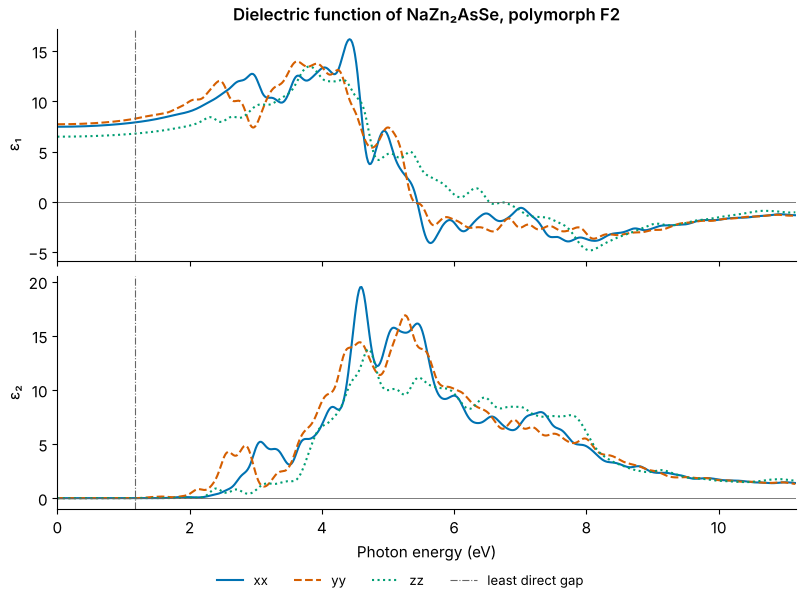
Ordering F2-56 (Cm). The real (top) and imaginary (bottom) diagonal parts of the dielectric tensor from independent transitions in r²SCAN+rVV10, moved up by 0.41 eV to HSE06's gap, smoothed by 0.05 eV.

The table gives the tensor that results, in the axes above, each value as a mean over 0.02 eV. The complex index is n + ik = √ε, the absorption coefficient is α = 4πk/λ, and the reflectance face on is |(√ε − 1)/(√ε + 1)|². In the table n, k and α are those of the mean of the tensor's diagonal, and R is the mean over its three principal polarisations.

| Energy (eV) | ε₁ xx | ε₁ yy | ε₁ zz | ε₁ xz | ε₂ xx | ε₂ yy | ε₂ zz | ε₂ xz | n | k | α (1/µm) | R (%) |
| --- | --- | --- | --- | --- | --- | --- | --- | --- | --- | --- | --- | --- |
| 0.0 | 7.47 | 7.71 | 6.48 | 0.00 | 0.00 | 0.00 | 0.00 | 0.00 | 2.687 | 0.000 | 0.00 | 20.9 |
| 0.2 | 7.48 | 7.73 | 6.49 | 0.00 | 0.00 | 0.00 | 0.00 | 0.00 | 2.689 | 0.000 | 0.00 | 20.9 |
| 0.3 | 7.49 | 7.74 | 6.50 | 0.00 | 0.00 | 0.00 | 0.00 | 0.00 | 2.691 | 0.000 | 0.00 | 21.0 |
| 0.4 | 7.51 | 7.77 | 6.51 | 0.00 | 0.00 | 0.00 | 0.00 | 0.00 | 2.695 | 0.000 | 0.00 | 21.0 |
| 0.5 | 7.54 | 7.80 | 6.53 | 0.00 | 0.00 | 0.00 | 0.00 | 0.00 | 2.700 | 0.000 | 0.00 | 21.1 |
| 0.6 | 7.57 | 7.84 | 6.55 | 0.00 | 0.00 | 0.00 | 0.00 | 0.00 | 2.706 | 0.000 | 0.00 | 21.1 |
| 0.7 | 7.61 | 7.89 | 6.58 | 0.00 | 0.00 | 0.00 | 0.00 | 0.00 | 2.713 | 0.000 | 0.00 | 21.2 |
| 0.8 | 7.65 | 7.94 | 6.61 | 0.00 | 0.00 | 0.00 | 0.00 | 0.00 | 2.721 | 0.000 | 0.00 | 21.3 |
| 0.9 | 7.71 | 8.01 | 6.65 | 0.00 | 0.00 | 0.00 | 0.00 | 0.00 | 2.730 | 0.000 | 0.00 | 21.5 |
| 1.0 | 7.77 | 8.09 | 6.69 | 0.00 | 0.00 | 0.00 | 0.00 | 0.00 | 2.742 | 0.000 | 0.00 | 21.6 |
| 1.1 | 7.84 | 8.18 | 6.74 | 0.00 | 0.00 | 0.00 | 0.00 | 0.00 | 2.754 | 0.000 | 0.00 | 21.8 |
| 1.2 | 7.92 | 8.30 | 6.80 | 0.00 | 0.00 | 0.00 | 0.00 | 0.00 | 2.770 | 0.000 | 0.00 | 22.0 |
| 1.3 | 8.01 | 8.45 | 6.86 | 0.00 | 0.00 | 0.03 | 0.00 | 0.00 | 2.788 | 0.002 | 0.03 | 22.2 |
| 1.4 | 8.11 | 8.55 | 6.93 | 0.00 | 0.00 | 0.11 | 0.00 | 0.00 | 2.804 | 0.006 | 0.09 | 22.4 |
| 1.5 | 8.23 | 8.67 | 7.01 | 0.00 | 0.00 | 0.12 | 0.00 | 0.00 | 2.823 | 0.007 | 0.11 | 22.7 |
| 1.6 | 8.37 | 8.77 | 7.10 | 0.00 | 0.01 | 0.17 | 0.00 | 0.00 | 2.842 | 0.011 | 0.17 | 22.9 |
| 1.7 | 8.53 | 8.94 | 7.20 | 0.00 | 0.03 | 0.08 | 0.01 | 0.00 | 2.867 | 0.007 | 0.11 | 23.2 |
| 1.8 | 8.68 | 9.27 | 7.32 | 0.00 | 0.09 | 0.10 | 0.02 | -0.01 | 2.902 | 0.012 | 0.22 | 23.7 |
| 1.9 | 8.80 | 9.56 | 7.44 | 0.01 | 0.11 | 0.19 | 0.04 | -0.01 | 2.932 | 0.020 | 0.38 | 24.1 |
| 2.0 | 8.98 | 10.02 | 7.57 | 0.01 | 0.09 | 0.33 | 0.04 | 0.00 | 2.976 | 0.026 | 0.53 | 24.6 |
| 2.1 | 9.23 | 10.21 | 7.76 | 0.01 | 0.06 | 0.90 | 0.04 | 0.00 | 3.011 | 0.055 | 1.17 | 25.1 |
| 2.2 | 9.57 | 10.20 | 8.07 | 0.01 | 0.08 | 0.72 | 0.05 | 0.00 | 3.047 | 0.046 | 1.03 | 25.5 |
| 2.3 | 9.95 | 11.12 | 8.53 | 0.01 | 0.22 | 0.90 | 0.44 | 0.01 | 3.142 | 0.083 | 1.93 | 26.7 |
| 2.4 | 10.28 | 11.82 | 8.11 | 0.01 | 0.34 | 1.67 | 1.07 | 0.02 | 3.178 | 0.161 | 3.92 | 27.1 |
| 2.5 | 10.79 | 12.19 | 7.88 | -0.01 | 0.57 | 3.60 | 0.52 | 0.03 | 3.216 | 0.243 | 6.15 | 27.7 |
| 2.6 | 11.18 | 10.20 | 8.45 | -0.04 | 0.84 | 4.47 | 0.50 | 0.02 | 3.168 | 0.306 | 8.07 | 27.7 |
| 2.7 | 11.95 | 9.98 | 8.42 | -0.04 | 1.35 | 3.66 | 0.92 | -0.02 | 3.196 | 0.309 | 8.46 | 27.8 |
| 2.8 | 12.00 | 10.05 | 8.32 | -0.02 | 2.29 | 4.78 | 0.54 | -0.02 | 3.206 | 0.396 | 11.23 | 28.3 |
| 2.9 | 12.60 | 7.62 | 8.94 | -0.02 | 2.60 | 4.78 | 0.36 | -0.02 | 3.144 | 0.410 | 12.04 | 27.9 |
| 3.0 | 12.73 | 7.29 | 9.60 | -0.03 | 4.85 | 2.06 | 0.69 | -0.03 | 3.168 | 0.400 | 12.15 | 27.4 |
| 3.1 | 10.54 | 9.15 | 9.70 | 0.00 | 5.31 | 0.93 | 1.30 | -0.06 | 3.155 | 0.398 | 12.51 | 27.8 |
| 3.2 | 10.34 | 10.74 | 9.61 | 0.04 | 4.38 | 1.26 | 1.39 | -0.06 | 3.219 | 0.364 | 11.81 | 28.4 |
| 3.3 | 10.26 | 11.54 | 9.93 | 0.07 | 4.69 | 2.24 | 1.26 | -0.04 | 3.279 | 0.416 | 13.92 | 29.2 |
| 3.4 | 9.65 | 11.68 | 10.36 | 0.08 | 3.98 | 2.50 | 1.49 | 0.02 | 3.276 | 0.405 | 13.97 | 29.1 |
| 3.5 | 10.69 | 12.95 | 10.73 | 0.05 | 2.85 | 2.65 | 1.60 | 0.05 | 3.403 | 0.348 | 12.34 | 30.2 |
| 3.6 | 12.73 | 14.13 | 11.56 | 0.02 | 3.77 | 4.31 | 1.50 | 0.07 | 3.606 | 0.443 | 16.17 | 32.6 |
| 3.7 | 12.24 | 13.68 | 12.98 | -0.01 | 5.60 | 6.02 | 2.41 | 0.04 | 3.657 | 0.639 | 23.97 | 33.9 |
| 3.8 | 11.99 | 13.33 | 13.56 | -0.03 | 5.36 | 6.49 | 4.15 | 0.10 | 3.672 | 0.727 | 27.98 | 34.3 |
| 3.9 | 12.66 | 13.81 | 13.22 | -0.17 | 5.76 | 7.35 | 5.88 | -0.09 | 3.735 | 0.848 | 33.51 | 35.4 |
| 4.0 | 13.37 | 13.53 | 12.17 | 0.24 | 6.67 | 9.05 | 6.73 | -0.12 | 3.745 | 0.999 | 40.50 | 36.3 |
| 4.1 | 13.29 | 12.46 | 11.98 | 0.08 | 8.28 | 9.70 | 6.90 | 0.34 | 3.717 | 1.115 | 46.35 | 36.7 |
| 4.2 | 12.32 | 13.01 | 11.93 | -0.33 | 8.46 | 9.90 | 7.60 | 0.18 | 3.712 | 1.166 | 49.63 | 37.0 |
| 4.3 | 14.09 | 13.07 | 12.19 | -0.29 | 7.94 | 12.79 | 8.37 | -0.29 | 3.836 | 1.264 | 55.10 | 38.6 |
| 4.4 | 16.52 | 10.20 | 11.88 | 0.21 | 11.30 | 14.03 | 10.28 | -0.26 | 3.897 | 1.523 | 67.91 | 41.0 |
| 4.5 | 15.44 | 9.18 | 10.41 | 0.10 | 17.07 | 13.99 | 11.17 | 0.14 | 3.871 | 1.818 | 82.94 | 42.5 |
| 4.6 | 8.55 | 7.06 | 10.17 | -0.12 | 20.61 | 14.63 | 12.17 | -0.03 | 3.646 | 2.168 | 101.08 | 44.3 |
| 4.7 | 3.00 | 5.42 | 7.39 | 0.02 | 15.90 | 13.16 | 14.32 | -0.12 | 3.214 | 2.250 | 107.16 | 43.8 |
| 4.8 | 4.71 | 5.34 | 4.12 | 0.09 | 11.93 | 11.79 | 12.43 | -0.12 | 2.972 | 2.027 | 98.62 | 40.2 |
| 4.9 | 7.12 | 6.55 | 4.25 | 0.18 | 12.48 | 11.09 | 10.18 | 0.04 | 3.058 | 1.839 | 91.32 | 38.4 |
| 5.0 | 6.92 | 7.71 | 4.85 | 0.03 | 15.22 | 12.84 | 9.91 | 0.08 | 3.218 | 1.966 | 99.64 | 40.3 |
| 5.1 | 4.25 | 6.71 | 4.74 | 0.07 | 15.86 | 14.55 | 10.20 | -0.03 | 3.142 | 2.154 | 111.34 | 42.1 |
| 5.2 | 3.15 | 5.47 | 4.16 | 0.22 | 15.34 | 16.53 | 9.65 | 0.14 | 3.061 | 2.261 | 119.16 | 42.8 |
| 5.3 | 2.32 | 1.49 | 5.06 | -0.05 | 15.16 | 17.05 | 9.52 | 0.35 | 2.931 | 2.373 | 127.49 | 43.9 |
| 5.4 | 1.33 | -0.27 | 4.78 | -0.29 | 16.04 | 14.39 | 11.02 | 0.17 | 2.820 | 2.450 | 134.10 | 45.2 |
| 5.5 | -1.84 | -0.05 | 3.20 | -0.31 | 16.14 | 13.72 | 11.17 | -0.07 | 2.657 | 2.574 | 143.47 | 46.6 |
| 5.6 | -4.20 | -1.61 | 2.59 | -0.15 | 13.31 | 13.61 | 10.46 | -0.25 | 2.391 | 2.606 | 147.89 | 47.7 |
| 5.7 | -3.95 | -2.56 | 2.30 | -0.01 | 10.33 | 11.40 | 10.32 | -0.18 | 2.165 | 2.467 | 142.55 | 47.0 |
| 5.8 | -2.54 | -1.69 | 1.97 | 0.04 | 9.17 | 10.29 | 10.12 | -0.26 | 2.137 | 2.306 | 135.59 | 44.3 |
| 5.9 | -1.75 | -1.43 | 1.44 | 0.32 | 9.13 | 10.33 | 10.16 | -0.20 | 2.158 | 2.288 | 136.84 | 43.7 |
| 6.0 | -1.93 | -1.78 | 0.68 | 0.40 | 9.63 | 10.07 | 9.72 | 0.28 | 2.103 | 2.331 | 141.77 | 44.4 |
| 6.1 | -2.98 | -2.04 | 0.37 | -0.18 | 8.94 | 9.88 | 8.88 | 0.41 | 1.976 | 2.336 | 144.41 | 45.0 |
| 6.2 | -2.83 | -2.59 | 0.78 | -0.27 | 7.52 | 9.27 | 8.15 | -0.02 | 1.859 | 2.236 | 140.54 | 44.0 |
| 6.3 | -1.97 | -2.55 | 1.42 | -0.14 | 6.94 | 8.57 | 8.40 | -0.08 | 1.871 | 2.129 | 135.96 | 42.3 |
| 6.4 | -1.40 | -2.48 | 1.26 | -0.12 | 6.90 | 8.27 | 9.19 | -0.20 | 1.909 | 2.126 | 137.87 | 42.0 |
| 6.5 | -1.01 | -2.74 | 0.13 | 0.14 | 7.36 | 8.03 | 9.35 | -0.26 | 1.888 | 2.184 | 143.91 | 42.8 |
| 6.6 | -1.67 | -3.03 | -0.29 | 0.24 | 7.63 | 7.24 | 8.50 | 0.01 | 1.775 | 2.194 | 146.76 | 43.8 |
| 6.7 | -1.98 | -2.51 | -0.04 | 0.06 | 6.93 | 6.35 | 8.22 | 0.05 | 1.705 | 2.102 | 142.71 | 42.6 |
| 6.8 | -1.67 | -1.49 | -0.10 | 0.19 | 6.41 | 6.54 | 8.45 | -0.03 | 1.751 | 2.037 | 140.40 | 40.7 |
| 6.9 | -1.13 | -1.98 | -0.47 | 0.23 | 6.19 | 7.50 | 8.42 | 0.23 | 1.771 | 2.080 | 145.50 | 41.2 |
| 7.0 | -0.43 | -2.76 | -0.78 | -0.02 | 6.76 | 6.62 | 8.47 | 0.37 | 1.744 | 2.089 | 148.22 | 41.8 |
| 7.1 | -0.94 | -2.12 | -1.42 | -0.29 | 7.68 | 6.34 | 8.18 | 0.24 | 1.740 | 2.126 | 152.97 | 42.4 |
| 7.2 | -1.52 | -2.50 | -1.46 | -0.29 | 7.71 | 6.69 | 7.69 | -0.03 | 1.697 | 2.169 | 158.31 | 43.6 |
| 7.3 | -2.11 | -2.84 | -1.52 | -0.16 | 8.03 | 5.97 | 7.54 | -0.09 | 1.634 | 2.197 | 162.56 | 44.8 |
| 7.4 | -3.35 | -2.37 | -1.51 | -0.18 | 7.66 | 5.72 | 7.51 | -0.11 | 1.574 | 2.211 | 165.82 | 45.4 |
| 7.5 | -3.51 | -2.44 | -1.81 | -0.07 | 6.54 | 6.02 | 7.61 | -0.26 | 1.519 | 2.213 | 168.19 | 46.2 |
| 7.6 | -3.49 | -2.91 | -2.10 | 0.07 | 6.44 | 5.79 | 7.52 | -0.20 | 1.471 | 2.237 | 172.28 | 47.3 |
| 7.7 | -4.00 | -2.92 | -2.42 | 0.15 | 5.85 | 5.27 | 7.60 | -0.13 | 1.389 | 2.246 | 175.30 | 48.8 |
| 7.8 | -3.80 | -2.68 | -3.18 | 0.16 | 5.05 | 5.02 | 7.72 | -0.02 | 1.328 | 2.232 | 176.46 | 49.4 |
| 7.9 | -3.46 | -2.41 | -4.21 | 0.10 | 4.93 | 5.29 | 7.16 | 0.04 | 1.292 | 2.243 | 179.57 | 49.6 |
| 8.0 | -3.70 | -3.15 | -4.79 | 0.08 | 4.85 | 5.66 | 6.11 | 0.04 | 1.200 | 2.307 | 187.08 | 52.7 |
| 8.1 | -3.88 | -3.78 | -4.82 | 0.04 | 4.36 | 4.75 | 4.97 | 0.08 | 1.027 | 2.284 | 187.53 | 55.9 |
| 8.2 | -3.82 | -3.43 | -4.41 | 0.00 | 3.73 | 4.10 | 4.16 | 0.04 | 0.919 | 2.175 | 180.80 | 56.3 |
| 8.3 | -3.38 | -3.17 | -4.04 | 0.00 | 3.33 | 3.99 | 3.73 | 0.05 | 0.886 | 2.078 | 174.81 | 55.0 |
| 8.4 | -3.12 | -3.26 | -3.75 | -0.02 | 3.31 | 3.91 | 3.35 | 0.03 | 0.867 | 2.033 | 173.05 | 54.5 |
| 8.5 | -3.09 | -3.32 | -3.45 | -0.02 | 3.17 | 3.54 | 3.11 | -0.01 | 0.822 | 1.990 | 171.46 | 54.9 |
| 8.6 | -2.95 | -3.15 | -3.24 | 0.02 | 2.90 | 3.26 | 2.87 | -0.03 | 0.779 | 1.929 | 168.16 | 54.8 |
| 8.7 | -2.61 | -3.04 | -2.98 | 0.07 | 2.84 | 3.11 | 2.65 | 0.00 | 0.769 | 1.863 | 164.25 | 53.4 |
| 8.8 | -2.68 | -3.02 | -2.72 | 0.07 | 3.02 | 2.96 | 2.51 | 0.10 | 0.768 | 1.844 | 164.43 | 53.0 |
| 8.9 | -2.87 | -2.97 | -2.48 | -0.06 | 2.69 | 2.66 | 2.40 | 0.15 | 0.712 | 1.811 | 163.39 | 54.1 |
| 9.0 | -2.62 | -2.75 | -2.19 | -0.15 | 2.37 | 2.55 | 2.42 | 0.04 | 0.704 | 1.737 | 158.43 | 52.3 |
| 9.1 | -2.38 | -2.81 | -2.14 | -0.12 | 2.33 | 2.41 | 2.61 | -0.07 | 0.712 | 1.719 | 158.54 | 51.6 |
| 9.2 | -2.32 | -2.67 | -2.31 | -0.01 | 2.37 | 2.08 | 2.56 | -0.12 | 0.686 | 1.704 | 158.87 | 52.4 |
| 9.3 | -2.34 | -2.39 | -2.34 | 0.06 | 2.23 | 1.92 | 2.30 | -0.03 | 0.646 | 1.666 | 157.03 | 53.0 |
| 9.4 | -2.25 | -2.16 | -2.23 | 0.01 | 2.15 | 1.92 | 2.12 | 0.01 | 0.637 | 1.618 | 154.17 | 51.9 |
| 9.5 | -2.26 | -2.06 | -2.12 | 0.00 | 1.99 | 1.96 | 1.93 | -0.02 | 0.616 | 1.589 | 153.04 | 52.0 |
| 9.6 | -2.06 | -2.04 | -1.91 | 0.03 | 1.78 | 1.90 | 1.83 | -0.01 | 0.598 | 1.536 | 149.46 | 51.3 |
| 9.7 | -1.85 | -1.90 | -1.80 | 0.00 | 1.80 | 1.83 | 1.83 | 0.03 | 0.610 | 1.491 | 146.56 | 49.3 |
| 9.8 | -1.79 | -1.86 | -1.75 | -0.04 | 1.87 | 1.88 | 1.75 | -0.02 | 0.620 | 1.478 | 146.82 | 48.4 |
| 9.9 | -1.82 | -1.90 | -1.64 | 0.02 | 1.83 | 1.77 | 1.66 | -0.05 | 0.599 | 1.464 | 146.94 | 49.0 |
| 10.0 | -1.79 | -1.77 | -1.52 | 0.03 | 1.71 | 1.64 | 1.61 | 0.01 | 0.580 | 1.425 | 144.45 | 48.7 |
| 10.1 | -1.66 | -1.67 | -1.42 | -0.01 | 1.64 | 1.65 | 1.58 | 0.02 | 0.585 | 1.389 | 142.17 | 47.3 |
| 10.2 | -1.60 | -1.65 | -1.34 | -0.02 | 1.64 | 1.61 | 1.54 | -0.03 | 0.584 | 1.368 | 141.47 | 46.6 |
| 10.3 | -1.57 | -1.60 | -1.24 | 0.02 | 1.62 | 1.54 | 1.50 | -0.02 | 0.578 | 1.342 | 140.12 | 46.0 |
| 10.4 | -1.57 | -1.49 | -1.13 | 0.02 | 1.56 | 1.50 | 1.48 | 0.00 | 0.577 | 1.314 | 138.53 | 45.1 |
| 10.5 | -1.49 | -1.45 | -1.01 | 0.01 | 1.47 | 1.53 | 1.49 | 0.00 | 0.581 | 1.287 | 136.95 | 44.0 |
| 10.6 | -1.40 | -1.45 | -0.90 | 0.02 | 1.45 | 1.47 | 1.56 | 0.01 | 0.590 | 1.265 | 135.93 | 42.8 |
| 10.7 | -1.38 | -1.38 | -0.88 | 0.00 | 1.43 | 1.41 | 1.66 | 0.00 | 0.599 | 1.253 | 135.90 | 42.2 |
| 10.8 | -1.30 | -1.31 | -0.91 | 0.02 | 1.37 | 1.40 | 1.72 | -0.01 | 0.604 | 1.240 | 135.68 | 41.6 |
| 10.9 | -1.21 | -1.26 | -0.95 | 0.03 | 1.41 | 1.45 | 1.76 | 0.01 | 0.623 | 1.236 | 136.52 | 40.5 |
| 11.0 | -1.24 | -1.34 | -1.05 | 0.01 | 1.48 | 1.47 | 1.74 | 0.03 | 0.619 | 1.262 | 140.73 | 41.4 |
| 11.1 | -1.31 | -1.37 | -1.05 | -0.01 | 1.44 | 1.35 | 1.63 | 0.03 | 0.584 | 1.260 | 141.78 | 43.2 |
| 11.5 | -1.27 | -1.21 | -1.11 | -0.02 | 1.18 | 1.10 | 1.43 | 0.01 | 0.512 | 1.208 | 140.77 | 45.6 |
| 12.0 | -1.00 | -0.99 | -1.00 | 0.01 | 0.86 | 0.89 | 1.10 | -0.01 | 0.435 | 1.090 | 132.59 | 46.6 |
| 12.5 | -0.78 | -0.78 | -0.79 | 0.01 | 0.75 | 0.80 | 0.90 | -0.01 | 0.417 | 0.979 | 124.00 | 43.8 |
| 13.0 | -0.54 | -0.63 | -0.62 | 0.00 | 0.72 | 0.71 | 0.87 | 0.00 | 0.432 | 0.885 | 116.63 | 39.2 |
| 13.5 | -0.49 | -0.50 | -0.47 | -0.03 | 0.65 | 0.62 | 0.75 | 0.02 | 0.414 | 0.812 | 111.13 | 37.8 |
| 14.0 | -0.41 | -0.43 | -0.37 | -0.01 | 0.56 | 0.54 | 0.66 | 0.00 | 0.393 | 0.746 | 105.86 | 37.2 |
| 14.5 | -0.32 | -0.26 | -0.32 | 0.02 | 0.51 | 0.47 | 0.59 | 0.00 | 0.391 | 0.671 | 98.60 | 34.5 |
| 15.0 | -0.18 | -0.16 | -0.23 | 0.01 | 0.44 | 0.47 | 0.54 | 0.00 | 0.406 | 0.596 | 90.64 | 30.4 |
| 15.5 | -0.11 | -0.13 | -0.13 | -0.01 | 0.42 | 0.44 | 0.46 | 0.01 | 0.409 | 0.537 | 84.30 | 28.0 |
| 16.0 | -0.01 | -0.03 | -0.02 | 0.00 | 0.39 | 0.38 | 0.44 | 0.00 | 0.437 | 0.460 | 74.55 | 23.2 |
| 16.5 | 0.06 | 0.04 | 0.07 | 0.01 | 0.42 | 0.42 | 0.43 | 0.00 | 0.492 | 0.431 | 72.13 | 18.4 |
| 17.0 | 0.07 | 0.08 | 0.08 | -0.01 | 0.40 | 0.39 | 0.44 | 0.00 | 0.498 | 0.412 | 71.00 | 17.5 |
| 17.5 | 0.10 | 0.11 | 0.11 | 0.00 | 0.34 | 0.33 | 0.40 | 0.00 | 0.489 | 0.364 | 64.49 | 16.8 |
| 18.0 | 0.17 | 0.17 | 0.15 | 0.01 | 0.34 | 0.34 | 0.37 | 0.00 | 0.521 | 0.334 | 60.88 | 14.0 |
| 18.5 | 0.20 | 0.21 | 0.20 | 0.00 | 0.31 | 0.33 | 0.33 | 0.01 | 0.543 | 0.299 | 56.04 | 12.1 |
| 19.0 | 0.25 | 0.25 | 0.23 | 0.00 | 0.29 | 0.31 | 0.32 | 0.00 | 0.563 | 0.271 | 52.10 | 10.5 |
| 19.5 | 0.26 | 0.24 | 0.27 | 0.00 | 0.30 | 0.27 | 0.30 | -0.01 | 0.566 | 0.257 | 50.79 | 10.1 |
| 20.0 | 0.28 | 0.28 | 0.30 | 0.00 | 0.24 | 0.23 | 0.27 | 0.00 | 0.579 | 0.217 | 43.93 | 8.8 |
| 20.5 | 0.34 | 0.34 | 0.35 | 0.00 | 0.22 | 0.22 | 0.25 | 0.00 | 0.617 | 0.186 | 38.69 | 6.8 |
| 21.0 | 0.39 | 0.39 | 0.40 | 0.00 | 0.23 | 0.25 | 0.29 | 0.00 | 0.657 | 0.195 | 41.52 | 5.6 |
| 21.5 | 0.39 | 0.39 | 0.37 | 0.00 | 0.24 | 0.24 | 0.28 | 0.00 | 0.650 | 0.194 | 42.32 | 5.8 |
| 22.0 | 0.40 | 0.38 | 0.36 | 0.00 | 0.22 | 0.22 | 0.27 | 0.00 | 0.643 | 0.184 | 40.93 | 5.9 |
| 22.5 | 0.41 | 0.40 | 0.37 | 0.00 | 0.20 | 0.19 | 0.21 | 0.00 | 0.647 | 0.155 | 35.33 | 5.4 |
| 23.0 | 0.43 | 0.43 | 0.41 | 0.00 | 0.18 | 0.16 | 0.17 | 0.00 | 0.665 | 0.128 | 29.92 | 4.6 |
| 23.5 | 0.46 | 0.46 | 0.45 | 0.00 | 0.16 | 0.17 | 0.16 | 0.00 | 0.688 | 0.119 | 28.37 | 3.9 |

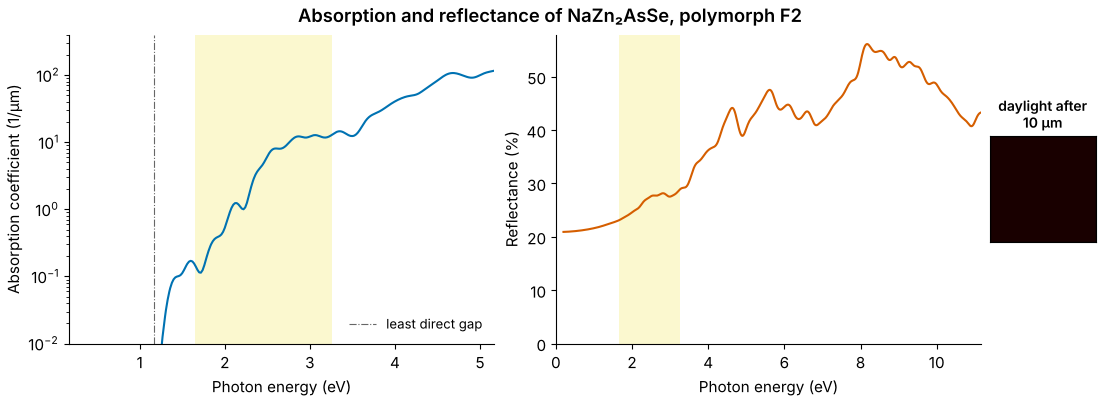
Ordering F2-56 (Cm). The absorption coefficient of the mean permittivity (left), and the reflectance face on as a mean over polarisations, smoothed by 0.05 eV (middle), moved up by 0.41 eV to HSE06's gap. Yellow marks the visible range. The square is the colour of daylight after 10 µm of the crystal, with no loss to reflection.

Daylight that has passed 10 µm of the crystal has the CIELAB coordinates L* 1, a* 9, b* 2, which is black. With no shift it has L* 0, a* 0, b* 0, which is black. Daylight and the eye are the CIE's standards, D65 and the observer of 1931.

These are the most prominent peaks of the mean ε₂ between bands below 11 eV, after smoothing by 0.1 eV. The shares are those of the transitions within 0.25 eV of each, by the shells on which they start and end.

| Energy (eV) | ε₂ | Largest shares |
| --- | --- | --- |
| 4.60 | 14.60 | As p → Zn s 14%, As p → Zn p 9% and Se p → Zn s 8% |
| 5.30 | 13.83 | Se p → Zn s 13% and As p → Zn s 10% |

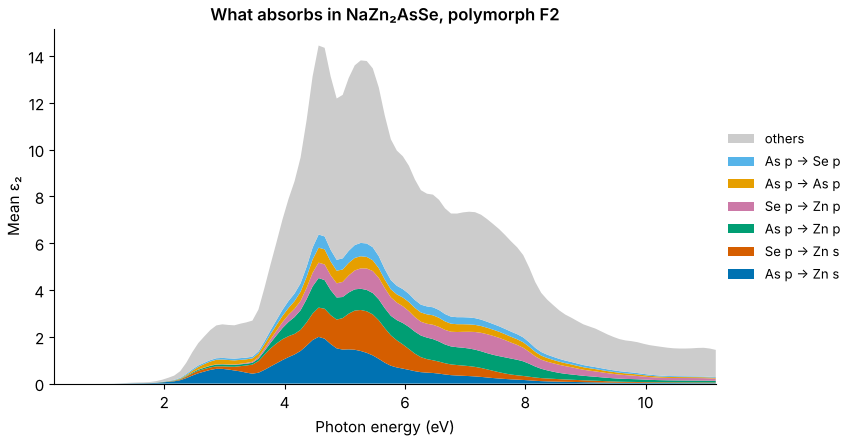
Ordering F2-56 (Cm). The mean ε₂, moved up by 0.41 eV to HSE06's gap, smoothed by 0.1 eV and split by the shells on which its transitions start and end. The shares are those at the coarser mesh's points, by the states' weights in the atoms' spheres.

#### Energy loss and films

A fast electron loses energy in proportion to −Im(1/ε), which peaks at a plasmon, where ε₁ passes through zero. A peak at which ε₁ stays far from zero comes from transitions between bands, and the main plasmon can lie above the range shown. Local fields, which are left out, move such peaks, and transitions above 30 eV count here only by their static part.

A free-standing film of thickness d passes the share |(1 − r²) e^(iδ) / (1 − r² e^(2iδ))|² of the light, with r = (√ε − 1)/(√ε + 1) and δ = 2π √ε d/λ. The table gives it in %, for the mean permittivity.

| Wavelength (nm) | 50 nm | 200 nm | 1000 nm |
| --- | --- | --- | --- |
| 193 | 0.1 | 0.0 | 0.0 |
| 248 | 0.3 | 0.0 | 0.0 |
| 355 | 37.7 | 4.3 | 0.0 |
| 405 | 30.7 | 4.2 | 0.0 |
| 486 | 29.9 | 10.7 | 0.0 |
| 589 | 34.5 | 66.7 | 17.3 |
| 656 | 37.6 | 56.6 | 55.0 |
| 1064 | 56.6 | 97.9 | 67.6 |
| 1550 | 72.5 | 52.7 | 42.0 |
| 2500 | 86.9 | 43.6 | 76.1 |

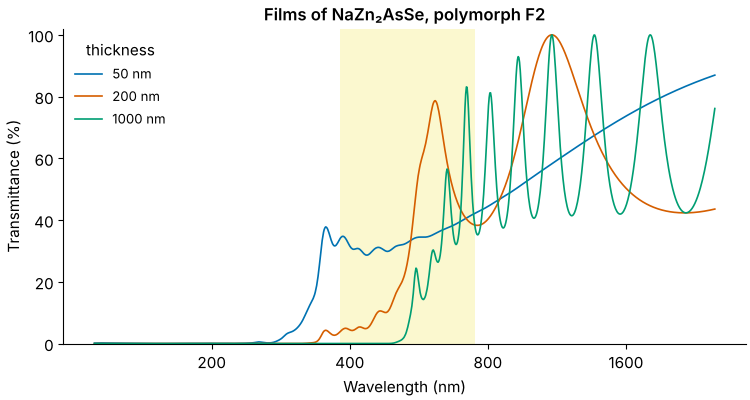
Ordering F2-56 (Cm). The transmittance of free-standing films of fine grains, with their interference fringes, moved up by 0.41 eV to HSE06's gap. Yellow marks the visible range.

#### Refractive index

Under the gap the principal indices are the roots of the tensor's eigenvalues, and the birefringence is the greatest less the least. The lattice's part, which lowers the index in the infrared, is left out.

| Wavelength (nm) | Least | Middle | Greatest | Mean | Birefringence |
| --- | --- | --- | --- | --- | --- |
| 1550 | 2.572 | 2.767 | 2.818 | 2.719 | 0.246 |
| 2500 | 2.555 | 2.745 | 2.792 | 2.698 | 0.237 |
| 5000 | 2.548 | 2.735 | 2.781 | 2.688 | 0.233 |

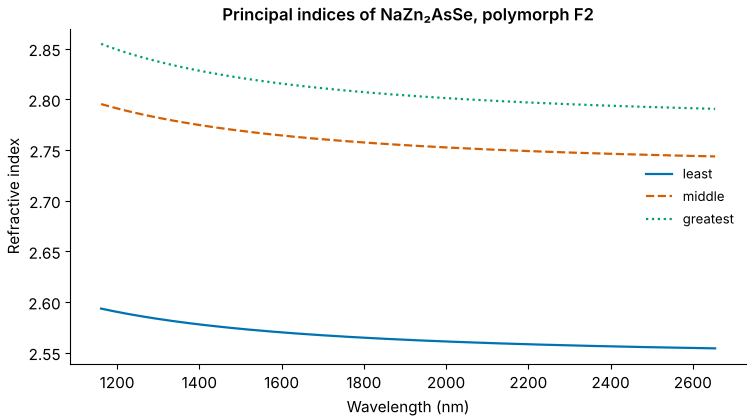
Ordering F2-56 (Cm). The three principal refractive indices where the crystal doesn't absorb by direct transitions, moved up by 0.41 eV to HSE06's gap. The lattice's part is left out.

Up to 0.88 eV the mean permittivity fits Sellmeier's form n² = 3.8411 + 3.3780 λ²/(λ² − 0.12413), with λ in µm, and misses by 2.1e-05 as a root mean square. From it come the group index, n − λ dn/dλ, and the dispersion of the group velocity, λ³/(2πc²) d²n/dλ². The lattice's part, which turns the dispersion negative in the infrared, is left out.

| Wavelength (nm) | Index | Group index | Dispersion (fs²/mm) |
| --- | --- | --- | --- |
| 1550 | 2.721 | 2.792 | 625 |
| 2500 | 2.700 | 2.725 | 352 |

#### Excitons

The band structure's run gave the edges' curvatures along x, y and z, as inverse masses in units of the free electron's: 3.785, 3.958, 0.000 for holes and 6.383, 6.373, 2.803 for electrons. Their means are 2.581 and 5.186, so the reduced mass is μ = 1/(2.581 + 5.186) = 0.129. With the electronic permittivity ε = 7.22, the hydrogen model binds an exciton by 13.606 eV × μ/ε² = 34 meV, at a radius of 0.529 Å × ε/μ = 29.7 Å. The model leaves out the masses' anisotropy, and the lattice's own screening, which would lower the binding. kT at 300 K is 25.9 meV.

#### As a solar absorber

A film of thickness d with a mirror behind it absorbs the share 1 − exp(−2αd) of each energy in the standard spectrum AM1.5G (ASTM G173, 1000 W/m²), which gives its short-circuit current J. Its dark current is taken as the emission of a perfect absorber with its gap of 1.1678 eV, without spin–orbit coupling, at 300 K: J₀ = 2πq (kT)³ (x² + 2x + 2) exp(−x)/(h³c²) = 1.41e-14 mA/cm², with q the electron's charge and x the gap over kT. So a weak edge lowers the current, and isn't allowed to raise the open-circuit voltage, V = kT ln(J/J₀ + 1)/q. The efficiency is the greatest power on the diode's curve, J × V × the fill factor, over the sunlight's. All the sunlight above the gap would give 41.6 mA/cm² and 33.5%, which is Shockley and Queisser's limit. Defects, reflection and transport are left out.

| Thickness (nm) | J (mA/cm²) | Share of the light above the gap (%) | V (V) | Fill factor | Efficiency (%) |
| --- | --- | --- | --- | --- | --- |
| 50 | 5.82 | 14 | 0.870 | 0.869 | 4.4 |
| 100 | 8.63 | 21 | 0.880 | 0.870 | 6.6 |
| 200 | 11.56 | 28 | 0.888 | 0.871 | 8.9 |
| 500 | 15.88 | 38 | 0.896 | 0.872 | 12.4 |
| 1000 | 19.91 | 48 | 0.902 | 0.873 | 15.7 |
| 2000 | 24.49 | 59 | 0.907 | 0.873 | 19.4 |
| 5000 | 30.77 | 74 | 0.913 | 0.874 | 24.5 |

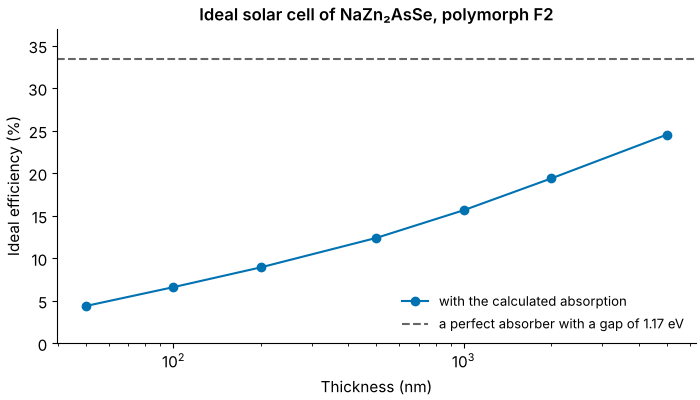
Ordering F2-56 (Cm). An ideal solar cell's efficiency against the film's thickness, with two passes of the light and a perfect absorber's dark current.

#### Error bars

Each value was found again from the coarser mesh's spectrum, and with the gap raised by its own error bar. Its error bar is the root of the sum of the two changes' squares. That covers the sampling of the Brillouin zone alone, and not along a₃, where both meshes have the same count. The last column has each value with r²SCAN+rVV10's own gap, and so shows how much it hangs on the functional. Neither covers excitons, local fields or the lattice's motion.

|  | Finer mesh | Coarser mesh | Gap raised by its error bar | ± | With no shift |
| --- | --- | --- | --- | --- | --- |
| Mean electronic permittivity after the shift | 7.219 | 7.105 | 7.166 | 0.126 | 7.777 |
| Least principal permittivity | 6.480 | 6.478 | 6.437 | 0.043 | 6.929 |
| Greatest principal permittivity | 7.712 | 7.822 | 7.652 | 0.125 | 8.354 |
| Mean index at 1550 nm | 2.7188 | 2.6950 | 2.7080 | 0.0261 | – |
| Birefringence at 1550 nm without local fields | 0.2465 | 0.2660 | 0.2434 | 0.0197 | – |
| Energy at which absorption first reaches 1 per µm (eV) | 2.072 | 2.244 | 2.113 | 0.176 | 1.845 |
| Absorption 0.5 eV above the least direct gap (1/µm) | 0.13 | 0.17 | 0.14 | 0.04 | 0.10 |
| Absorption 1 eV above the least direct gap (1/µm) | 1.15 | 0.48 | 1.18 | 0.68 | 0.92 |
| Ideal solar efficiency of a 500 nm film (%) | 12.40 | 9.85 | 12.34 | 2.56 | 10.56 |
| Ideal solar efficiency of a 2 µm film (%) | 19.39 | 15.67 | 19.46 | 3.72 | 15.37 |
| Solar limit of a perfect absorber with the same gap (%) | 33.46 | 33.46 | 33.29 | 0.17 | 25.06 |
| Reflectance at 589 nm (%) | 25.08 | 24.44 | 24.89 | 0.67 | 28.24 |

The error bar of HSE06's gaps is the 0.0435 eV between its two meshes, and covers the mesh alone.

### Ordering F2-17 (P1)

#### Set-up

The cell has 30 atoms, and these vectors in Å, which fix the axes x, y and z and all fractional coordinates: a₁ = (4.0974, 0.0000, 0.0001); a₂ = (2.0487, 3.5487, 0.0001); a₃ = (2.0464, 1.1811, 43.7532). The ground state is that of r²SCAN+rVV10 in VASP, at 600 eV on a 7×7×1 mesh, with 312 valence electrons.

```
       N       E                     dE             d eps       ncg     rms          rms(c)
DAV:   1    -0.313001452421E+03   -0.31300E+03   -0.80418E+00 14265   0.235E+01    0.313E+00
DAV:   2    -0.312746202209E+03    0.25525E+00   -0.16043E+00 13605   0.213E+01    0.105E+00
DAV:   3    -0.312749875158E+03   -0.36729E-02   -0.27020E-01 15255   0.888E+00    0.474E-01
DAV:   4    -0.312746771332E+03    0.31038E-02   -0.46357E-02 14550   0.463E+00    0.194E-01
DAV:   5    -0.312747061549E+03   -0.29022E-03   -0.12396E-02 15825   0.107E+00    0.107E-01
DAV:   6    -0.312746523760E+03    0.53779E-03   -0.16446E-03 14370   0.103E+00    0.536E-02
DAV:   7    -0.312746043017E+03    0.48074E-03   -0.65455E-04 14325   0.278E-01    0.237E-02
DAV:   8    -0.312745965790E+03    0.77227E-04   -0.20187E-04 12030   0.293E-01    0.931E-03
DAV:   9    -0.312745947611E+03    0.18178E-04   -0.59669E-05 10290   0.724E-02    0.753E-03
DAV:  10    -0.312745919284E+03    0.28328E-04   -0.19755E-05  8085   0.941E-02    0.267E-03
DAV:  11    -0.312745906958E+03    0.12326E-04   -0.61615E-06  6390   0.263E-02    0.200E-03
DAV:  12    -0.312745905326E+03    0.16314E-05   -0.27184E-06  6180   0.250E-02
   1 F= -.31274591E+03 E0= -.31274591E+03  d E =-.300903E-31
```

Its density was then held while many empty bands were found on other meshes. ε₂ is the sum of the squared dipoles of all the vertical transitions at each energy, broadened by Gaussians of 0.1 eV, since tetrahedra need too much memory in so large a cell. This treats electrons and holes as independent, so it has no excitons, no local fields and no transitions that need a phonon. These are the optical run's main settings.

```
ENCUT = 600
NBANDS = 341
ISMEAR = 0
SIGMA = 0.1
METAGGA = R2SCAN
LUSE_VDW = True
BPARAM = 11.95
CPARAM = 0.0093
ICHARG = 11
LOPTICS = True
OMEGAMAX = 120
NEDOS = 12001
CSHIFT = 1e-06
```

#### Convergence

Both meshes are moved off Γ by half a step, along each axis that has more than one point. A point that lies right on a light band's edge gives that edge too much weight, and here the edge is at Γ.

On the 4×4×1 mesh VASP's real part begins with the static tensor:

```
  frequency dependent      REAL DIELECTRIC FUNCTION (independent particle, no local field effects) density-density
     E(ev)        X           Y           Z
    0.000000    6.535805    8.183484    6.853947
```

On the 7×7×1 mesh VASP's real part begins with the static tensor:

```
  frequency dependent      REAL DIELECTRIC FUNCTION (independent particle, no local field effects) density-density
     E(ev)        X           Y           Z
    0.000000    7.779241    8.268624    6.883314
```

| Mesh | Distinct points | Bands | Complete to (eV) | Least direct gap (eV) | ε₁(0) along x | Along y | Along z | Mean |
| --- | --- | --- | --- | --- | --- | --- | --- | --- |
| 4×4×1 | 8 | 360 | 23.61 | 1.877 | 6.534 | 8.180 | 6.852 | 7.189 |
| 7×7×1 | 25 | 360 | 23 | 1.236 | 7.777 | 8.266 | 6.882 | 7.642 |

A run is complete up to its top band's lowest level, measured from the valence top. VASP rounds the number of bands up to suit its processors, so two meshes can have unlike numbers. The finer mesh is the one used from here on. As a check, the static limit was also summed directly from the dipoles at the mesh's points, as ε = 1 + (8π e²/V) Σ w r²/ΔE, where r² is the squared dipole as a mean over x, y and z, with e² = 14.400 eV Å, V = 636.20 Å³ and w each point's weight with its spins. That gives 7.642, against 7.644 from VASP. Up to 21 eV, where both runs are complete, this sum is 7.146 on the coarser mesh and 7.598 on the finer. The table shows how this sum and the oscillator strengths build up with the transitions' energy.

| Up to (eV) | ε₁(0) so far | Electrons' worth of strength |
| --- | --- | --- |
| 2 | 1.055 | 0.08 |
| 3 | 1.584 | 1.68 |
| 4 | 2.707 | 8.40 |
| 5 | 4.611 | 26.23 |
| 6 | 5.840 | 43.05 |
| 7 | 6.519 | 56.21 |
| 8 | 6.972 | 67.81 |
| 9 | 7.175 | 74.47 |
| 10 | 7.293 | 79.34 |
| 12 | 7.438 | 87.21 |
| 14 | 7.505 | 92.39 |
| 16 | 7.543 | 96.35 |
| 18 | 7.571 | 100.01 |
| 20 | 7.590 | 103.19 |
| 22 | 7.605 | 106.17 |
| 24 | 7.614 | 108.42 |
| 26 | 7.621 | 110.43 |
| 28 | 7.626 | 112.13 |
| 30 | 7.631 | 113.84 |
| all | 7.642 | 122.17 |

A complete set of bands would give about the cell's 312 electrons, so 190 are missing, all in transitions above 23 eV. One electron's strength at the energy ΔE adds (4π e² ħ²/mV)/ΔE² = 2.17 eV²/ΔE² to the static permittivity. So the permittivity here is too low, by at most 190 × 2.17/23² = 0.78, and by less as far as those transitions lie higher.

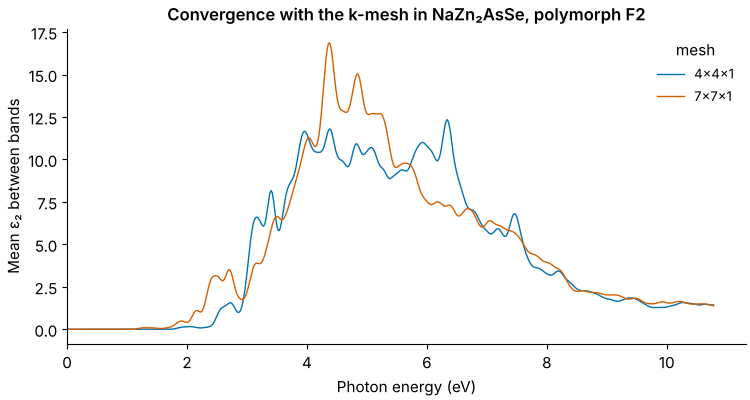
Ordering F2-17 (P1). The mean ε₂ of transitions between bands on each k-mesh, as calculated, with no shift and no further smoothing.

#### The gap

The band edges were sought on the finer mesh and in a further run at the held density, at Γ and at the band edges' own points. These are VASP's levels in eV round the gap, where the edges and the least direct gap lie.

```
 k-point     2 :       0.0000    0.0000    0.0000
  band No.  band energies     occupation
    155       2.9861      2.00000
    156       2.9864      2.00000
    157       3.7844      0.00000
    158       4.0151      0.00000
```

So r²SCAN+rVV10 has the valence top at Γ and the conduction bottom at Γ, and its gap is 3.7844 − 2.9864 = 0.798 eV. The least direct gap is 0.798 eV, at Γ.

A semilocal functional tends to make gaps too narrow, so the levels were calculated again in the hybrid HSE06. A gap needs fewer k-points than a spectrum does. It was run at 500 eV on a 4×4×1 mesh, with the band edges' own points added at no weight where the mesh lacks them. r²SCAN was run first with the same settings and no rVV10, to give the starting orbitals and a gap to compare with.

```
 k-point     1 :       0.0000    0.0000    0.0000
  band No.  band energies     occupation
    155       3.0221      2.00000
    156       3.0224      2.00000
    157       3.8404      0.00000
    158       4.0681      0.00000
```

Its gap is 3.8404 − 3.0224 = 0.818 eV, and its least direct gap among these few points 0.818 eV. The hybrid then took these settings and cycles.

```
ENCUT = 500
NBANDS = 180
GGA = PE
LHFCALC = True
HFSCREEN = 0.20787
PRECFOCK = Fast
```

```
       N       E                     dE             d eps       ncg     rms          rms(c)
DAV:   1    -0.103234815663E+03   -0.10323E+03   -0.95008E+00  5460   0.325E+01    0.466E+00
DAV:   2    -0.103357754997E+03   -0.12294E+00   -0.14375E+00  5628   0.603E+00    0.381E+00
DAV:   3    -0.103335325793E+03    0.22429E-01   -0.65953E-02  4968   0.279E+00    0.281E+00
DAV:   4    -0.103326330784E+03    0.89950E-02   -0.18735E-02  4668   0.129E+00    0.199E+00
DAV:   5    -0.103322229877E+03    0.41009E-02   -0.35594E-03  3288   0.451E-01    0.143E+00
DAV:   6    -0.103319930575E+03    0.22993E-02   -0.13036E-03  2580   0.227E-01    0.106E+00
DAV:   7    -0.103318645180E+03    0.12854E-02   -0.96905E-04  2280   0.213E-01    0.736E-01
DAV:   8    -0.103317938731E+03    0.70645E-03   -0.48988E-04  2160   0.216E-01    0.543E-01
DAV:   9    -0.103317561319E+03    0.37741E-03   -0.52241E-04  2052   0.155E-01    0.395E-01
DAV:  10    -0.103317363774E+03    0.19754E-03   -0.40144E-04  2052   0.188E-01
   1 F= -.10331736E+03 E0= -.10331736E+03  d E =-.628397E-30
```

These are its levels at every point that was run.

```
 k-point     1 :       0.0000    0.0000    0.0000
  band No.  band energies     occupation
    155       2.7622      2.00000
    156       2.7625      2.00000
    157       3.9703      0.00000
    158       4.2382      0.00000
 k-point     2 :       0.2500    0.0000    0.0000
  band No.  band energies     occupation
    155       1.8449      2.00000
    156       1.8993      2.00000
    157       5.3556      0.00000
    158       5.5046      0.00000
 k-point     3 :       0.5000    0.0000    0.0000
  band No.  band energies     occupation
    155       1.2098      2.00000
    156       1.2688      2.00000
    157       4.7786      0.00000
    158       4.9335      0.00000
 k-point     4 :       0.0000    0.2500    0.0000
  band No.  band energies     occupation
    155       1.8456      2.00000
    156       1.8997      2.00000
    157       5.3558      0.00000
    158       5.5040      0.00000
 k-point     5 :       0.2500    0.2500    0.0000
  band No.  band energies     occupation
    155       1.8445      2.00000
    156       1.8991      2.00000
    157       5.3545      0.00000
    158       5.5199      0.00000
 k-point     6 :       0.5000    0.2500    0.0000
  band No.  band energies     occupation
    155       1.1869      2.00000
    156       1.2647      2.00000
    157       5.4743      0.00000
    158       5.6650      0.00000
 k-point     7 :      -0.2500    0.2500    0.0000
  band No.  band energies     occupation
    155       1.1865      2.00000
    156       1.2612      2.00000
    157       5.4729      0.00000
    158       5.6859      0.00000
 k-point     8 :       0.0000    0.5000    0.0000
  band No.  band energies     occupation
    155       1.2105      2.00000
    156       1.2694      2.00000
    157       4.7760      0.00000
    158       4.9329      0.00000
 k-point     9 :       0.2500    0.5000    0.0000
  band No.  band energies     occupation
    155       1.1869      2.00000
    156       1.2635      2.00000
    157       5.4728      0.00000
    158       5.6654      0.00000
 k-point    10 :       0.5000    0.5000    0.0000
  band No.  band energies     occupation
    155       1.2082      2.00000
    156       1.2687      2.00000
    157       4.7747      0.00000
    158       4.9415      0.00000
```

The valence top lies at Γ and the conduction bottom at Γ, so the gap is 3.9703 − 2.7625 = 1.208 eV. Among these points the least direct gap is 1.208 eV, at Γ. At the same settings the hybrid thus changes the gap by +0.390 eV. Those settings, with no rVV10, a lower cutoff and fewer points, take the gap from r²SCAN+rVV10's 0.798 to 0.818 eV, which no error bar here covers. Against the gap of the spectrum's own bands, HSE06's lies 1.2078 − 0.7980 = 0.4098 eV higher. Moving all their empty levels up by that puts their least direct gap at 0.798 + 0.410 = 1.21 eV.

For an error bar both were run again on a 4×4×1 mesh. First r²SCAN, then HSE06:

```
 k-point     1 :       0.0000    0.0000    0.0000
  band No.  band energies     occupation
    155       3.0223      2.00000
    156       3.0225      2.00000
    157       3.8404      0.00000
    158       4.0682      0.00000
```

```
 k-point     1 :       0.0000    0.0000    0.0000
  band No.  band energies     occupation
    155       2.7626      2.00000
    156       2.7630      2.00000
    157       3.9703      0.00000
    158       4.2382      0.00000
```

Here the gaps are 3.8404 − 3.0225 = 0.818 eV and 3.9703 − 2.7630 = 1.207 eV, so the hybrid's change is +0.389 eV. HSE06's gaps on the two meshes differ by |1.2078 − 1.2073| = 0.0005 eV.

Heavy atoms' orbitals make up part of the band edges, so r²SCAN was also run with spinors and spin–orbit coupling, self-consistently on a 5×5×1 mesh with the band edges' own points added. These are the edges without the coupling, and then with it, where each level holds one electron.

```
 k-point     1 :       0.0000    0.0000    0.0000
  band No.  band energies     occupation
    155       3.0105      2.00000
    156       3.0107      2.00000
    157       3.8355      0.00000
    158       4.0610      0.00000
```

```
 k-point     1 :       0.0000    0.0000    0.0000
  band No.  band energies     occupation
    309       3.0524      1.00000
    310       3.0524      1.00000
    311       3.0990      1.00000
    312       3.0990      1.00000
    313       3.8359      0.00000
    314       3.8359      0.00000
    315       4.0618      0.00000
    316       4.0618      0.00000
```

The gap goes from 3.8355 − 3.0107 = 0.825 eV to 3.8359 − 3.0990 = 0.737 eV, a change of -0.088 eV. Added to HSE06's gap, that gives 1.12 eV. The spectrum below leaves the coupling out.

#### Which transitions are allowed

A transition's oscillator strength along an axis is f = ΔE |r|² / (ħ²/2m), with r the dipole between its two states, read from VASP's file WAVEDER. It is added up over degenerate levels, for one spin. ħ²/2m is 3.810 eV Å². Here and below, physical constants are CODATA's. V1 is the highest filled band and C1 the lowest empty one. Here a transition counts as allowed if f reaches 0.05 along some axis, as forbidden if it stays under 0.001, and as weak in between. These are the lowest at the points of the further run, among those from at most the 11 highest filled bands to at most the 7 lowest empty ones, with r²SCAN+rVV10's own energies.

At (0.071, 0.071, 0):

| ΔE (eV) | From | To | r² along x, y, z (Å²) | f along x | f along y | f along z | Kind |
| --- | --- | --- | --- | --- | --- | --- | --- |
| 1.235 | V1 (As p 66%, Zn p 15% and Zn d 13%) | C1 (Zn s 46%, Se s 25% and Se p 12%) | 0.0561, 0.1673, 0.0000 | 0.0182 | 0.0542 | 0.0000 | allowed |
| 1.283 | V2 (As p 67%, Zn p 15% and Zn d 13%) | C1 (Zn s 46%, Se s 25% and Se p 12%) | 0.0523, 0.1582, 0.0000 | 0.0176 | 0.0533 | 0.0000 | allowed |
| 1.289 | V3 (As p 67%, Zn p 15% and Zn d 13%) | C1 (Zn s 46%, Se s 25% and Se p 12%) | 0.0402, 0.1195, 0.0000 | 0.0136 | 0.0404 | 0.0000 | weak |
| 1.403 | V4 (As p 65%, Zn p 16% and Zn d 13%) | C1 (Zn s 46%, Se s 25% and Se p 12%) | 0.0827, 0.2483, 0.0000 | 0.0305 | 0.0914 | 0.0000 | allowed |
| 1.436 | V5 (As p 66%, Zn p 15% and Zn d 13%) | C1 (Zn s 46%, Se s 25% and Se p 12%) | 0.0180, 0.0524, 0.0000 | 0.0068 | 0.0197 | 0.0000 | weak |
| 1.448 | V1 (As p 66%, Zn p 15% and Zn d 13%) | C2 (Zn s 46%, Se s 24% and Se p 11%) | 0.0268, 0.0802, 0.0000 | 0.0102 | 0.0305 | 0.0000 | weak |
| 1.462 | V6 (As p 67%, Zn p 15% and Zn d 13%) | C1 (Zn s 46%, Se s 25% and Se p 12%) | 0.0019, 0.0058, 0.0000 | 0.0007 | 0.0022 | 0.0000 | weak |
| 1.496 | V2 (As p 67%, Zn p 15% and Zn d 13%) | C2 (Zn s 46%, Se s 24% and Se p 11%) | 0.0127, 0.0376, 0.0000 | 0.0050 | 0.0147 | 0.0000 | weak |
| 1.502 | V3 (As p 67%, Zn p 15% and Zn d 13%) | C2 (Zn s 46%, Se s 24% and Se p 11%) | 0.0076, 0.0234, 0.0000 | 0.0030 | 0.0092 | 0.0000 | weak |
| 1.517 | V1 (As p 66%, Zn p 15% and Zn d 13%) | C3 (Zn s 48%, Se s 22% and Se p 13%) | 0.0061, 0.0174, 0.0000 | 0.0024 | 0.0069 | 0.0000 | weak |
| 1.565 | V2 (As p 67%, Zn p 15% and Zn d 13%) | C3 (Zn s 48%, Se s 22% and Se p 13%) | 0.0063, 0.0187, 0.0000 | 0.0026 | 0.0077 | 0.0000 | weak |
| 1.571 | V3 (As p 67%, Zn p 15% and Zn d 13%) | C3 (Zn s 48%, Se s 22% and Se p 13%) | 0.0095, 0.0281, 0.0000 | 0.0039 | 0.0116 | 0.0000 | weak |

At Γ:

| ΔE (eV) | From | To | r² along x, y, z (Å²) | f along x | f along y | f along z | Kind |
| --- | --- | --- | --- | --- | --- | --- | --- |
| 0.798 | V1+2 (As p 67%, Zn p 14% and Zn d 14%) | C1 (Zn s 50% and Se s 30%) | 1.0166, 1.0192, 0.0000 | 0.2130 | 0.2135 | 0.0000 | allowed |
| 0.845 | V3+4 (As p 67%, Zn p 15% and Zn d 14%) | C1 (Zn s 50% and Se s 30%) | 0.6665, 0.5518, 0.0000 | 0.1477 | 0.1223 | 0.0000 | allowed |
| 0.851 | V5+6 (As p 68%, Zn p 14% and Zn d 14%) | C1 (Zn s 50% and Se s 30%) | 0.6733, 0.7841, 0.0000 | 0.1503 | 0.1751 | 0.0000 | allowed |
| 0.968 | V7+8 (As p 66%, Zn p 15% and Zn d 14%) | C1 (Zn s 50% and Se s 30%) | 1.2499, 1.2463, 0.0000 | 0.3176 | 0.3167 | 0.0000 | allowed |
| 0.998 | V9+10 (As p 67%, Zn p 15% and Zn d 14%) | C1 (Zn s 50% and Se s 30%) | 0.1051, 0.1094, 0.0000 | 0.0275 | 0.0287 | 0.0000 | weak |
| 1.029 | V1+2 (As p 67%, Zn p 14% and Zn d 14%) | C2 (Zn s 53% and Se s 25%) | 0.0696, 0.0690, 0.0000 | 0.0188 | 0.0186 | 0.0000 | weak |
| 1.075 | V3+4 (As p 67%, Zn p 15% and Zn d 14%) | C2 (Zn s 53% and Se s 25%) | 0.0527, 0.0445, 0.0000 | 0.0149 | 0.0126 | 0.0000 | weak |
| 1.081 | V5+6 (As p 68%, Zn p 14% and Zn d 14%) | C2 (Zn s 53% and Se s 25%) | 0.0476, 0.0572, 0.0000 | 0.0135 | 0.0162 | 0.0000 | weak |
| 1.105 | V1+2 (As p 67%, Zn p 14% and Zn d 14%) | C3 (Zn s 54% and Se s 24%) | 0.0082, 0.0088, 0.0000 | 0.0024 | 0.0025 | 0.0000 | weak |
| 1.151 | V3+4 (As p 67%, Zn p 15% and Zn d 14%) | C3 (Zn s 54% and Se s 24%) | 0.0433, 0.0633, 0.0000 | 0.0131 | 0.0191 | 0.0000 | weak |
| 1.157 | V5+6 (As p 68%, Zn p 14% and Zn d 14%) | C3 (Zn s 54% and Se s 24%) | 0.3072, 0.2872, 0.0000 | 0.0933 | 0.0872 | 0.0000 | allowed |
| 1.193 | V1+2 (As p 67%, Zn p 14% and Zn d 14%) | C4 (Zn s 63% and Se s 15%) | 0.1534, 0.1556, 0.0000 | 0.0480 | 0.0487 | 0.0000 | weak |

The lowest transition, at Γ, goes from As p 67%, Zn p 14% and Zn d 14% to Zn s 50% and Se s 30%. It is allowed, with f = 0.214 along y.

#### The spectrum

These are rows of VASP's imaginary part, every 0.1 eV and then every 0.5, on the 7×7×1 mesh, from just under the gap, before any shift.

```
  frequency dependent IMAGINARY DIELECTRIC FUNCTION (independent particle, no local field effects) density-density
     E(ev)      X         Y         Z
    0.500000    0.000000    0.000000    0.000000
    0.600000    0.000000    0.000000    0.000000
    0.700000    0.000000    0.000000    0.000000
    0.800000    0.000000    0.000000    0.000000
    0.900000    0.000000    0.000001    0.000000
    1.000000    0.000102    0.000303    0.000000
    1.100000    0.004901    0.014641    0.000000
    1.200000    0.039158    0.117138    0.000001
    1.300000    0.066896    0.200321    0.000003
    1.400000    0.065910    0.197034    0.000026
    1.500000    0.044638    0.132509    0.001341
    1.600000    0.036773    0.101637    0.013565
    1.700000    0.080650    0.212388    0.040516
    1.800000    0.200550    0.495222    0.132790
    1.900000    0.381805    0.847569    0.194936
    2.000000    0.340079    0.706106    0.253806
    2.100000    0.399433    0.894373    1.359838
    2.200000    0.434309    1.094961    1.584282
    2.300000    1.113756    3.119117    0.448826
    2.400000    2.131880    6.106443    0.411333
    2.500000    2.349714    6.444635    0.695978
    2.600000    2.159329    5.233212    1.031334
    2.700000    2.777985    6.401158    1.320975
    2.800000    2.701871    3.574768    1.221752
    2.900000    2.461023    1.890697    1.009011
    3.000000    2.937453    2.950638    0.686905
    3.100000    5.233789    4.323705    1.041425
    3.200000    5.401149    3.898331    2.218782
    3.300000    5.279563    4.597775    3.491602
    3.400000    6.797322    5.853112    5.035527
    3.500000    7.839632    5.904831    5.988998
    3.600000    6.564424    5.816456    7.072050
    3.700000    7.001871    7.866278    7.098433
    3.800000    7.364114   10.652436    7.533890
    3.900000    9.346123   12.660239    7.379877
    4.000000   11.024418   13.271410    9.289741
    4.100000   10.287100   12.119293   10.541704
    4.200000   11.053878   12.169146   11.341463
    4.300000   16.430572   15.787618   13.218791
    4.400000   18.611876   17.543986   13.353938
    4.500000   14.612482   14.571890   12.167852
    4.600000   13.075029   14.501320   10.857501
    4.700000   14.134913   15.423496    9.313788
    4.800000   17.952179   17.494400    8.848353
    4.900000   17.661402   16.008184    9.505221
    5.000000   14.954481   12.662605   10.405507
    5.100000   13.966785   11.751973   12.275295
    5.200000   15.147105   12.380824   10.703209
    5.300000   14.575738   11.580529   10.237419
    5.400000   11.662404    9.955620    9.149491
    5.500000   10.207151    9.677817    8.852559
    5.600000   10.510327    9.620158    9.216813
    5.700000   10.838737    9.307100    8.983240
    5.800000   10.130296    8.665587    8.736373
    5.900000    7.720636    7.480414    9.000958
    6.000000    6.681982    7.149418    8.717503
    6.100000    6.120344    7.544285    8.405968
    6.200000    5.852521    7.915517    8.758461
    6.300000    5.496847    7.014235    9.184339
    6.400000    5.900818    6.478245    9.379160
    6.500000    5.361117    6.206245    8.602762
    6.600000    5.608464    6.729623    8.325813
    6.700000    5.846515    7.272516    8.323257
    6.800000    5.482745    6.540450    7.960912
    6.900000    5.306518    5.791394    7.012281
    7.000000    6.179905    5.739667    6.805495
    7.100000    6.216849    5.725819    7.013609
    7.200000    5.479265    5.618977    7.309992
    7.300000    5.083424    5.483624    7.194396
    7.400000    5.009525    5.285617    7.062678
    7.500000    5.087017    5.164585    6.459268
    7.600000    4.797371    4.850889    5.580462
    7.700000    4.453885    4.399674    4.777556
    7.800000    4.358559    4.253035    4.568393
    7.900000    4.127110    4.162391    4.147386
    8.000000    4.059647    4.217861    3.511892
    8.100000    4.157648    3.994844    3.083637
    8.200000    4.132881    3.655725    2.833631
    8.300000    3.481753    2.958836    2.766463
    8.400000    2.546892    2.308383    2.581280
    8.500000    2.208543    2.108906    2.391971
    8.600000    2.259974    2.139400    2.422325
    8.700000    2.215380    2.119190    2.254961
    8.800000    2.236878    2.095656    2.136864
    8.900000    2.179178    2.037494    2.065242
    9.000000    2.094077    1.972252    2.015590
    9.100000    2.165724    1.908359    1.994960
    9.200000    2.190516    1.880241    1.898126
    9.300000    1.952529    1.754582    1.783076
    9.400000    1.819231    1.785952    1.745912
    9.500000    1.794401    1.915958    1.753989
    9.600000    1.571858    1.686672    1.646851
    9.700000    1.470194    1.516233    1.544934
    9.800000    1.488822    1.548966    1.512365
    9.900000    1.547641    1.684629    1.578666
   10.000000    1.531713    1.594987    1.582460
   10.100000    1.527832    1.535522    1.639867
   10.200000    1.542103    1.594231    1.784646
   10.300000    1.431529    1.479965    1.793852
   10.400000    1.329711    1.372018    1.747066
   10.500000    1.307736    1.337974    1.822197
   10.600000    1.340428    1.307503    1.847529
   10.700000    1.343763    1.265836    1.739641
   11.000000    1.042101    1.049158    1.456680
   11.500000    0.872443    0.915561    1.137422
   12.000000    0.763168    0.781350    0.936909
   12.500000    0.709998    0.701229    0.888689
   13.000000    0.635979    0.642208    0.693504
   13.500000    0.591655    0.564559    0.660417
   14.000000    0.516581    0.471442    0.613454
   14.500000    0.461799    0.463737    0.528562
   15.000000    0.412748    0.399508    0.425191
   15.500000    0.390078    0.390213    0.431864
   16.000000    0.410903    0.427392    0.415747
   16.500000    0.379336    0.398153    0.443343
   17.000000    0.352562    0.358948    0.437215
   17.500000    0.315156    0.303676    0.342013
   18.000000    0.313341    0.304835    0.353996
   18.500000    0.344571    0.338031    0.329588
   19.000000    0.277390    0.292730    0.323259
   19.500000    0.217254    0.229868    0.267487
   20.000000    0.211338    0.223324    0.251548
   20.500000    0.239053    0.239667    0.294401
   21.000000    0.251114    0.239018    0.274673
   21.500000    0.219771    0.207380    0.260262
   22.000000    0.201278    0.195981    0.219960
   22.500000    0.165965    0.168687    0.168023
   23.000000    0.160184    0.157661    0.165461
```

Every transition under 30 eV was moved up by the 0.410 eV that brings the gap to HSE06's, with its dipole kept, and ε₁ was found again. That takes the mean static permittivity from 7.64 to 7.11, with principal values from 6.44 to 7.86.

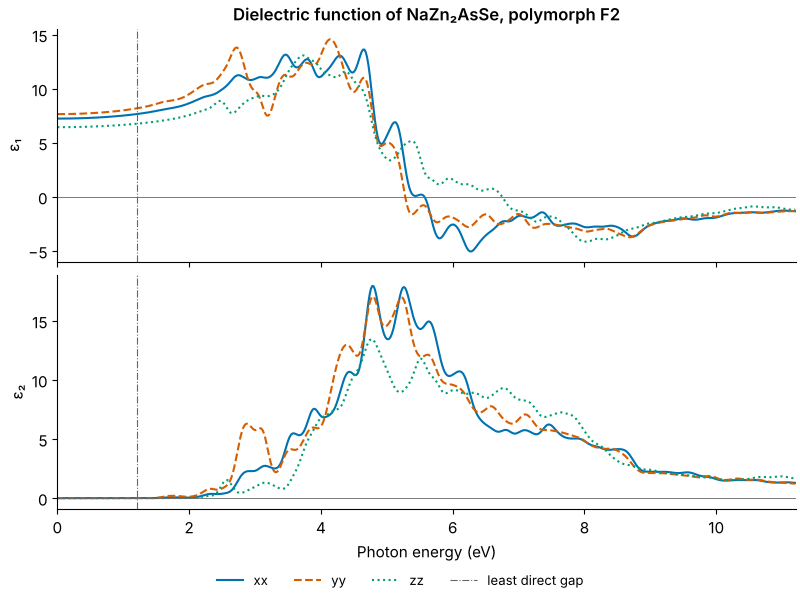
Ordering F2-17 (P1). The real (top) and imaginary (bottom) diagonal parts of the dielectric tensor from independent transitions in r²SCAN+rVV10, moved up by 0.41 eV to HSE06's gap, smoothed by 0.05 eV.

The table gives the tensor that results, in the axes above, each value as a mean over 0.02 eV. The complex index is n + ik = √ε, the absorption coefficient is α = 4πk/λ, and the reflectance face on is |(√ε − 1)/(√ε + 1)|². In the table n, k and α are those of the mean of the tensor's diagonal, and R is the mean over its three principal polarisations.

| Energy (eV) | ε₁ xx | ε₁ yy | ε₁ zz | ε₁ xy | ε₁ xz | ε₁ yz | ε₂ xx | ε₂ yy | ε₂ zz | ε₂ xy | ε₂ xz | ε₂ yz | n | k | α (1/µm) | R (%) |
| --- | --- | --- | --- | --- | --- | --- | --- | --- | --- | --- | --- | --- | --- | --- | --- | --- |
| 0.0 | 7.24 | 7.65 | 6.44 | -0.36 | 0.00 | 0.00 | 0.00 | 0.00 | 0.00 | 0.00 | 0.00 | 0.00 | 2.666 | 0.000 | 0.00 | 20.6 |
| 0.3 | 7.26 | 7.68 | 6.46 | -0.36 | 0.00 | 0.00 | 0.00 | 0.00 | 0.00 | 0.00 | 0.00 | 0.00 | 2.671 | 0.000 | 0.00 | 20.7 |
| 0.4 | 7.28 | 7.70 | 6.47 | -0.37 | 0.00 | 0.00 | 0.00 | 0.00 | 0.00 | 0.00 | 0.00 | 0.00 | 2.674 | 0.000 | 0.00 | 20.7 |
| 0.5 | 7.30 | 7.73 | 6.49 | -0.37 | 0.00 | 0.00 | 0.00 | 0.00 | 0.00 | 0.00 | 0.00 | 0.00 | 2.679 | 0.000 | 0.00 | 20.8 |
| 0.6 | 7.33 | 7.77 | 6.51 | -0.38 | 0.00 | 0.00 | 0.00 | 0.00 | 0.00 | 0.00 | 0.00 | 0.00 | 2.684 | 0.000 | 0.00 | 20.8 |
| 0.7 | 7.37 | 7.81 | 6.54 | -0.39 | 0.00 | 0.00 | 0.00 | 0.00 | 0.00 | 0.00 | 0.00 | 0.00 | 2.691 | 0.000 | 0.00 | 20.9 |
| 0.8 | 7.41 | 7.87 | 6.57 | -0.39 | 0.00 | 0.00 | 0.00 | 0.00 | 0.00 | 0.00 | 0.00 | 0.00 | 2.699 | 0.000 | 0.00 | 21.0 |
| 0.9 | 7.46 | 7.93 | 6.61 | -0.41 | 0.00 | 0.00 | 0.00 | 0.00 | 0.00 | 0.00 | 0.00 | 0.00 | 2.708 | 0.000 | 0.00 | 21.2 |
| 1.0 | 7.51 | 8.00 | 6.65 | -0.42 | 0.00 | 0.00 | 0.00 | 0.00 | 0.00 | 0.00 | 0.00 | 0.00 | 2.718 | 0.000 | 0.00 | 21.3 |
| 1.1 | 7.58 | 8.08 | 6.70 | -0.43 | 0.00 | 0.00 | 0.00 | 0.00 | 0.00 | 0.00 | 0.00 | 0.00 | 2.730 | 0.000 | 0.00 | 21.5 |
| 1.2 | 7.65 | 8.17 | 6.76 | -0.45 | 0.00 | 0.00 | 0.00 | 0.00 | 0.00 | 0.00 | 0.00 | 0.00 | 2.744 | 0.000 | 0.00 | 21.6 |
| 1.3 | 7.73 | 8.29 | 6.82 | -0.48 | 0.00 | 0.00 | 0.00 | 0.00 | 0.00 | 0.00 | 0.00 | 0.00 | 2.759 | 0.000 | 0.00 | 21.8 |
| 1.4 | 7.83 | 8.42 | 6.89 | -0.51 | 0.00 | 0.00 | 0.00 | 0.00 | 0.00 | 0.00 | 0.00 | 0.00 | 2.777 | 0.000 | 0.00 | 22.1 |
| 1.5 | 7.94 | 8.59 | 6.96 | -0.56 | 0.00 | 0.00 | 0.00 | 0.01 | 0.00 | -0.01 | 0.00 | 0.00 | 2.799 | 0.001 | 0.01 | 22.3 |
| 1.6 | 8.07 | 8.79 | 7.05 | -0.62 | 0.00 | 0.00 | 0.04 | 0.11 | 0.00 | -0.06 | 0.00 | 0.00 | 2.823 | 0.008 | 0.14 | 22.6 |
| 1.7 | 8.17 | 8.86 | 7.15 | -0.60 | 0.00 | 0.00 | 0.07 | 0.20 | 0.00 | -0.12 | 0.00 | 0.00 | 2.839 | 0.016 | 0.27 | 22.9 |
| 1.8 | 8.28 | 8.98 | 7.26 | -0.60 | 0.00 | 0.00 | 0.07 | 0.20 | 0.00 | -0.11 | 0.00 | 0.00 | 2.859 | 0.015 | 0.28 | 23.1 |
| 1.9 | 8.43 | 9.15 | 7.40 | -0.62 | 0.00 | 0.00 | 0.05 | 0.14 | 0.00 | -0.08 | 0.00 | 0.00 | 2.885 | 0.011 | 0.20 | 23.5 |
| 2.0 | 8.65 | 9.49 | 7.56 | -0.73 | 0.01 | 0.00 | 0.03 | 0.10 | 0.01 | -0.05 | 0.00 | 0.00 | 2.926 | 0.008 | 0.17 | 24.0 |
| 2.1 | 8.90 | 9.90 | 7.75 | -0.86 | 0.01 | 0.00 | 0.07 | 0.19 | 0.04 | -0.10 | 0.00 | 0.00 | 2.975 | 0.017 | 0.36 | 24.6 |
| 2.2 | 9.19 | 10.34 | 7.98 | -0.99 | 0.01 | 0.00 | 0.19 | 0.46 | 0.12 | -0.24 | 0.01 | 0.01 | 3.028 | 0.042 | 0.94 | 25.2 |
| 2.3 | 9.35 | 10.46 | 8.15 | -0.96 | 0.00 | 0.00 | 0.38 | 0.85 | 0.20 | -0.41 | 0.02 | 0.01 | 3.053 | 0.078 | 1.82 | 25.6 |
| 2.4 | 9.50 | 10.64 | 8.61 | -0.98 | -0.02 | -0.01 | 0.33 | 0.68 | 0.22 | -0.31 | 0.01 | 0.00 | 3.096 | 0.067 | 1.62 | 26.1 |
| 2.5 | 9.93 | 11.48 | 9.07 | -1.34 | -0.01 | 0.00 | 0.37 | 0.80 | 1.20 | -0.37 | 0.00 | 0.00 | 3.190 | 0.124 | 3.14 | 27.2 |
| 2.6 | 10.41 | 12.40 | 7.77 | -1.72 | -0.01 | -0.01 | 0.43 | 1.08 | 1.69 | -0.56 | 0.01 | 0.00 | 3.197 | 0.167 | 4.40 | 27.2 |
| 2.7 | 11.26 | 14.14 | 7.78 | -2.50 | -0.02 | -0.01 | 1.00 | 2.78 | 0.49 | -1.55 | 0.00 | 0.00 | 3.333 | 0.214 | 5.85 | 28.4 |
| 2.8 | 11.20 | 13.07 | 8.53 | -1.63 | -0.02 | -0.01 | 2.09 | 5.99 | 0.42 | -3.38 | -0.01 | -0.01 | 3.334 | 0.425 | 12.06 | 29.7 |
| 2.9 | 10.78 | 10.56 | 9.00 | 0.19 | -0.02 | -0.01 | 2.33 | 6.45 | 0.68 | -3.57 | -0.02 | -0.01 | 3.218 | 0.490 | 14.40 | 29.7 |
| 3.0 | 10.87 | 9.74 | 9.20 | 0.98 | -0.03 | -0.02 | 2.21 | 5.44 | 0.94 | -2.80 | -0.04 | -0.02 | 3.184 | 0.450 | 13.67 | 29.1 |
| 3.1 | 11.15 | 8.89 | 9.39 | 1.96 | 0.00 | 0.00 | 2.74 | 6.41 | 1.28 | -3.18 | -0.13 | -0.07 | 3.179 | 0.547 | 17.18 | 30.1 |
| 3.2 | 10.94 | 6.93 | 9.26 | 3.47 | 0.17 | 0.10 | 2.69 | 3.79 | 1.31 | -0.96 | -0.07 | -0.04 | 3.037 | 0.428 | 13.87 | 26.9 |
| 3.3 | 11.48 | 9.18 | 9.51 | 1.99 | 0.11 | 0.06 | 2.44 | 1.88 | 1.03 | 0.48 | 0.09 | 0.05 | 3.184 | 0.280 | 9.37 | 27.3 |
| 3.4 | 12.86 | 11.27 | 10.22 | 1.37 | 0.04 | 0.02 | 2.81 | 2.77 | 0.71 | 0.03 | 0.07 | 0.04 | 3.398 | 0.308 | 10.63 | 30.0 |
| 3.5 | 13.30 | 11.21 | 11.58 | 1.82 | 0.04 | 0.03 | 5.07 | 4.29 | 0.99 | 0.67 | 0.10 | 0.06 | 3.504 | 0.493 | 17.48 | 31.7 |
| 3.6 | 11.80 | 11.11 | 12.38 | 0.60 | -0.12 | -0.07 | 5.56 | 3.95 | 2.11 | 1.40 | 0.13 | 0.07 | 3.475 | 0.557 | 20.34 | 31.8 |
| 3.7 | 12.16 | 12.21 | 13.21 | -0.03 | -0.12 | -0.07 | 5.19 | 4.44 | 3.31 | 0.64 | -0.16 | -0.09 | 3.590 | 0.601 | 22.53 | 33.1 |
| 3.8 | 13.08 | 12.49 | 12.81 | 0.53 | 0.20 | 0.12 | 6.37 | 5.69 | 5.03 | 0.59 | -0.10 | -0.06 | 3.661 | 0.778 | 29.98 | 34.4 |
| 3.9 | 11.46 | 11.97 | 12.62 | -0.44 | 0.22 | 0.12 | 8.00 | 6.06 | 5.82 | 1.69 | 0.10 | 0.06 | 3.588 | 0.924 | 36.53 | 34.7 |
| 4.0 | 10.99 | 13.06 | 11.74 | -1.79 | 0.20 | 0.12 | 6.68 | 5.78 | 6.93 | 0.79 | 0.38 | 0.21 | 3.571 | 0.905 | 36.71 | 34.4 |
| 4.1 | 11.71 | 14.64 | 11.33 | -2.54 | -0.29 | -0.15 | 6.95 | 7.60 | 6.98 | -0.54 | 0.59 | 0.35 | 3.676 | 0.976 | 40.56 | 35.4 |
| 4.2 | 12.57 | 14.47 | 11.02 | -1.66 | -0.79 | -0.46 | 7.30 | 10.43 | 7.53 | -2.70 | 0.13 | 0.09 | 3.736 | 1.127 | 47.98 | 36.6 |
| 4.3 | 13.30 | 12.83 | 11.26 | 0.39 | -0.58 | -0.34 | 9.13 | 12.47 | 7.49 | -2.88 | -0.52 | -0.30 | 3.759 | 1.290 | 56.22 | 38.1 |
| 4.4 | 12.09 | 10.66 | 11.79 | 1.22 | -0.14 | -0.08 | 10.89 | 13.18 | 9.16 | -1.98 | -0.71 | -0.41 | 3.707 | 1.494 | 66.63 | 39.4 |
| 4.5 | 11.13 | 9.33 | 10.63 | 1.54 | 0.39 | 0.23 | 10.37 | 12.22 | 10.40 | -1.63 | -0.67 | -0.38 | 3.569 | 1.541 | 70.26 | 38.9 |
| 4.6 | 13.32 | 10.76 | 10.23 | 2.24 | 0.74 | 0.43 | 10.66 | 11.90 | 11.16 | -1.08 | -0.12 | -0.06 | 3.706 | 1.516 | 70.70 | 39.7 |
| 4.7 | 13.82 | 11.20 | 9.10 | 2.25 | 0.37 | 0.21 | 15.97 | 15.52 | 13.12 | 0.39 | 0.48 | 0.28 | 3.879 | 1.917 | 91.30 | 43.5 |
| 4.8 | 7.73 | 6.70 | 6.01 | 0.88 | -0.17 | -0.11 | 18.83 | 17.76 | 13.61 | 0.92 | 0.19 | 0.12 | 3.527 | 2.372 | 115.40 | 45.8 |
| 4.9 | 4.31 | 4.26 | 4.27 | 0.04 | 0.07 | 0.03 | 14.94 | 14.78 | 12.13 | 0.09 | -0.04 | -0.03 | 3.072 | 2.271 | 112.77 | 43.4 |
| 5.0 | 5.65 | 5.21 | 3.40 | 0.42 | 0.09 | 0.05 | 13.20 | 14.48 | 10.93 | -1.13 | 0.06 | 0.02 | 3.039 | 2.117 | 107.29 | 41.5 |
| 5.1 | 7.09 | 4.77 | 3.39 | 2.04 | 0.17 | 0.12 | 13.91 | 15.34 | 9.45 | -1.25 | 0.14 | 0.08 | 3.078 | 2.096 | 108.33 | 41.4 |
| 5.2 | 6.34 | 3.13 | 4.31 | 2.82 | -0.10 | -0.06 | 17.51 | 17.23 | 8.77 | 0.24 | 0.29 | 0.18 | 3.147 | 2.304 | 121.44 | 43.5 |
| 5.3 | 1.52 | -1.12 | 5.02 | 2.35 | -0.18 | -0.10 | 17.94 | 16.31 | 9.38 | 1.44 | -0.04 | -0.02 | 2.869 | 2.535 | 136.15 | 46.1 |
| 5.4 | -0.03 | -1.75 | 5.35 | 1.47 | 0.13 | 0.07 | 15.15 | 12.93 | 10.25 | 2.02 | -0.02 | 0.00 | 2.648 | 2.413 | 132.05 | 45.4 |
| 5.5 | 0.22 | -0.89 | 3.90 | 0.87 | 0.00 | 0.00 | 14.05 | 11.80 | 12.25 | 1.94 | 0.30 | 0.17 | 2.629 | 2.415 | 134.65 | 45.2 |
| 5.6 | 0.03 | -0.69 | 1.63 | 0.65 | -0.30 | -0.18 | 14.94 | 12.23 | 10.92 | 2.30 | 0.20 | 0.12 | 2.552 | 2.487 | 141.18 | 45.6 |
| 5.7 | -2.83 | -2.26 | 1.70 | -0.49 | -0.38 | -0.23 | 14.79 | 11.78 | 10.28 | 2.66 | -0.18 | -0.11 | 2.367 | 2.595 | 149.91 | 47.1 |
| 5.8 | -4.16 | -2.37 | 0.88 | -1.60 | 0.07 | 0.04 | 11.99 | 10.09 | 9.35 | 1.64 | -0.26 | -0.16 | 2.093 | 2.503 | 147.13 | 46.5 |
| 5.9 | -3.07 | -1.76 | 1.77 | -1.14 | 0.03 | 0.02 | 10.23 | 9.63 | 8.73 | 0.48 | 0.05 | 0.03 | 2.069 | 2.303 | 137.71 | 44.0 |
| 6.0 | -2.40 | -1.88 | 1.63 | -0.42 | -0.13 | -0.06 | 10.41 | 9.61 | 9.21 | 0.69 | 0.06 | 0.04 | 2.110 | 2.309 | 140.43 | 44.0 |
| 6.1 | -3.00 | -2.23 | 1.16 | -0.68 | -0.37 | -0.22 | 10.83 | 9.35 | 9.05 | 1.28 | -0.17 | -0.07 | 2.059 | 2.366 | 146.27 | 44.9 |
| 6.2 | -4.70 | -2.82 | 1.20 | -1.60 | 0.05 | 0.00 | 10.30 | 8.76 | 8.73 | 1.31 | -0.61 | -0.36 | 1.923 | 2.409 | 151.38 | 46.2 |
| 6.3 | -5.19 | -2.69 | 1.05 | -2.15 | 0.38 | 0.23 | 7.90 | 7.58 | 8.97 | 0.30 | -0.14 | -0.10 | 1.758 | 2.317 | 147.94 | 46.9 |
| 6.4 | -4.22 | -1.98 | 0.56 | -1.95 | 0.20 | 0.11 | 6.75 | 7.17 | 8.79 | -0.36 | -0.14 | -0.07 | 1.721 | 2.200 | 142.68 | 45.6 |
| 6.5 | -3.53 | -1.46 | 0.61 | -1.79 | 0.49 | 0.27 | 6.19 | 7.49 | 8.38 | -1.13 | -0.09 | -0.06 | 1.737 | 2.116 | 139.40 | 44.6 |
| 6.6 | -3.14 | -2.09 | 0.84 | -0.90 | 0.44 | 0.26 | 5.88 | 7.92 | 8.68 | -1.75 | 0.38 | 0.20 | 1.757 | 2.133 | 142.69 | 45.1 |
| 6.7 | -2.46 | -2.63 | 0.46 | 0.14 | 0.10 | 0.06 | 5.49 | 7.13 | 9.16 | -1.41 | 0.49 | 0.28 | 1.714 | 2.117 | 143.79 | 43.9 |
| 6.8 | -2.19 | -2.37 | -0.46 | 0.15 | -0.22 | -0.13 | 5.91 | 6.53 | 9.43 | -0.55 | 0.44 | 0.25 | 1.704 | 2.139 | 147.44 | 43.5 |
| 6.9 | -2.28 | -1.92 | -1.24 | -0.30 | -0.33 | -0.18 | 5.43 | 6.19 | 8.72 | -0.67 | 0.11 | 0.07 | 1.613 | 2.102 | 146.97 | 43.4 |
| 7.0 | -1.65 | -1.44 | -1.24 | -0.18 | -0.20 | -0.12 | 5.54 | 6.64 | 8.30 | -0.95 | 0.00 | 0.00 | 1.664 | 2.052 | 145.57 | 41.5 |
| 7.1 | -1.86 | -2.07 | -1.49 | 0.19 | -0.17 | -0.09 | 5.82 | 7.24 | 8.26 | -1.22 | 0.02 | 0.01 | 1.662 | 2.137 | 153.80 | 43.1 |
| 7.2 | -2.00 | -2.92 | -2.11 | 0.78 | -0.24 | -0.13 | 5.54 | 6.66 | 8.05 | -0.96 | -0.05 | -0.01 | 1.549 | 2.178 | 158.95 | 44.6 |
| 7.3 | -1.55 | -2.79 | -2.39 | 1.07 | -0.18 | -0.11 | 5.29 | 5.86 | 7.10 | -0.50 | -0.23 | -0.13 | 1.456 | 2.089 | 154.56 | 43.6 |
| 7.4 | -1.36 | -2.46 | -1.81 | 0.96 | 0.01 | 0.00 | 6.13 | 5.74 | 6.80 | 0.32 | -0.26 | -0.15 | 1.520 | 2.047 | 153.50 | 42.8 |
| 7.5 | -2.43 | -2.53 | -1.82 | 0.09 | 0.19 | 0.11 | 6.25 | 5.74 | 7.02 | 0.44 | -0.20 | -0.12 | 1.495 | 2.119 | 161.11 | 44.4 |
| 7.6 | -2.73 | -2.60 | -2.01 | -0.10 | 0.26 | 0.15 | 5.51 | 5.63 | 7.25 | -0.10 | 0.06 | 0.04 | 1.441 | 2.127 | 163.82 | 45.4 |
| 7.7 | -2.57 | -2.72 | -2.65 | 0.13 | 0.05 | 0.02 | 5.12 | 5.50 | 7.20 | -0.33 | 0.21 | 0.12 | 1.388 | 2.139 | 166.94 | 46.2 |
| 7.8 | -2.44 | -2.86 | -3.10 | 0.36 | -0.10 | -0.06 | 5.02 | 5.31 | 7.08 | -0.25 | 0.16 | 0.08 | 1.349 | 2.150 | 169.95 | 46.7 |
| 7.9 | -2.51 | -2.94 | -3.93 | 0.37 | -0.22 | -0.12 | 5.08 | 5.18 | 6.55 | -0.08 | 0.06 | 0.03 | 1.282 | 2.185 | 174.94 | 48.4 |
| 8.0 | -2.85 | -3.25 | -4.16 | 0.34 | -0.19 | -0.11 | 4.84 | 4.88 | 5.67 | -0.04 | -0.14 | -0.08 | 1.172 | 2.189 | 177.46 | 50.5 |
| 8.1 | -2.77 | -3.14 | -4.10 | 0.33 | -0.05 | -0.03 | 4.45 | 4.41 | 4.87 | 0.03 | -0.21 | -0.13 | 1.079 | 2.122 | 174.19 | 50.9 |
| 8.2 | -2.74 | -3.03 | -3.80 | 0.26 | 0.09 | 0.06 | 4.37 | 4.27 | 4.57 | 0.09 | -0.19 | -0.11 | 1.060 | 2.077 | 172.62 | 50.4 |
| 8.3 | -2.78 | -2.94 | -3.99 | 0.14 | 0.17 | 0.10 | 4.13 | 4.14 | 4.19 | 0.00 | -0.07 | -0.04 | 1.007 | 2.062 | 173.46 | 51.2 |
| 8.4 | -2.62 | -3.01 | -3.84 | 0.33 | 0.14 | 0.08 | 4.07 | 4.23 | 3.57 | -0.14 | 0.07 | 0.04 | 0.976 | 2.027 | 172.53 | 51.3 |
| 8.5 | -2.78 | -3.37 | -3.57 | 0.51 | -0.02 | -0.01 | 4.16 | 4.03 | 3.13 | 0.11 | 0.11 | 0.07 | 0.931 | 2.027 | 174.62 | 52.8 |
| 8.6 | -3.12 | -3.59 | -3.17 | 0.39 | -0.09 | -0.05 | 4.14 | 3.69 | 2.84 | 0.38 | -0.05 | -0.03 | 0.882 | 2.018 | 175.88 | 54.2 |
| 8.7 | -3.72 | -3.80 | -2.96 | 0.07 | 0.04 | 0.03 | 3.61 | 3.05 | 2.79 | 0.47 | -0.12 | -0.07 | 0.778 | 2.025 | 178.58 | 57.4 |
| 8.8 | -3.59 | -3.45 | -2.84 | -0.12 | 0.12 | 0.07 | 2.62 | 2.36 | 2.59 | 0.23 | -0.04 | -0.02 | 0.654 | 1.929 | 172.06 | 59.5 |
| 8.9 | -2.94 | -2.93 | -2.60 | -0.01 | 0.10 | 0.06 | 2.21 | 2.11 | 2.40 | 0.08 | 0.05 | 0.03 | 0.625 | 1.792 | 161.69 | 57.3 |
| 9.0 | -2.58 | -2.60 | -2.41 | 0.02 | 0.04 | 0.02 | 2.26 | 2.13 | 2.42 | 0.11 | 0.06 | 0.03 | 0.659 | 1.722 | 157.05 | 54.0 |
| 9.1 | -2.39 | -2.42 | -2.40 | 0.03 | 0.01 | 0.01 | 2.21 | 2.11 | 2.27 | 0.08 | 0.05 | 0.03 | 0.653 | 1.682 | 155.11 | 53.1 |
| 9.2 | -2.24 | -2.31 | -2.20 | 0.06 | -0.01 | -0.01 | 2.24 | 2.11 | 2.14 | 0.11 | 0.03 | 0.02 | 0.660 | 1.639 | 152.84 | 51.5 |
| 9.3 | -2.20 | -2.23 | -2.09 | 0.03 | -0.01 | 0.00 | 2.20 | 2.05 | 2.08 | 0.13 | -0.01 | 0.00 | 0.654 | 1.613 | 152.08 | 51.1 |
| 9.4 | -2.09 | -2.15 | -1.94 | 0.05 | 0.05 | 0.03 | 2.10 | 1.98 | 2.01 | 0.10 | -0.02 | -0.01 | 0.644 | 1.573 | 149.86 | 50.2 |
| 9.5 | -1.95 | -2.04 | -1.87 | 0.07 | 0.07 | 0.04 | 2.16 | 1.92 | 2.00 | 0.21 | 0.06 | 0.03 | 0.655 | 1.545 | 148.72 | 49.1 |
| 9.6 | -2.06 | -1.97 | -1.82 | -0.08 | 0.01 | 0.01 | 2.20 | 1.89 | 1.91 | 0.27 | 0.09 | 0.06 | 0.649 | 1.540 | 149.88 | 49.3 |
| 9.7 | -2.14 | -1.90 | -1.74 | -0.20 | -0.03 | -0.02 | 1.98 | 1.76 | 1.80 | 0.19 | 0.06 | 0.04 | 0.609 | 1.516 | 149.02 | 50.1 |
| 9.8 | -1.98 | -1.69 | -1.57 | -0.25 | -0.03 | -0.02 | 1.83 | 1.77 | 1.75 | 0.05 | 0.05 | 0.03 | 0.612 | 1.457 | 144.69 | 47.9 |
| 9.9 | -1.96 | -1.74 | -1.53 | -0.19 | -0.05 | -0.03 | 1.80 | 1.92 | 1.76 | -0.10 | 0.04 | 0.02 | 0.625 | 1.462 | 146.68 | 47.6 |
| 10.0 | -1.93 | -1.87 | -1.51 | -0.06 | -0.05 | -0.03 | 1.59 | 1.71 | 1.66 | -0.11 | 0.02 | 0.01 | 0.572 | 1.448 | 146.77 | 49.9 |
| 10.1 | -1.72 | -1.68 | -1.38 | -0.03 | -0.06 | -0.04 | 1.47 | 1.52 | 1.55 | -0.04 | 0.01 | 0.00 | 0.550 | 1.376 | 140.89 | 48.8 |
| 10.2 | -1.56 | -1.48 | -1.20 | -0.07 | -0.05 | -0.03 | 1.48 | 1.54 | 1.50 | -0.05 | -0.03 | -0.01 | 0.572 | 1.319 | 136.41 | 45.6 |
| 10.3 | -1.48 | -1.45 | -1.07 | -0.03 | -0.02 | -0.01 | 1.55 | 1.68 | 1.58 | -0.12 | -0.03 | -0.02 | 0.613 | 1.307 | 136.48 | 43.1 |
| 10.4 | -1.48 | -1.55 | -1.03 | 0.06 | -0.01 | -0.01 | 1.53 | 1.60 | 1.58 | -0.06 | -0.01 | -0.01 | 0.601 | 1.308 | 137.91 | 43.7 |
| 10.5 | -1.41 | -1.43 | -0.90 | 0.02 | -0.03 | -0.02 | 1.52 | 1.53 | 1.62 | -0.01 | -0.02 | -0.01 | 0.611 | 1.273 | 135.47 | 42.0 |
| 10.6 | -1.44 | -1.43 | -0.87 | 0.00 | 0.00 | 0.00 | 1.55 | 1.59 | 1.77 | -0.04 | -0.04 | -0.03 | 0.636 | 1.285 | 138.09 | 41.4 |
| 10.7 | -1.48 | -1.51 | -0.97 | 0.03 | 0.02 | 0.01 | 1.45 | 1.50 | 1.81 | -0.05 | -0.01 | -0.01 | 0.609 | 1.300 | 140.95 | 43.4 |
| 10.8 | -1.41 | -1.45 | -0.98 | 0.03 | 0.01 | 0.01 | 1.34 | 1.38 | 1.75 | -0.04 | 0.01 | 0.00 | 0.585 | 1.273 | 139.32 | 43.8 |
| 10.9 | -1.31 | -1.39 | -0.94 | 0.06 | -0.02 | -0.01 | 1.31 | 1.34 | 1.81 | -0.03 | 0.01 | 0.01 | 0.593 | 1.252 | 138.27 | 42.9 |
| 11.0 | -1.26 | -1.34 | -1.07 | 0.07 | -0.02 | -0.01 | 1.33 | 1.30 | 1.86 | 0.02 | -0.02 | -0.01 | 0.596 | 1.256 | 140.06 | 42.9 |
| 11.1 | -1.29 | -1.33 | -1.18 | 0.03 | 0.00 | 0.00 | 1.35 | 1.27 | 1.76 | 0.06 | -0.01 | -0.01 | 0.576 | 1.265 | 142.27 | 44.1 |
| 11.2 | -1.34 | -1.31 | -1.18 | -0.03 | 0.00 | 0.00 | 1.27 | 1.21 | 1.64 | 0.05 | 0.01 | 0.00 | 0.548 | 1.255 | 142.47 | 45.2 |
| 11.5 | -1.19 | -1.14 | -1.16 | -0.04 | 0.01 | 0.00 | 0.97 | 1.02 | 1.34 | -0.04 | -0.04 | -0.02 | 0.472 | 1.177 | 137.22 | 47.3 |
| 12.0 | -0.87 | -0.90 | -1.03 | 0.03 | 0.03 | 0.02 | 0.88 | 0.94 | 1.05 | -0.05 | 0.00 | 0.00 | 0.449 | 1.065 | 129.53 | 44.5 |
| 12.5 | -0.75 | -0.78 | -0.72 | 0.03 | 0.02 | 0.01 | 0.75 | 0.78 | 0.94 | -0.03 | 0.01 | 0.00 | 0.426 | 0.967 | 122.46 | 42.8 |
| 13.0 | -0.59 | -0.63 | -0.62 | 0.03 | 0.00 | 0.00 | 0.68 | 0.68 | 0.89 | 0.00 | 0.00 | 0.00 | 0.422 | 0.889 | 117.12 | 40.3 |
| 13.5 | -0.42 | -0.46 | -0.47 | 0.03 | 0.00 | 0.00 | 0.67 | 0.67 | 0.70 | 0.00 | 0.00 | 0.00 | 0.427 | 0.795 | 108.84 | 36.0 |
| 14.0 | -0.37 | -0.41 | -0.36 | 0.04 | 0.01 | 0.01 | 0.59 | 0.56 | 0.66 | 0.02 | 0.00 | 0.00 | 0.409 | 0.739 | 104.91 | 35.6 |
| 14.5 | -0.26 | -0.25 | -0.29 | -0.01 | -0.01 | -0.01 | 0.51 | 0.47 | 0.59 | 0.03 | 0.01 | 0.00 | 0.401 | 0.651 | 95.68 | 32.9 |
| 15.0 | -0.19 | -0.17 | -0.22 | -0.02 | -0.02 | -0.01 | 0.45 | 0.46 | 0.50 | -0.01 | -0.01 | -0.01 | 0.398 | 0.592 | 89.99 | 31.0 |
| 15.5 | -0.08 | -0.09 | -0.10 | 0.01 | 0.01 | 0.01 | 0.41 | 0.39 | 0.42 | 0.02 | -0.01 | -0.01 | 0.404 | 0.506 | 79.50 | 27.5 |
| 16.0 | -0.01 | 0.01 | 0.03 | -0.01 | 0.01 | 0.00 | 0.38 | 0.39 | 0.45 | -0.01 | 0.00 | 0.00 | 0.459 | 0.444 | 72.07 | 21.2 |
| 16.5 | 0.06 | 0.06 | 0.06 | 0.00 | 0.01 | 0.01 | 0.42 | 0.43 | 0.41 | -0.01 | 0.00 | 0.00 | 0.493 | 0.428 | 71.56 | 18.3 |
| 17.0 | 0.08 | 0.06 | 0.11 | 0.02 | -0.01 | 0.00 | 0.37 | 0.39 | 0.44 | -0.01 | 0.01 | 0.01 | 0.495 | 0.403 | 69.39 | 17.5 |
| 17.5 | 0.14 | 0.10 | 0.08 | 0.03 | 0.00 | 0.00 | 0.35 | 0.34 | 0.41 | 0.00 | 0.00 | 0.00 | 0.496 | 0.370 | 65.68 | 16.5 |
| 18.0 | 0.19 | 0.18 | 0.16 | 0.01 | 0.00 | 0.00 | 0.31 | 0.30 | 0.33 | 0.01 | 0.00 | 0.00 | 0.516 | 0.303 | 55.20 | 13.6 |
| 18.5 | 0.25 | 0.23 | 0.21 | 0.01 | -0.01 | 0.00 | 0.31 | 0.31 | 0.35 | 0.00 | -0.01 | 0.00 | 0.558 | 0.289 | 54.10 | 11.1 |
| 19.0 | 0.28 | 0.26 | 0.25 | 0.01 | 0.01 | 0.01 | 0.37 | 0.36 | 0.33 | 0.02 | 0.00 | 0.00 | 0.593 | 0.298 | 57.31 | 9.7 |
| 19.5 | 0.22 | 0.23 | 0.27 | -0.01 | 0.00 | 0.00 | 0.26 | 0.28 | 0.32 | -0.01 | 0.00 | 0.00 | 0.555 | 0.257 | 50.73 | 10.7 |
| 20.0 | 0.29 | 0.28 | 0.31 | 0.01 | 0.00 | 0.00 | 0.21 | 0.22 | 0.27 | -0.01 | 0.00 | 0.00 | 0.577 | 0.199 | 40.37 | 8.7 |
| 20.5 | 0.38 | 0.36 | 0.38 | 0.01 | -0.01 | 0.00 | 0.22 | 0.22 | 0.27 | -0.01 | 0.01 | 0.01 | 0.638 | 0.184 | 38.27 | 6.1 |
| 21.0 | 0.40 | 0.38 | 0.38 | 0.02 | 0.00 | 0.00 | 0.24 | 0.24 | 0.29 | 0.00 | -0.01 | 0.00 | 0.651 | 0.197 | 42.03 | 5.8 |
| 21.5 | 0.37 | 0.37 | 0.36 | 0.00 | 0.00 | 0.00 | 0.23 | 0.23 | 0.27 | 0.01 | 0.00 | 0.00 | 0.636 | 0.191 | 41.59 | 6.2 |
| 22.0 | 0.41 | 0.40 | 0.37 | 0.00 | -0.01 | 0.00 | 0.22 | 0.21 | 0.26 | 0.01 | 0.01 | 0.00 | 0.652 | 0.177 | 39.48 | 5.6 |
| 22.5 | 0.41 | 0.42 | 0.37 | -0.01 | 0.00 | 0.00 | 0.20 | 0.20 | 0.21 | 0.00 | -0.01 | 0.00 | 0.652 | 0.154 | 35.02 | 5.3 |
| 23.0 | 0.44 | 0.44 | 0.43 | 0.00 | 0.00 | 0.00 | 0.16 | 0.17 | 0.17 | -0.01 | 0.00 | 0.00 | 0.673 | 0.123 | 28.70 | 4.3 |

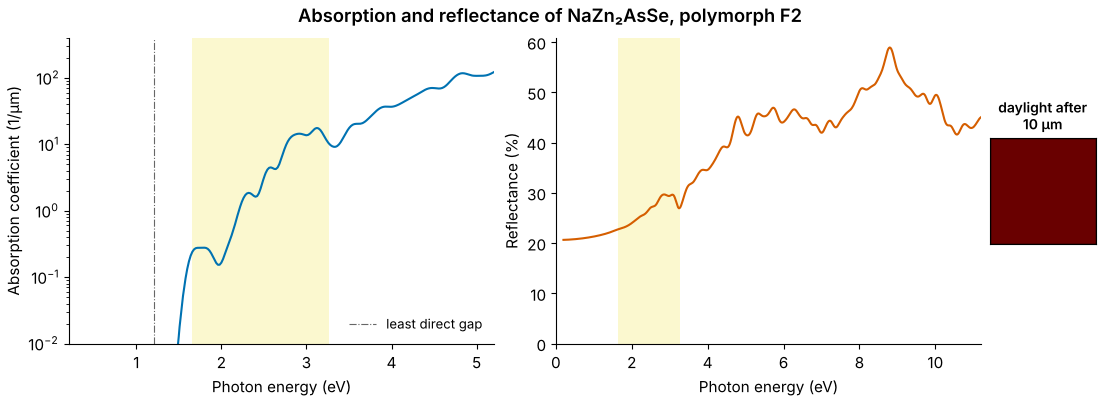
Ordering F2-17 (P1). The absorption coefficient of the mean permittivity (left), and the reflectance face on as a mean over polarisations, smoothed by 0.05 eV (middle), moved up by 0.41 eV to HSE06's gap. Yellow marks the visible range. The square is the colour of daylight after 10 µm of the crystal, with no loss to reflection.

Daylight that has passed 10 µm of the crystal has the CIELAB coordinates L* 18, a* 46, b* 32, which is dark red. With no shift it has L* 0, a* 0, b* 0, which is black. Daylight and the eye are the CIE's standards, D65 and the observer of 1931.

These are the most prominent peaks of the mean ε₂ between bands below 11 eV, after smoothing by 0.1 eV. The shares are those of the transitions within 0.25 eV of each, by the shells on which they start and end.

| Energy (eV) | ε₂ | Largest shares |
| --- | --- | --- |
| 3.02 | 3.06 | As p → Zn s 21%, Se p → Zn s 10% and As p → Se s 9% |
| 4.80 | 15.06 | As p → Zn s 12% and Se p → Zn s 10% |

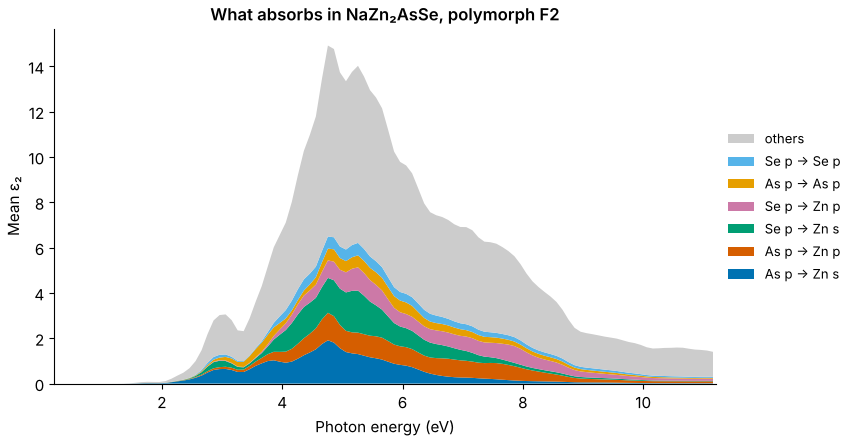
Ordering F2-17 (P1). The mean ε₂, moved up by 0.41 eV to HSE06's gap, smoothed by 0.1 eV and split by the shells on which its transitions start and end. The shares are those at the coarser mesh's points, by the states' weights in the atoms' spheres.

#### Energy loss and films

A fast electron loses energy in proportion to −Im(1/ε), which peaks at a plasmon, where ε₁ passes through zero. A peak at which ε₁ stays far from zero comes from transitions between bands, and the main plasmon can lie above the range shown. Local fields, which are left out, move such peaks, and transitions above 30 eV count here only by their static part.

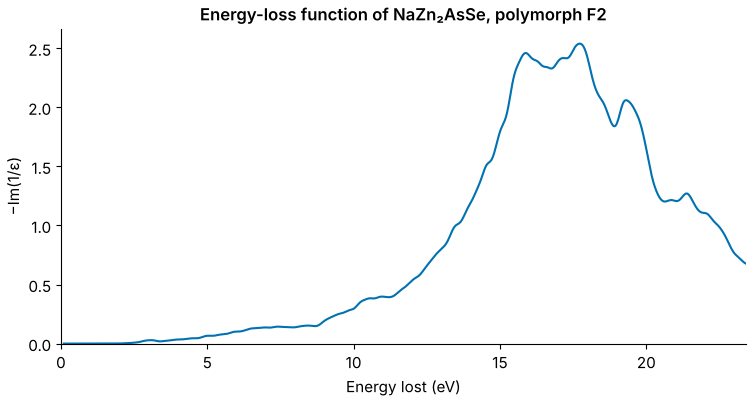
Ordering F2-17 (P1). The loss function of the mean permittivity, as fast electrons would see it at small angles, moved up by 0.41 eV to HSE06's gap, smoothed by 0.1 eV.

| Peak (eV) | −Im(1/ε) | ε₁ there | ε₂ there |
| --- | --- | --- | --- |
| 17.72 | 2.54 | 0.13 | 0.34 |

A free-standing film of thickness d passes the share |(1 − r²) e^(iδ) / (1 − r² e^(2iδ))|² of the light, with r = (√ε − 1)/(√ε + 1) and δ = 2π √ε d/λ. The table gives it in %, for the mean permittivity.

| Wavelength (nm) | 50 nm | 200 nm | 1000 nm |
| --- | --- | --- | --- |
| 193 | 0.1 | 0.0 | 0.0 |
| 248 | 0.2 | 0.0 | 0.0 |
| 355 | 27.3 | 1.6 | 0.0 |
| 405 | 27.1 | 2.4 | 0.0 |
| 486 | 33.6 | 19.2 | 0.7 |
| 589 | 36.0 | 87.8 | 50.6 |
| 656 | 38.9 | 54.6 | 49.8 |
| 1064 | 57.6 | 98.8 | 78.0 |
| 1550 | 73.2 | 52.6 | 42.5 |
| 2500 | 87.3 | 44.2 | 80.0 |

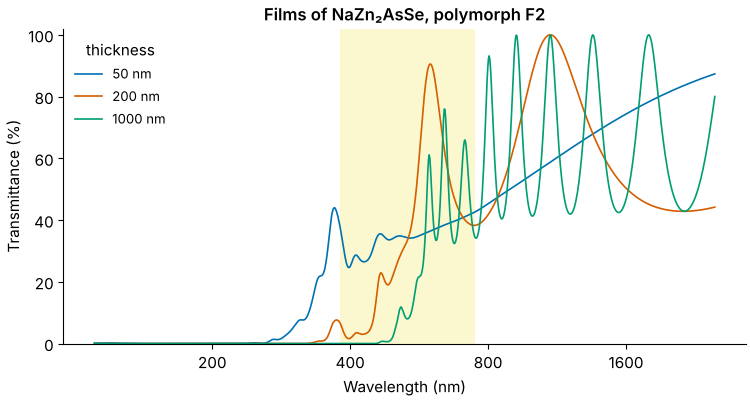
Ordering F2-17 (P1). The transmittance of free-standing films of fine grains, with their interference fringes, moved up by 0.41 eV to HSE06's gap. Yellow marks the visible range.

#### Refractive index

Under the gap the principal indices are the roots of the tensor's eigenvalues, and the birefringence is the greatest less the least. The lattice's part, which lowers the index in the infrared, is left out.

| Wavelength (nm) | Least | Middle | Greatest | Mean | Birefringence |
| --- | --- | --- | --- | --- | --- |
| 1550 | 2.564 | 2.680 | 2.845 | 2.696 | 0.281 |
| 2500 | 2.548 | 2.662 | 2.819 | 2.676 | 0.271 |
| 5000 | 2.540 | 2.654 | 2.807 | 2.667 | 0.266 |

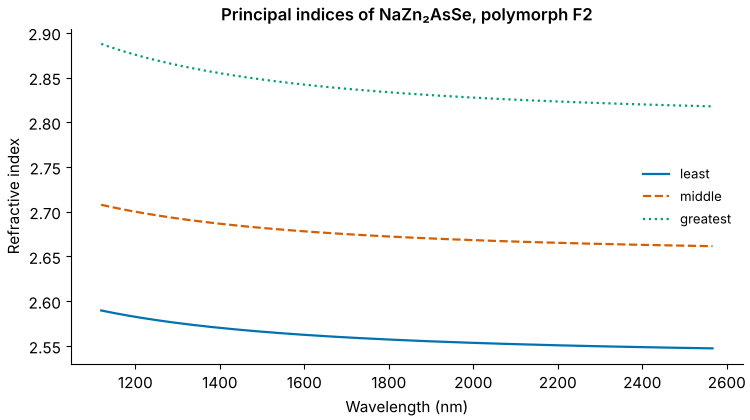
Ordering F2-17 (P1). The three principal refractive indices where the crystal doesn't absorb by direct transitions, moved up by 0.41 eV to HSE06's gap. The lattice's part is left out.

Up to 0.91 eV the mean permittivity fits Sellmeier's form n² = 3.4673 + 3.6416 λ²/(λ² − 0.10955), with λ in µm, and misses by 1.5e-05 as a root mean square. From it come the group index, n − λ dn/dλ, and the dispersion of the group velocity, λ³/(2πc²) d²n/dλ². The lattice's part, which turns the dispersion negative in the infrared, is left out.

| Wavelength (nm) | Index | Group index | Dispersion (fs²/mm) |
| --- | --- | --- | --- |
| 1550 | 2.699 | 2.766 | 587 |
| 2500 | 2.678 | 2.703 | 335 |

#### Excitons

The band structure's run gave the edges' curvatures along x, y and z, as inverse masses in units of the free electron's: 4.247, 4.236, 0.000 for holes and 6.436, 6.436, 2.908 for electrons. Their means are 2.828 and 5.260, so the reduced mass is μ = 1/(2.828 + 5.260) = 0.124. With the electronic permittivity ε = 7.11, the hydrogen model binds an exciton by 13.606 eV × μ/ε² = 33 meV, at a radius of 0.529 Å × ε/μ = 30.4 Å. The model leaves out the masses' anisotropy, and the lattice's own screening, which would lower the binding. kT at 300 K is 25.9 meV.

#### As a solar absorber

A film of thickness d with a mirror behind it absorbs the share 1 − exp(−2αd) of each energy in the standard spectrum AM1.5G (ASTM G173, 1000 W/m²), which gives its short-circuit current J. Its dark current is taken as the emission of a perfect absorber with its gap of 1.2078 eV, without spin–orbit coupling, at 300 K: J₀ = 2πq (kT)³ (x² + 2x + 2) exp(−x)/(h³c²) = 3.20e-15 mA/cm², with q the electron's charge and x the gap over kT. So a weak edge lowers the current, and isn't allowed to raise the open-circuit voltage, V = kT ln(J/J₀ + 1)/q. The efficiency is the greatest power on the diode's curve, J × V × the fill factor, over the sunlight's. All the sunlight above the gap would give 39.6 mA/cm² and 33.3%, which is Shockley and Queisser's limit. Defects, reflection and transport are left out.

| Thickness (nm) | J (mA/cm²) | Share of the light above the gap (%) | V (V) | Fill factor | Efficiency (%) |
| --- | --- | --- | --- | --- | --- |
| 50 | 4.79 | 12 | 0.903 | 0.873 | 3.8 |
| 100 | 7.05 | 18 | 0.913 | 0.874 | 5.6 |
| 200 | 9.57 | 24 | 0.921 | 0.875 | 7.7 |
| 500 | 13.48 | 34 | 0.930 | 0.875 | 11.0 |
| 1000 | 16.93 | 43 | 0.936 | 0.876 | 13.9 |
| 2000 | 20.84 | 53 | 0.941 | 0.877 | 17.2 |
| 5000 | 25.67 | 65 | 0.947 | 0.877 | 21.3 |

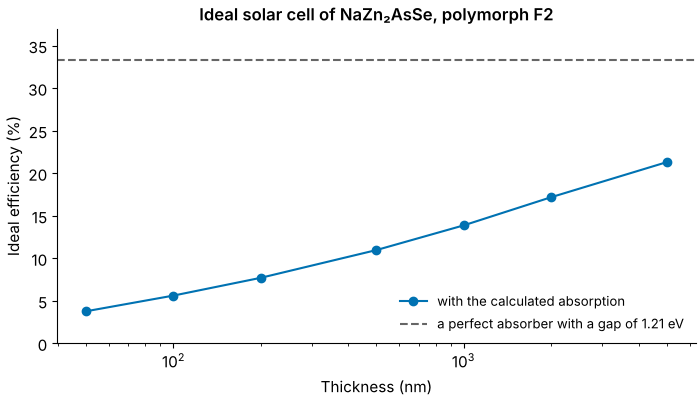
Ordering F2-17 (P1). An ideal solar cell's efficiency against the film's thickness, with two passes of the light and a perfect absorber's dark current.

#### Error bars

Each value was found again from the coarser mesh's spectrum, and with the gap raised by its own error bar. Its error bar is the root of the sum of the two changes' squares. That covers the sampling of the Brillouin zone alone, and not along a₃, where both meshes have the same count. The last column has each value with r²SCAN+rVV10's own gap, and so shows how much it hangs on the functional. Neither covers excitons, local fields or the lattice's motion.

|  | Finer mesh | Coarser mesh | Gap raised by its error bar | ± | With no shift |
| --- | --- | --- | --- | --- | --- |
| Mean electronic permittivity after the shift | 7.109 | 6.715 | 7.108 | 0.394 | 7.642 |
| Least principal permittivity | 6.441 | 5.400 | 6.441 | 1.041 | 6.882 |
| Greatest principal permittivity | 7.857 | 8.325 | 7.856 | 0.469 | 8.510 |
| Mean index at 1550 nm | 2.6962 | 2.6078 | 2.6961 | 0.0884 | – |
| Birefringence at 1550 nm without local fields | 0.2807 | 0.5829 | 0.2807 | 0.3022 | – |
| Energy at which absorption first reaches 1 per µm (eV) | 2.206 | 2.815 | 2.206 | 0.609 | 1.819 |
| Absorption 0.5 eV above the least direct gap (1/µm) | 0.27 | 0.00 | 0.27 | 0.27 | 0.21 |
| Absorption 1 eV above the least direct gap (1/µm) | 1.02 | 0.14 | 1.02 | 0.89 | 0.82 |
| Ideal solar efficiency of a 500 nm film (%) | 10.97 | 4.61 | 10.97 | 6.36 | 9.97 |
| Ideal solar efficiency of a 2 µm film (%) | 17.19 | 7.68 | 17.19 | 9.51 | 14.65 |
| Solar limit of a perfect absorber with the same gap (%) | 33.31 | 33.31 | 33.31 | 0.00 | 25.91 |
| Reflectance at 589 nm (%) | 24.59 | 22.47 | 24.59 | 2.12 | 27.75 |

The error bar of HSE06's gaps is the 0.0005 eV between its two meshes, and covers the mesh alone.

### Ordering F2-37 (Cm)

#### Set-up

The cell has 30 atoms, and these vectors in Å, which fix the axes x, y and z and all fractional coordinates: a₁ = (3.5467, -2.0479, 0.0003); a₂ = (3.5467, 2.0479, 0.0003); a₃ = (1.1822, 2.0479, 43.6580). The ground state is that of r²SCAN+rVV10 in VASP, at 600 eV on a 7×7×1 mesh, with 312 valence electrons.

```
       N       E                     dE             d eps       ncg     rms          rms(c)
DAV:   1    -0.313011111001E+03   -0.31301E+03   -0.80668E+00 14265   0.224E+01    0.317E+00
DAV:   2    -0.312749163570E+03    0.26195E+00   -0.16473E+00 13515   0.206E+01    0.105E+00
DAV:   3    -0.312756558570E+03   -0.73950E-02   -0.31231E-01 14370   0.894E+00    0.504E-01
DAV:   4    -0.312752053834E+03    0.45047E-02   -0.48110E-02 14490   0.506E+00    0.207E-01
DAV:   5    -0.312752352530E+03   -0.29870E-03   -0.14783E-02 16230   0.112E+00    0.114E-01
DAV:   6    -0.312751760337E+03    0.59219E-03   -0.21348E-03 14340   0.112E+00    0.568E-02
DAV:   7    -0.312751268670E+03    0.49167E-03   -0.80829E-04 14310   0.313E-01    0.303E-02
DAV:   8    -0.312751162248E+03    0.10642E-03   -0.33662E-04 11985   0.370E-01    0.108E-02
DAV:   9    -0.312751148700E+03    0.13548E-04   -0.90217E-05 10620   0.964E-02    0.949E-03
DAV:  10    -0.312751120592E+03    0.28108E-04   -0.37214E-05  9165   0.871E-02    0.403E-03
DAV:  11    -0.312751102633E+03    0.17959E-04   -0.56192E-06  6990   0.498E-02    0.228E-03
DAV:  12    -0.312751098890E+03    0.37428E-05   -0.21791E-06  6225   0.209E-02
   1 F= -.31275110E+03 E0= -.31275110E+03  d E =-.304371E-26
```

Its density was then held while many empty bands were found on other meshes. ε₂ is the sum of the squared dipoles of all the vertical transitions at each energy, broadened by Gaussians of 0.1 eV, since tetrahedra need too much memory in so large a cell. This treats electrons and holes as independent, so it has no excitons, no local fields and no transitions that need a phonon. These are the optical run's main settings.

```
ENCUT = 600
NBANDS = 341
ISMEAR = 0
SIGMA = 0.1
METAGGA = R2SCAN
LUSE_VDW = True
BPARAM = 11.95
CPARAM = 0.0093
ICHARG = 11
LOPTICS = True
OMEGAMAX = 120
NEDOS = 12001
CSHIFT = 1e-06
```

#### Convergence

Both meshes are moved off Γ by half a step, along each axis that has more than one point. A point that lies right on a light band's edge gives that edge too much weight, and here the edge is at Γ.

On the 4×4×1 mesh VASP's real part begins with the static tensor:

```
  frequency dependent      REAL DIELECTRIC FUNCTION (independent particle, no local field effects) density-density
     E(ev)        X           Y           Z
    0.000000    5.716501    9.016272    6.909999
```

On the 7×7×1 mesh VASP's real part begins with the static tensor:

```
  frequency dependent      REAL DIELECTRIC FUNCTION (independent particle, no local field effects) density-density
     E(ev)        X           Y           Z
    0.000000    7.540634    8.521981    6.939433
```

| Mesh | Distinct points | Bands | Complete to (eV) | Least direct gap (eV) | ε₁(0) along x | Along y | Along z | Mean |
| --- | --- | --- | --- | --- | --- | --- | --- | --- |
| 4×4×1 | 8 | 360 | 23.63 | 1.859 | 5.716 | 9.014 | 6.908 | 7.213 |
| 7×7×1 | 25 | 360 | 23.12 | 1.214 | 7.539 | 8.519 | 6.937 | 7.665 |

A run is complete up to its top band's lowest level, measured from the valence top. VASP rounds the number of bands up to suit its processors, so two meshes can have unlike numbers. The finer mesh is the one used from here on. As a check, the static limit was also summed directly from the dipoles at the mesh's points, as ε = 1 + (8π e²/V) Σ w r²/ΔE, where r² is the squared dipole as a mean over x, y and z, with e² = 14.400 eV Å, V = 634.18 Å³ and w each point's weight with its spins. That gives 7.665, against 7.667 from VASP. Up to 21 eV, where both runs are complete, this sum is 7.168 on the coarser mesh and 7.622 on the finer. The table shows how this sum and the oscillator strengths build up with the transitions' energy.

| Up to (eV) | ε₁(0) so far | Electrons' worth of strength |
| --- | --- | --- |
| 2 | 1.059 | 0.08 |
| 3 | 1.588 | 1.70 |
| 4 | 2.751 | 8.67 |
| 5 | 4.639 | 26.30 |
| 6 | 5.840 | 42.73 |
| 7 | 6.528 | 55.97 |
| 8 | 6.994 | 67.86 |
| 9 | 7.197 | 74.49 |
| 10 | 7.317 | 79.44 |
| 12 | 7.461 | 87.25 |
| 14 | 7.527 | 92.35 |
| 16 | 7.566 | 96.35 |
| 18 | 7.594 | 100.04 |
| 20 | 7.614 | 103.21 |
| 22 | 7.628 | 106.17 |
| 24 | 7.638 | 108.43 |
| 26 | 7.645 | 110.44 |
| 28 | 7.650 | 112.15 |
| 30 | 7.654 | 113.86 |
| all | 7.665 | 122.24 |

A complete set of bands would give about the cell's 312 electrons, so 190 are missing, all in transitions above 23.12 eV. One electron's strength at the energy ΔE adds (4π e² ħ²/mV)/ΔE² = 2.17 eV²/ΔE² to the static permittivity. So the permittivity here is too low, by at most 190 × 2.17/23.12² = 0.77, and by less as far as those transitions lie higher.

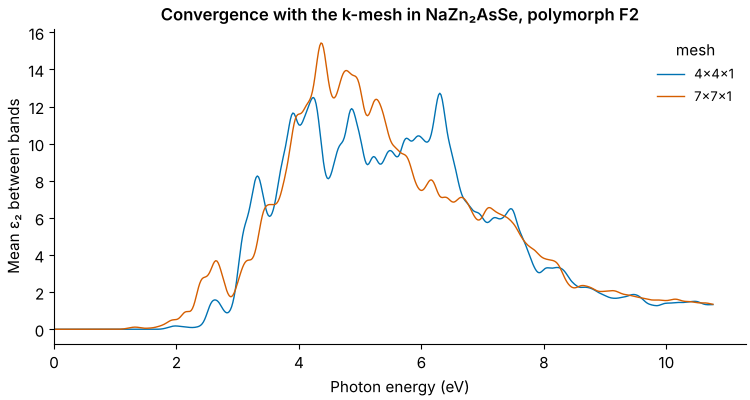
Ordering F2-37 (Cm). The mean ε₂ of transitions between bands on each k-mesh, as calculated, with no shift and no further smoothing.

#### The gap

The band edges were sought on the finer mesh and in a further run at the held density, at Γ and at the band edges' own points. These are VASP's levels in eV round the gap, where the edges and the least direct gap lie.

```
 k-point     2 :       0.0000    0.0000    0.0000
  band No.  band energies     occupation
    155       3.0361      2.00000
    156       3.0370      2.00000
    157       3.8096      0.00000
    158       4.0202      0.00000
```

So r²SCAN+rVV10 has the valence top at Γ and the conduction bottom at Γ, and its gap is 3.8096 − 3.0370 = 0.773 eV. The least direct gap is 0.773 eV, at Γ.

A semilocal functional tends to make gaps too narrow, so the levels were calculated again in the hybrid HSE06. A gap needs fewer k-points than a spectrum does. It was run at 500 eV on a 4×4×1 mesh, with the band edges' own points added at no weight where the mesh lacks them. r²SCAN was run first with the same settings and no rVV10, to give the starting orbitals and a gap to compare with.

```
 k-point     1 :       0.0000    0.0000    0.0000
  band No.  band energies     occupation
    155       3.0693      2.00000
    156       3.0700      2.00000
    157       3.8677      0.00000
    158       4.0701      0.00000
```

Its gap is 3.8677 − 3.0700 = 0.798 eV, and its least direct gap among these few points 0.798 eV. The hybrid then took these settings and cycles.

```
ENCUT = 500
NBANDS = 180
GGA = PE
LHFCALC = True
HFSCREEN = 0.20787
PRECFOCK = Fast
```

```
       N       E                     dE             d eps       ncg     rms          rms(c)
DAV:   1    -0.103221233625E+03   -0.10322E+03   -0.94902E+00  5460   0.326E+01    0.466E+00
DAV:   2    -0.103344993897E+03   -0.12376E+00   -0.14440E+00  5628   0.604E+00    0.380E+00
DAV:   3    -0.103322625624E+03    0.22368E-01   -0.65435E-02  5064   0.278E+00    0.281E+00
DAV:   4    -0.103313576608E+03    0.90490E-02   -0.18681E-02  4668   0.129E+00    0.199E+00
DAV:   5    -0.103309462728E+03    0.41139E-02   -0.35569E-03  3360   0.446E-01    0.143E+00
DAV:   6    -0.103307162698E+03    0.23000E-02   -0.13120E-03  2580   0.221E-01    0.105E+00
DAV:   7    -0.103305871237E+03    0.12915E-02   -0.83972E-04  2244   0.206E-01    0.744E-01
DAV:   8    -0.103305155757E+03    0.71548E-03   -0.50048E-04  2160   0.217E-01    0.547E-01
DAV:   9    -0.103304778477E+03    0.37728E-03   -0.54207E-04  2088   0.150E-01    0.397E-01
DAV:  10    -0.103304579269E+03    0.19921E-03   -0.40759E-04  2052   0.196E-01
   1 F= -.10330458E+03 E0= -.10330458E+03  d E =-.112107E-30
```

These are its levels at every point that was run.

```
 k-point     1 :       0.0000    0.0000    0.0000
  band No.  band energies     occupation
    155       2.8093      2.00000
    156       2.8101      2.00000
    157       3.9954      0.00000
    158       4.2600      0.00000
 k-point     2 :       0.2500    0.0000    0.0000
  band No.  band energies     occupation
    155       1.8797      2.00000
    156       1.9499      2.00000
    157       5.3924      0.00000
    158       5.4629      0.00000
 k-point     3 :       0.5000    0.0000    0.0000
  band No.  band energies     occupation
    155       1.2389      2.00000
    156       1.3209      2.00000
    157       4.8435      0.00000
    158       4.9914      0.00000
 k-point     4 :       0.0000    0.2500    0.0000
  band No.  band energies     occupation
    155       1.8796      2.00000
    156       1.9499      2.00000
    157       5.3904      0.00000
    158       5.4686      0.00000
 k-point     5 :       0.2500    0.2500    0.0000
  band No.  band energies     occupation
    155       1.8785      2.00000
    156       1.9487      2.00000
    157       5.3926      0.00000
    158       5.4618      0.00000
 k-point     6 :       0.5000    0.2500    0.0000
  band No.  band energies     occupation
    155       1.2304      2.00000
    156       1.3390      2.00000
    157       5.5915      0.00000
    158       5.6295      0.00000
 k-point     7 :      -0.2500    0.2500    0.0000
  band No.  band energies     occupation
    155       1.2299      2.00000
    156       1.3356      2.00000
    157       5.5913      0.00000
    158       5.6250      0.00000
 k-point     8 :       0.0000    0.5000    0.0000
  band No.  band energies     occupation
    155       1.2381      2.00000
    156       1.3210      2.00000
    157       4.8537      0.00000
    158       4.9566      0.00000
 k-point     9 :       0.2500    0.5000    0.0000
  band No.  band energies     occupation
    155       1.2323      2.00000
    156       1.3386      2.00000
    157       5.5923      0.00000
    158       5.6254      0.00000
 k-point    10 :       0.5000    0.5000    0.0000
  band No.  band energies     occupation
    155       1.2375      2.00000
    156       1.3195      2.00000
    157       4.8401      0.00000
    158       4.9951      0.00000
```

The valence top lies at Γ and the conduction bottom at Γ, so the gap is 3.9954 − 2.8101 = 1.185 eV. Among these points the least direct gap is 1.185 eV, at Γ. At the same settings the hybrid thus changes the gap by +0.388 eV. Those settings, with no rVV10, a lower cutoff and fewer points, take the gap from r²SCAN+rVV10's 0.773 to 0.798 eV, which no error bar here covers. Against the gap of the spectrum's own bands, HSE06's lies 1.1853 − 0.7726 = 0.4127 eV higher. Moving all their empty levels up by that puts their least direct gap at 0.773 + 0.413 = 1.19 eV.

For an error bar both were run again on a 3×3×1 mesh. First r²SCAN, then HSE06:

```
 k-point     1 :       0.0000    0.0000    0.0000
  band No.  band energies     occupation
    155       3.0974      2.00000
    156       3.0980      2.00000
    157       3.8870      0.00000
    158       4.0894      0.00000
```

```
 k-point     1 :       0.0000    0.0000    0.0000
  band No.  band energies     occupation
    155       2.8042      2.00000
    156       2.8050      2.00000
    157       4.0350      0.00000
    158       4.3015      0.00000
```

Here the gaps are 3.8870 − 3.0980 = 0.789 eV and 4.0350 − 2.8050 = 1.230 eV, so the hybrid's change is +0.441 eV. HSE06's gaps on the two meshes differ by |1.1853 − 1.2300| = 0.0447 eV.

Heavy atoms' orbitals make up part of the band edges, so r²SCAN was also run with spinors and spin–orbit coupling, self-consistently on a 4×4×1 mesh with the band edges' own points added. Without the coupling it gave edges that are already printed above. These are the edges with it, where each level holds one electron.

```
 k-point     1 :       0.0000    0.0000    0.0000
  band No.  band energies     occupation
    309       3.0955      1.00000
    310       3.0955      1.00000
    311       3.1583      1.00000
    312       3.1583      1.00000
    313       3.8682      0.00000
    314       3.8682      0.00000
    315       4.0710      0.00000
    316       4.0710      0.00000
```

The gap goes from 3.8677 − 3.0700 = 0.798 eV to 3.8682 − 3.1583 = 0.710 eV, a change of -0.088 eV. Added to HSE06's gap, that gives 1.10 eV. The spectrum below leaves the coupling out.

#### Which transitions are allowed

A transition's oscillator strength along an axis is f = ΔE |r|² / (ħ²/2m), with r the dipole between its two states, read from VASP's file WAVEDER. It is added up over degenerate levels, for one spin. ħ²/2m is 3.810 eV Å². Here and below, physical constants are CODATA's. V1 is the highest filled band and C1 the lowest empty one. Here a transition counts as allowed if f reaches 0.05 along some axis, as forbidden if it stays under 0.001, and as weak in between. These are the lowest at the points of the further run, among those from at most the 11 highest filled bands to at most the 7 lowest empty ones, with r²SCAN+rVV10's own energies.

At (0.071, 0.071, 0):

| ΔE (eV) | From | To | r² along x, y, z (Å²) | f along x | f along y | f along z | Kind |
| --- | --- | --- | --- | --- | --- | --- | --- |
| 1.214 | V1 (As p 67%, Zn p 15% and Zn d 13%) | C1 (Zn s 46%, Se s 25% and Se p 11%) | 0.0000, 0.1850, 0.0000 | 0.0000 | 0.0589 | 0.0000 | allowed |
| 1.269 | V2 (As p 67%, Zn p 15% and Zn d 13%) | C1 (Zn s 46%, Se s 25% and Se p 11%) | 0.0000, 0.2207, 0.0000 | 0.0000 | 0.0735 | 0.0000 | allowed |
| 1.334 | V3 (As p 66%, Zn p 16% and Zn d 13%) | C1 (Zn s 46%, Se s 25% and Se p 11%) | 0.0000, 0.5269, 0.0000 | 0.0000 | 0.1844 | 0.0000 | allowed |
| 1.389 | V4 (As p 66%, Zn p 15% and Zn d 13%) | C1 (Zn s 46%, Se s 25% and Se p 11%) | 0.0000, 0.1342, 0.0000 | 0.0000 | 0.0489 | 0.0000 | weak |
| 1.401 | V1 (As p 67%, Zn p 15% and Zn d 13%) | C2 (Zn s 49%, Se s 21% and Se p 13%) | 0.0000, 0.0093, 0.0000 | 0.0000 | 0.0034 | 0.0000 | weak |
| 1.434 | V5 (As p 67%, Zn p 15% and Zn d 13%) | C1 (Zn s 46%, Se s 25% and Se p 11%) | 0.0000, 0.0065, 0.0000 | 0.0000 | 0.0024 | 0.0000 | weak |
| 1.456 | V2 (As p 67%, Zn p 15% and Zn d 13%) | C2 (Zn s 49%, Se s 21% and Se p 13%) | 0.0000, 0.0246, 0.0000 | 0.0000 | 0.0094 | 0.0000 | weak |
| 1.458 | V1 (As p 67%, Zn p 15% and Zn d 13%) | C3 (Zn s 48%, Se s 22% and Se p 11%) | 0.0000, 0.0418, 0.0000 | 0.0000 | 0.0160 | 0.0000 | weak |
| 1.504 | V6 (As p 66%, Zn p 15% and Zn d 13%) | C1 (Zn s 46%, Se s 25% and Se p 11%) | 0.0000, 0.0071, 0.0000 | 0.0000 | 0.0028 | 0.0000 | weak |
| 1.513 | V2 (As p 67%, Zn p 15% and Zn d 13%) | C3 (Zn s 48%, Se s 22% and Se p 11%) | 0.0000, 0.0287, 0.0000 | 0.0000 | 0.0114 | 0.0000 | weak |
| 1.521 | V3 (As p 66%, Zn p 16% and Zn d 13%) | C2 (Zn s 49%, Se s 21% and Se p 13%) | 0.0000, 0.1232, 0.0000 | 0.0000 | 0.0492 | 0.0000 | weak |
| 1.576 | V4 (As p 66%, Zn p 15% and Zn d 13%) | C2 (Zn s 49%, Se s 21% and Se p 13%) | 0.0000, 0.0382, 0.0000 | 0.0000 | 0.0158 | 0.0000 | weak |

At Γ:

| ΔE (eV) | From | To | r² along x, y, z (Å²) | f along x | f along y | f along z | Kind |
| --- | --- | --- | --- | --- | --- | --- | --- |
| 0.773 | V1+2 (As p 67%, Zn p 14% and Zn d 14%) | C1 (Zn s 50% and Se s 30%) | 0.7701, 0.7616, 0.0000 | 0.1563 | 0.1545 | 0.0000 | allowed |
| 0.827 | V3+4 (As p 68%, Zn p 14% and Zn d 14%) | C1 (Zn s 50% and Se s 30%) | 0.7682, 0.7632, 0.0000 | 0.1667 | 0.1656 | 0.0000 | allowed |
| 0.893 | V5+6 (As p 67%, Zn p 15% and Zn d 14%) | C1 (Zn s 50% and Se s 30%) | 2.3273, 2.3406, 0.0000 | 0.5454 | 0.5485 | 0.0000 | allowed |
| 0.947 | V7+8 (As p 67%, Zn p 14% and Zn d 14%) | C1 (Zn s 50% and Se s 30%) | 0.2542, 0.2557, 0.0000 | 0.0632 | 0.0636 | 0.0000 | allowed |
| 0.984 | V1+2 (As p 67%, Zn p 14% and Zn d 14%) | C2 (Zn s 57% and Se s 21%) | 0.0039, 0.0044, 0.0000 | 0.0010 | 0.0011 | 0.0000 | weak |
| 0.991 | V9+10 (As p 68%, Zn p 15% and Zn d 14%) | C1 (Zn s 50% and Se s 30%) | 0.0000, 0.0000, 0.0000 | 0.0000 | 0.0000 | 0.0000 | forbidden |
| 1.026 | V1+2 (As p 67%, Zn p 14% and Zn d 14%) | C3 (Zn s 55% and Se s 23%) | 0.0100, 0.0108, 0.0000 | 0.0027 | 0.0029 | 0.0000 | weak |
| 1.038 | V3+4 (As p 68%, Zn p 14% and Zn d 14%) | C2 (Zn s 57% and Se s 21%) | 0.0103, 0.0096, 0.0000 | 0.0028 | 0.0026 | 0.0000 | weak |
| 1.080 | V3+4 (As p 68%, Zn p 14% and Zn d 14%) | C3 (Zn s 55% and Se s 23%) | 0.0096, 0.0093, 0.0000 | 0.0027 | 0.0026 | 0.0000 | weak |
| 1.103 | V5+6 (As p 67%, Zn p 15% and Zn d 14%) | C2 (Zn s 57% and Se s 21%) | 0.1071, 0.1101, 0.0000 | 0.0310 | 0.0319 | 0.0000 | weak |
| 1.146 | V5+6 (As p 67%, Zn p 15% and Zn d 14%) | C3 (Zn s 55% and Se s 23%) | 0.1746, 0.1775, 0.0000 | 0.0525 | 0.0534 | 0.0000 | allowed |
| 1.158 | V7+8 (As p 67%, Zn p 14% and Zn d 14%) | C2 (Zn s 57% and Se s 21%) | 0.2775, 0.2760, 0.0000 | 0.0843 | 0.0839 | 0.0000 | allowed |

The lowest transition, at Γ, goes from As p 67%, Zn p 14% and Zn d 14% to Zn s 50% and Se s 30%. It is allowed, with f = 0.156 along x.

#### The spectrum

These are rows of VASP's imaginary part, every 0.1 eV and then every 0.5, on the 7×7×1 mesh, from just under the gap, before any shift.

```
  frequency dependent IMAGINARY DIELECTRIC FUNCTION (independent particle, no local field effects) density-density
     E(ev)      X         Y         Z
    0.500000    0.000000    0.000000    0.000000
    0.600000    0.000000    0.000000    0.000000
    0.700000    0.000000    0.000000    0.000000
    0.800000    0.000000    0.000000    0.000000
    0.900000    0.000000    0.000004    0.000000
    1.000000    0.000000    0.000863    0.000000
    1.100000    0.000000    0.027069    0.000000
    1.200000    0.000000    0.169234    0.000000
    1.300000    0.000000    0.342999    0.000000
    1.400000    0.000007    0.258792    0.000029
    1.500000    0.000371    0.166887    0.001155
    1.600000    0.003819    0.223419    0.009089
    1.700000    0.018948    0.380149    0.036461
    1.800000    0.075181    0.633375    0.128465
    1.900000    0.134081    1.042285    0.232879
    2.000000    0.165014    1.090348    0.352218
    2.100000    0.142289    0.904384    1.527118
    2.200000    0.114346    1.121972    1.512776
    2.300000    0.102628    4.041648    0.347397
    2.400000    0.186565    7.237986    0.305113
    2.500000    0.360783    7.556150    0.680510
    2.600000    0.530466    8.866871    1.275861
    2.700000    1.222589    7.828009    1.349181
    2.800000    1.931820    3.784484    1.048304
    2.900000    2.044012    2.310407    0.883234
    3.000000    3.731711    2.998745    0.671339
    3.100000    5.520804    3.538828    1.326881
    3.200000    5.186516    3.469883    2.808888
    3.300000    5.993380    4.237095    3.228530
    3.400000    8.139094    5.062259    4.951877
    3.500000    8.446151    4.943005    6.526993
    3.600000    6.920808    5.608020    7.576033
    3.700000    5.969340    8.095934    7.645492
    3.800000    6.194129   11.471808    8.752959
    3.900000    7.984854   14.498472    9.783122
    4.000000    9.244888   14.425970   10.821783
    4.100000   10.459530   13.652952   11.997849
    4.200000   11.596484   13.884536   12.286945
    4.300000   15.310222   15.968037   12.178636
    4.400000   17.787938   15.733878   11.811155
    4.500000   14.724224   14.089548   10.288074
    4.600000   14.062471   15.263888    8.431876
    4.700000   16.404280   16.511080    7.797456
    4.800000   16.452464   17.123187    8.083219
    4.900000   16.056791   14.976019   10.236115
    5.000000   16.183605   11.550163   11.154488
    5.100000   14.298143   10.046375   10.242214
    5.200000   15.350296   10.361864   10.493783
    5.300000   16.341244   10.526036   10.120101
    5.400000   13.917182    9.711511   10.280399
    5.500000   11.331245    9.537788    9.476604
    5.600000   10.992568    9.258004    9.019415
    5.700000   11.073279    8.307931    8.949946
    5.800000   10.691378    7.308834    9.078759
    5.900000    7.935733    6.953871    8.907109
    6.000000    6.457539    7.454485    8.566851
    6.100000    5.694585    8.882317    9.105913
    6.200000    5.175151    9.087696    9.409890
    6.300000    4.955816    7.412418    9.129110
    6.400000    5.471736    6.999921    8.857736
    6.500000    5.021498    7.367508    8.166808
    6.600000    4.990762    7.923700    8.194589
    6.700000    5.196545    7.603166    8.327789
    6.800000    5.201165    6.547603    7.708184
    6.900000    5.015615    5.806472    6.952392
    7.000000    6.071671    5.731728    6.555764
    7.100000    6.764083    5.980810    6.875388
    7.200000    5.378330    5.942765    7.821474
    7.300000    4.753999    5.821612    7.941713
    7.400000    5.147885    5.486109    7.325577
    7.500000    5.488704    5.130940    6.515064
    7.600000    4.838109    4.732738    5.987913
    7.700000    4.300304    4.474561    5.222217
    7.800000    4.307476    4.471265    4.329654
    7.900000    4.280677    4.293953    3.710703
    8.000000    4.050473    4.114426    3.324474
    8.100000    4.084181    3.728491    3.373050
    8.200000    4.353870    3.357745    3.134853
    8.300000    3.770877    2.796856    2.607979
    8.400000    2.644974    2.312230    2.322966
    8.500000    2.300745    2.092590    2.322702
    8.600000    2.423734    2.091007    2.526062
    8.700000    2.383388    2.065594    2.497019
    8.800000    2.355572    2.013824    2.193197
    8.900000    2.187957    1.905183    2.035500
    9.000000    2.220401    1.838062    2.100382
    9.100000    2.297658    1.814650    2.110987
    9.200000    2.209355    1.820096    2.037048
    9.300000    1.988672    1.809713    1.884359
    9.400000    1.875795    1.801339    1.805394
    9.500000    1.749996    1.821627    1.702531
    9.600000    1.566388    1.772979    1.729220
    9.700000    1.468982    1.671045    1.691000
    9.800000    1.513906    1.623262    1.576409
    9.900000    1.509594    1.646442    1.554322
   10.000000    1.478832    1.624682    1.551484
   10.100000    1.509751    1.693639    1.615474
   10.200000    1.497182    1.526842    1.748041
   10.300000    1.412557    1.342335    1.759780
   10.400000    1.340348    1.376666    1.739036
   10.500000    1.264060    1.326417    1.706326
   10.600000    1.316397    1.301143    1.651651
   10.700000    1.335629    1.213450    1.625648
   11.000000    1.104413    1.145018    1.512965
   11.500000    0.810800    1.000836    1.111668
   12.000000    0.754005    0.803577    0.895767
   12.500000    0.723739    0.659879    0.877612
   13.000000    0.649291    0.676126    0.729835
   13.500000    0.604970    0.533558    0.668935
   14.000000    0.543824    0.465272    0.653104
   14.500000    0.483202    0.481233    0.525604
   15.000000    0.431392    0.416019    0.468391
   15.500000    0.386999    0.391684    0.453262
   16.000000    0.400972    0.443204    0.442222
   16.500000    0.361480    0.403977    0.459577
   17.000000    0.350991    0.360395    0.398395
   17.500000    0.315758    0.295328    0.343414
   18.000000    0.321136    0.302091    0.333372
   18.500000    0.355106    0.343793    0.319786
   19.000000    0.274128    0.300614    0.323657
   19.500000    0.206446    0.240140    0.269885
   20.000000    0.198589    0.224641    0.250035
   20.500000    0.239825    0.242384    0.286243
   21.000000    0.257216    0.241096    0.282342
   21.500000    0.225209    0.204126    0.251251
   22.000000    0.209176    0.203856    0.219570
   22.500000    0.169581    0.176259    0.172929
   23.000000    0.161893    0.157320    0.164739
```

Every transition under 30 eV was moved up by the 0.413 eV that brings the gap to HSE06's, with its dipole kept, and ε₁ was found again. That takes the mean static permittivity from 7.66 to 7.13, with principal values from 6.49 to 7.86.

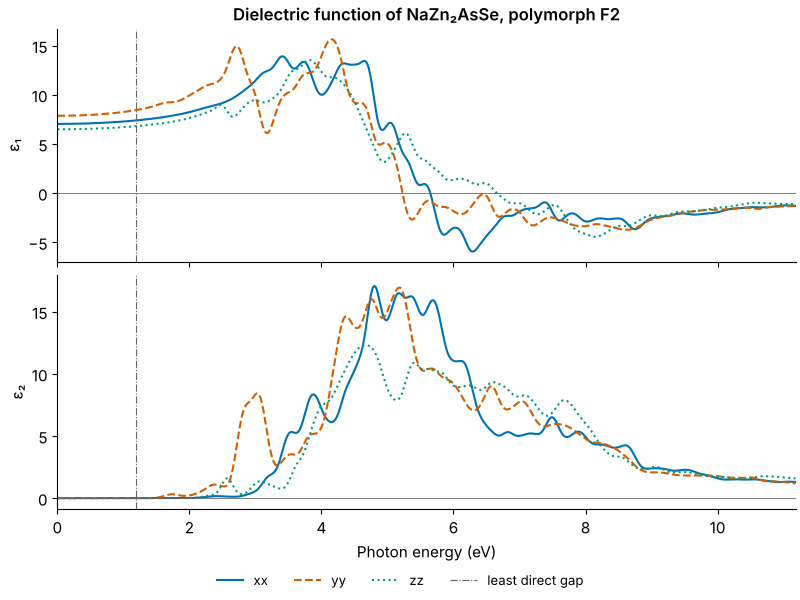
Ordering F2-37 (Cm). The real (top) and imaginary (bottom) diagonal parts of the dielectric tensor from independent transitions in r²SCAN+rVV10, moved up by 0.41 eV to HSE06's gap, smoothed by 0.05 eV.

The table gives the tensor that results, in the axes above, each value as a mean over 0.02 eV. The complex index is n + ik = √ε, the absorption coefficient is α = 4πk/λ, and the reflectance face on is |(√ε − 1)/(√ε + 1)|². In the table n, k and α are those of the mean of the tensor's diagonal, and R is the mean over its three principal polarisations.

| Energy (eV) | ε₁ xx | ε₁ yy | ε₁ zz | ε₁ xz | ε₂ xx | ε₂ yy | ε₂ zz | ε₂ xz | n | k | α (1/µm) | R (%) |
| --- | --- | --- | --- | --- | --- | --- | --- | --- | --- | --- | --- | --- |
| 0.0 | 7.03 | 7.86 | 6.49 | 0.00 | 0.00 | 0.00 | 0.00 | 0.00 | 2.669 | 0.000 | 0.00 | 20.7 |
| 0.2 | 7.04 | 7.87 | 6.50 | 0.00 | 0.00 | 0.00 | 0.00 | 0.00 | 2.671 | 0.000 | 0.00 | 20.7 |
| 0.3 | 7.05 | 7.89 | 6.51 | 0.00 | 0.00 | 0.00 | 0.00 | 0.00 | 2.674 | 0.000 | 0.00 | 20.7 |
| 0.4 | 7.07 | 7.92 | 6.52 | 0.00 | 0.00 | 0.00 | 0.00 | 0.00 | 2.677 | 0.000 | 0.00 | 20.8 |
| 0.5 | 7.09 | 7.95 | 6.54 | 0.00 | 0.00 | 0.00 | 0.00 | 0.00 | 2.682 | 0.000 | 0.00 | 20.8 |
| 0.6 | 7.12 | 7.99 | 6.56 | 0.00 | 0.00 | 0.00 | 0.00 | 0.00 | 2.687 | 0.000 | 0.00 | 20.9 |
| 0.7 | 7.15 | 8.04 | 6.59 | 0.00 | 0.00 | 0.00 | 0.00 | 0.00 | 2.694 | 0.000 | 0.00 | 21.0 |
| 0.8 | 7.18 | 8.10 | 6.62 | 0.00 | 0.00 | 0.00 | 0.00 | 0.00 | 2.702 | 0.000 | 0.00 | 21.1 |
| 0.9 | 7.23 | 8.16 | 6.66 | 0.00 | 0.00 | 0.00 | 0.00 | 0.00 | 2.711 | 0.000 | 0.00 | 21.2 |
| 1.0 | 7.27 | 8.24 | 6.70 | 0.00 | 0.00 | 0.00 | 0.00 | 0.00 | 2.722 | 0.000 | 0.00 | 21.3 |
| 1.1 | 7.33 | 8.33 | 6.75 | 0.00 | 0.00 | 0.00 | 0.00 | 0.00 | 2.733 | 0.000 | 0.00 | 21.5 |
| 1.2 | 7.39 | 8.44 | 6.81 | 0.00 | 0.00 | 0.00 | 0.00 | 0.00 | 2.747 | 0.000 | 0.00 | 21.7 |
| 1.3 | 7.46 | 8.57 | 6.87 | 0.00 | 0.00 | 0.00 | 0.00 | 0.00 | 2.763 | 0.000 | 0.00 | 21.9 |
| 1.4 | 7.53 | 8.72 | 6.94 | 0.00 | 0.00 | 0.00 | 0.00 | 0.00 | 2.781 | 0.000 | 0.00 | 22.1 |
| 1.5 | 7.62 | 8.93 | 7.02 | 0.00 | 0.00 | 0.02 | 0.00 | 0.00 | 2.803 | 0.001 | 0.02 | 22.4 |
| 1.6 | 7.71 | 9.16 | 7.11 | 0.00 | 0.00 | 0.15 | 0.00 | 0.00 | 2.827 | 0.009 | 0.14 | 22.7 |
| 1.7 | 7.82 | 9.24 | 7.21 | 0.00 | 0.00 | 0.32 | 0.00 | 0.00 | 2.844 | 0.019 | 0.33 | 22.9 |
| 1.8 | 7.94 | 9.25 | 7.32 | 0.00 | 0.00 | 0.29 | 0.00 | 0.00 | 2.859 | 0.017 | 0.30 | 23.1 |
| 1.9 | 8.07 | 9.54 | 7.46 | 0.00 | 0.00 | 0.17 | 0.00 | 0.00 | 2.891 | 0.010 | 0.19 | 23.5 |
| 2.0 | 8.23 | 9.92 | 7.62 | 0.00 | 0.00 | 0.20 | 0.01 | 0.00 | 2.931 | 0.012 | 0.25 | 24.0 |
| 2.1 | 8.41 | 10.32 | 7.82 | -0.01 | 0.02 | 0.36 | 0.03 | 0.00 | 2.975 | 0.023 | 0.48 | 24.6 |
| 2.2 | 8.60 | 10.73 | 8.06 | -0.01 | 0.06 | 0.58 | 0.11 | -0.01 | 3.022 | 0.042 | 0.93 | 25.2 |
| 2.3 | 8.78 | 11.06 | 8.26 | 0.01 | 0.12 | 0.99 | 0.22 | -0.02 | 3.062 | 0.072 | 1.68 | 25.7 |
| 2.4 | 8.95 | 11.16 | 8.66 | 0.02 | 0.17 | 1.12 | 0.27 | -0.01 | 3.098 | 0.084 | 2.04 | 26.1 |
| 2.5 | 9.14 | 11.68 | 9.17 | 0.03 | 0.14 | 0.95 | 1.18 | 0.01 | 3.164 | 0.120 | 3.04 | 27.0 |
| 2.6 | 9.43 | 13.34 | 7.87 | 0.00 | 0.12 | 0.96 | 1.78 | 0.03 | 3.199 | 0.149 | 3.92 | 27.2 |
| 2.7 | 9.80 | 15.35 | 7.74 | -0.01 | 0.10 | 3.46 | 0.50 | 0.02 | 3.318 | 0.204 | 5.59 | 28.3 |
| 2.8 | 10.28 | 14.00 | 8.59 | -0.01 | 0.17 | 7.14 | 0.28 | 0.01 | 3.332 | 0.380 | 10.77 | 29.5 |
| 2.9 | 10.79 | 11.50 | 9.29 | -0.01 | 0.34 | 7.62 | 0.57 | 0.01 | 3.273 | 0.434 | 12.77 | 29.7 |
| 3.0 | 11.40 | 10.28 | 9.49 | -0.01 | 0.51 | 8.50 | 1.24 | 0.00 | 3.266 | 0.523 | 15.92 | 30.3 |
| 3.1 | 12.24 | 6.71 | 9.17 | 0.02 | 1.09 | 8.06 | 1.42 | 0.01 | 3.113 | 0.566 | 17.79 | 29.7 |
| 3.2 | 12.38 | 5.80 | 9.31 | 0.00 | 1.89 | 4.33 | 1.08 | 0.07 | 3.054 | 0.398 | 12.92 | 26.9 |
| 3.3 | 13.07 | 8.03 | 9.76 | -0.10 | 2.00 | 2.37 | 0.91 | 0.04 | 3.219 | 0.273 | 9.14 | 27.8 |
| 3.4 | 14.17 | 9.81 | 10.58 | -0.08 | 3.56 | 2.93 | 0.67 | -0.03 | 3.412 | 0.350 | 12.05 | 30.2 |
| 3.5 | 13.26 | 10.24 | 12.02 | -0.06 | 5.46 | 3.58 | 1.14 | -0.06 | 3.475 | 0.488 | 17.33 | 31.5 |
| 3.6 | 12.39 | 10.63 | 12.61 | -0.01 | 5.13 | 3.40 | 2.66 | -0.04 | 3.487 | 0.535 | 19.52 | 31.7 |
| 3.7 | 13.49 | 12.00 | 12.83 | -0.04 | 5.65 | 3.91 | 3.12 | -0.01 | 3.621 | 0.584 | 21.89 | 33.3 |
| 3.8 | 13.07 | 12.21 | 13.71 | -0.09 | 7.92 | 5.11 | 4.69 | -0.02 | 3.693 | 0.800 | 30.81 | 34.9 |
| 3.9 | 10.85 | 12.36 | 13.26 | -0.15 | 8.56 | 5.14 | 6.37 | -0.18 | 3.608 | 0.927 | 36.65 | 34.9 |
| 4.0 | 9.74 | 13.90 | 12.30 | 0.00 | 7.14 | 5.46 | 7.56 | -0.32 | 3.586 | 0.937 | 37.99 | 34.7 |
| 4.1 | 10.55 | 15.62 | 11.69 | 0.30 | 6.13 | 7.63 | 7.64 | -0.37 | 3.682 | 0.969 | 40.26 | 35.5 |
| 4.2 | 11.86 | 15.66 | 11.84 | 0.55 | 6.04 | 10.92 | 8.48 | -0.04 | 3.791 | 1.119 | 47.62 | 37.1 |
| 4.3 | 13.36 | 13.79 | 11.34 | 0.45 | 7.55 | 14.18 | 9.66 | 0.39 | 3.833 | 1.365 | 59.50 | 39.1 |
| 4.4 | 13.00 | 10.17 | 10.56 | 0.04 | 9.21 | 14.76 | 10.77 | 0.43 | 3.700 | 1.565 | 69.78 | 39.9 |
| 4.5 | 13.11 | 9.06 | 9.36 | 0.00 | 10.28 | 13.63 | 11.71 | 0.44 | 3.631 | 1.635 | 74.57 | 40.1 |
| 4.6 | 13.16 | 9.26 | 7.82 | -0.47 | 11.40 | 13.70 | 12.27 | 0.36 | 3.613 | 1.724 | 80.36 | 40.7 |
| 4.7 | 13.75 | 8.60 | 6.28 | -0.36 | 14.62 | 15.78 | 12.33 | -0.11 | 3.653 | 1.950 | 92.87 | 42.8 |
| 4.8 | 9.29 | 5.37 | 4.57 | -0.20 | 17.90 | 16.07 | 11.95 | -0.14 | 3.391 | 2.257 | 109.80 | 44.2 |
| 4.9 | 5.89 | 4.83 | 3.15 | 0.01 | 15.14 | 14.17 | 10.56 | -0.13 | 3.057 | 2.174 | 107.95 | 42.1 |
| 5.0 | 7.13 | 5.29 | 3.26 | -0.13 | 13.91 | 14.99 | 8.62 | 0.13 | 3.064 | 2.041 | 103.42 | 40.3 |
| 5.1 | 7.07 | 3.95 | 4.29 | -0.36 | 16.10 | 16.44 | 7.86 | -0.18 | 3.123 | 2.156 | 111.44 | 41.3 |
| 5.2 | 4.28 | 1.04 | 5.71 | -0.03 | 16.58 | 17.27 | 7.93 | -0.39 | 3.007 | 2.316 | 122.07 | 43.0 |
| 5.3 | 3.56 | -2.38 | 6.33 | 0.12 | 15.94 | 15.21 | 9.90 | -0.16 | 2.865 | 2.388 | 128.29 | 45.0 |
| 5.4 | 1.57 | -2.85 | 4.47 | -0.08 | 16.43 | 11.84 | 11.19 | -0.22 | 2.670 | 2.463 | 134.79 | 46.1 |
| 5.5 | 0.61 | -1.53 | 3.42 | 0.26 | 14.50 | 10.20 | 10.26 | -0.49 | 2.501 | 2.329 | 129.82 | 43.8 |
| 5.6 | 1.17 | -0.63 | 3.29 | 0.68 | 15.13 | 10.29 | 10.46 | -0.10 | 2.579 | 2.319 | 131.61 | 43.4 |
| 5.7 | -1.29 | -1.08 | 2.49 | 0.48 | 16.30 | 10.52 | 10.20 | 0.51 | 2.488 | 2.480 | 143.27 | 45.3 |
| 5.8 | -4.21 | -1.43 | 2.11 | -0.14 | 14.38 | 9.81 | 10.24 | 0.49 | 2.276 | 2.521 | 148.21 | 46.4 |
| 5.9 | -4.17 | -1.39 | 1.22 | -0.23 | 11.55 | 9.56 | 9.64 | 0.09 | 2.110 | 2.429 | 145.25 | 45.8 |
| 6.0 | -3.45 | -1.86 | 1.36 | -0.02 | 11.00 | 9.28 | 8.98 | -0.13 | 2.065 | 2.362 | 143.65 | 44.9 |
| 6.1 | -3.58 | -2.20 | 1.49 | 0.34 | 11.03 | 8.47 | 8.90 | 0.25 | 2.018 | 2.346 | 145.03 | 45.0 |
| 6.2 | -5.26 | -1.98 | 1.37 | -0.35 | 10.85 | 7.45 | 9.08 | 0.56 | 1.921 | 2.376 | 149.30 | 45.9 |
| 6.3 | -6.18 | -1.09 | 0.93 | -0.51 | 8.27 | 6.95 | 9.01 | -0.17 | 1.766 | 2.287 | 146.02 | 46.0 |
| 6.4 | -5.20 | -0.17 | 0.87 | -0.03 | 6.58 | 7.30 | 8.61 | -0.25 | 1.753 | 2.138 | 138.70 | 44.3 |
| 6.5 | -4.34 | -0.04 | 1.13 | 0.08 | 5.80 | 8.60 | 8.97 | 0.00 | 1.841 | 2.115 | 139.34 | 44.2 |
| 6.6 | -3.63 | -1.73 | 0.37 | -0.19 | 5.26 | 9.24 | 9.43 | 0.20 | 1.801 | 2.215 | 148.18 | 45.8 |
| 6.7 | -2.71 | -2.64 | -0.26 | -0.43 | 4.91 | 7.68 | 9.14 | -0.20 | 1.675 | 2.162 | 146.81 | 44.9 |
| 6.8 | -2.23 | -1.86 | -0.82 | -0.03 | 5.41 | 7.03 | 8.91 | -0.51 | 1.683 | 2.114 | 145.69 | 43.0 |
| 6.9 | -2.36 | -1.55 | -1.10 | 0.30 | 5.12 | 7.31 | 8.28 | -0.21 | 1.647 | 2.094 | 146.45 | 42.9 |
| 7.0 | -1.82 | -1.84 | -0.94 | 0.11 | 4.97 | 7.83 | 8.14 | 0.01 | 1.675 | 2.083 | 147.81 | 42.1 |
| 7.1 | -1.59 | -2.90 | -1.40 | 0.08 | 5.15 | 7.69 | 8.34 | -0.14 | 1.638 | 2.156 | 155.13 | 43.5 |
| 7.2 | -1.57 | -3.40 | -2.06 | 0.23 | 5.24 | 6.67 | 7.85 | -0.11 | 1.524 | 2.160 | 157.63 | 44.7 |
| 7.3 | -1.28 | -3.01 | -2.20 | 0.27 | 5.04 | 5.84 | 7.07 | 0.08 | 1.449 | 2.065 | 152.80 | 43.4 |
| 7.4 | -0.70 | -2.51 | -1.72 | 0.15 | 5.84 | 5.73 | 6.52 | 0.23 | 1.518 | 1.987 | 149.01 | 41.1 |
| 7.5 | -1.99 | -2.44 | -1.15 | -0.09 | 6.81 | 5.97 | 6.82 | 0.24 | 1.571 | 2.080 | 158.11 | 42.7 |
| 7.6 | -3.01 | -2.71 | -1.35 | -0.18 | 5.55 | 5.96 | 7.69 | 0.05 | 1.494 | 2.142 | 164.98 | 45.4 |
| 7.7 | -2.34 | -2.93 | -2.50 | -0.08 | 4.78 | 5.85 | 7.97 | -0.15 | 1.437 | 2.158 | 168.41 | 46.1 |
| 7.8 | -1.95 | -3.26 | -3.42 | 0.11 | 5.12 | 5.55 | 7.45 | -0.10 | 1.381 | 2.188 | 172.94 | 47.0 |
| 7.9 | -2.40 | -3.35 | -3.96 | 0.19 | 5.47 | 5.16 | 6.62 | 0.00 | 1.297 | 2.217 | 177.55 | 49.0 |
| 8.0 | -2.99 | -3.39 | -4.14 | 0.15 | 4.93 | 4.76 | 6.03 | 0.16 | 1.182 | 2.215 | 179.61 | 51.0 |
| 8.1 | -2.77 | -3.20 | -4.45 | 0.02 | 4.35 | 4.47 | 5.33 | 0.20 | 1.092 | 2.160 | 177.33 | 51.4 |
| 8.2 | -2.52 | -3.13 | -4.42 | -0.08 | 4.30 | 4.47 | 4.44 | 0.18 | 1.044 | 2.109 | 175.27 | 51.3 |
| 8.3 | -2.65 | -3.33 | -4.07 | -0.15 | 4.30 | 4.33 | 3.77 | 0.10 | 0.993 | 2.082 | 175.17 | 52.2 |
| 8.4 | -2.64 | -3.43 | -3.62 | -0.14 | 4.04 | 4.13 | 3.36 | 0.00 | 0.947 | 2.030 | 172.87 | 52.3 |
| 8.5 | -2.53 | -3.65 | -3.27 | -0.06 | 4.06 | 3.81 | 3.36 | -0.04 | 0.934 | 2.005 | 172.75 | 52.0 |
| 8.6 | -2.80 | -3.71 | -3.40 | -0.04 | 4.34 | 3.40 | 3.19 | 0.02 | 0.898 | 2.027 | 176.72 | 53.9 |
| 8.7 | -3.68 | -3.72 | -3.26 | -0.10 | 3.92 | 2.87 | 2.67 | -0.02 | 0.774 | 2.038 | 179.69 | 57.9 |
| 8.8 | -3.63 | -3.42 | -2.84 | -0.03 | 2.76 | 2.38 | 2.35 | -0.03 | 0.648 | 1.928 | 171.95 | 59.6 |
| 8.9 | -2.92 | -3.02 | -2.41 | -0.06 | 2.30 | 2.10 | 2.31 | 0.01 | 0.627 | 1.782 | 160.78 | 56.9 |
| 9.0 | -2.52 | -2.66 | -2.21 | -0.07 | 2.41 | 2.07 | 2.50 | -0.06 | 0.680 | 1.711 | 156.08 | 52.8 |
| 9.1 | -2.42 | -2.50 | -2.34 | -0.02 | 2.39 | 2.08 | 2.52 | -0.07 | 0.686 | 1.700 | 156.82 | 52.3 |
| 9.2 | -2.35 | -2.41 | -2.35 | -0.02 | 2.37 | 2.03 | 2.24 | -0.05 | 0.660 | 1.675 | 156.22 | 52.6 |
| 9.3 | -2.26 | -2.29 | -2.09 | 0.03 | 2.20 | 1.92 | 2.04 | -0.08 | 0.635 | 1.616 | 152.37 | 52.0 |
| 9.4 | -2.05 | -2.13 | -1.90 | 0.06 | 2.21 | 1.84 | 2.09 | 0.00 | 0.653 | 1.566 | 149.24 | 49.7 |
| 9.5 | -2.04 | -1.98 | -1.85 | -0.01 | 2.30 | 1.82 | 2.11 | 0.02 | 0.669 | 1.551 | 149.31 | 48.6 |
| 9.6 | -2.19 | -1.88 | -1.88 | -0.03 | 2.24 | 1.82 | 2.06 | -0.02 | 0.656 | 1.553 | 151.09 | 49.1 |
| 9.7 | -2.18 | -1.79 | -1.81 | -0.03 | 2.00 | 1.81 | 1.90 | -0.03 | 0.624 | 1.523 | 149.74 | 49.6 |
| 9.8 | -2.08 | -1.73 | -1.72 | -0.02 | 1.89 | 1.81 | 1.82 | -0.07 | 0.617 | 1.491 | 148.09 | 48.9 |
| 9.9 | -2.05 | -1.70 | -1.60 | 0.04 | 1.77 | 1.82 | 1.71 | -0.08 | 0.602 | 1.465 | 146.96 | 48.8 |
| 10.0 | -1.96 | -1.70 | -1.46 | 0.08 | 1.59 | 1.78 | 1.72 | -0.03 | 0.591 | 1.434 | 145.33 | 48.4 |
| 10.1 | -1.76 | -1.67 | -1.46 | 0.06 | 1.47 | 1.69 | 1.71 | 0.03 | 0.579 | 1.401 | 143.43 | 48.1 |
| 10.2 | -1.60 | -1.58 | -1.37 | 0.02 | 1.51 | 1.64 | 1.59 | 0.02 | 0.579 | 1.361 | 140.65 | 46.7 |
| 10.3 | -1.56 | -1.53 | -1.24 | 0.02 | 1.52 | 1.65 | 1.56 | 0.01 | 0.589 | 1.337 | 139.56 | 45.3 |
| 10.4 | -1.49 | -1.48 | -1.12 | 0.00 | 1.48 | 1.61 | 1.55 | 0.01 | 0.591 | 1.310 | 138.09 | 44.3 |
| 10.5 | -1.42 | -1.49 | -0.99 | 0.01 | 1.50 | 1.69 | 1.60 | -0.02 | 0.616 | 1.296 | 137.93 | 42.5 |
| 10.6 | -1.45 | -1.64 | -0.97 | 0.04 | 1.51 | 1.57 | 1.73 | 0.01 | 0.610 | 1.314 | 141.16 | 43.6 |
| 10.7 | -1.46 | -1.52 | -1.03 | 0.02 | 1.42 | 1.35 | 1.76 | 0.03 | 0.583 | 1.295 | 140.44 | 44.6 |
| 10.8 | -1.42 | -1.40 | -1.07 | 0.00 | 1.35 | 1.37 | 1.74 | 0.03 | 0.582 | 1.278 | 139.93 | 44.1 |
| 10.9 | -1.33 | -1.39 | -1.10 | 0.00 | 1.27 | 1.33 | 1.72 | 0.02 | 0.570 | 1.265 | 139.70 | 44.4 |
| 11.0 | -1.23 | -1.35 | -1.11 | 0.00 | 1.30 | 1.30 | 1.66 | 0.03 | 0.570 | 1.247 | 139.05 | 43.7 |
| 11.1 | -1.27 | -1.34 | -1.11 | -0.02 | 1.34 | 1.22 | 1.63 | 0.02 | 0.560 | 1.247 | 140.25 | 44.2 |
| 11.5 | -1.26 | -1.20 | -1.16 | 0.03 | 1.00 | 1.06 | 1.45 | 0.03 | 0.488 | 1.201 | 139.99 | 47.2 |
| 12.0 | -0.80 | -0.94 | -1.00 | -0.05 | 0.86 | 0.99 | 1.09 | -0.01 | 0.463 | 1.062 | 129.20 | 43.4 |
| 12.5 | -0.75 | -0.83 | -0.73 | -0.01 | 0.74 | 0.78 | 0.89 | 0.00 | 0.414 | 0.970 | 122.89 | 43.8 |
| 13.0 | -0.61 | -0.63 | -0.62 | 0.01 | 0.68 | 0.64 | 0.87 | -0.02 | 0.411 | 0.890 | 117.21 | 41.3 |
| 13.5 | -0.43 | -0.53 | -0.52 | -0.01 | 0.66 | 0.67 | 0.70 | 0.01 | 0.413 | 0.816 | 111.69 | 37.9 |
| 14.0 | -0.36 | -0.42 | -0.35 | -0.01 | 0.59 | 0.52 | 0.66 | -0.02 | 0.403 | 0.734 | 104.15 | 35.9 |
| 14.5 | -0.24 | -0.25 | -0.31 | 0.00 | 0.55 | 0.46 | 0.62 | -0.01 | 0.409 | 0.661 | 97.19 | 32.6 |
| 15.0 | -0.22 | -0.17 | -0.23 | 0.01 | 0.45 | 0.48 | 0.50 | 0.02 | 0.396 | 0.603 | 91.71 | 31.6 |
| 15.5 | -0.08 | -0.10 | -0.10 | 0.00 | 0.44 | 0.41 | 0.46 | 0.00 | 0.421 | 0.520 | 81.70 | 26.5 |
| 16.0 | -0.03 | 0.01 | 0.00 | -0.01 | 0.38 | 0.40 | 0.46 | 0.00 | 0.450 | 0.458 | 74.29 | 22.3 |
| 16.5 | 0.07 | 0.06 | 0.05 | -0.01 | 0.42 | 0.46 | 0.44 | -0.01 | 0.502 | 0.439 | 73.36 | 18.0 |
| 17.0 | 0.10 | 0.04 | 0.09 | 0.01 | 0.36 | 0.39 | 0.46 | -0.01 | 0.494 | 0.410 | 70.71 | 17.8 |
| 17.5 | 0.15 | 0.09 | 0.11 | 0.01 | 0.35 | 0.34 | 0.39 | 0.01 | 0.497 | 0.364 | 64.49 | 16.3 |
| 18.0 | 0.19 | 0.16 | 0.18 | 0.00 | 0.31 | 0.29 | 0.35 | 0.00 | 0.518 | 0.303 | 55.35 | 13.6 |
| 18.5 | 0.23 | 0.21 | 0.22 | 0.01 | 0.31 | 0.30 | 0.34 | 0.01 | 0.550 | 0.287 | 53.72 | 11.5 |
| 19.0 | 0.28 | 0.24 | 0.25 | -0.01 | 0.38 | 0.34 | 0.33 | 0.00 | 0.588 | 0.297 | 57.18 | 9.9 |
| 19.5 | 0.21 | 0.23 | 0.26 | 0.00 | 0.26 | 0.29 | 0.32 | 0.00 | 0.552 | 0.260 | 51.48 | 10.9 |
| 20.0 | 0.30 | 0.29 | 0.30 | 0.00 | 0.20 | 0.23 | 0.27 | 0.00 | 0.579 | 0.200 | 40.59 | 8.6 |
| 20.5 | 0.38 | 0.35 | 0.36 | 0.00 | 0.20 | 0.22 | 0.25 | -0.01 | 0.630 | 0.179 | 37.11 | 6.3 |
| 21.0 | 0.42 | 0.37 | 0.39 | 0.00 | 0.25 | 0.24 | 0.30 | 0.00 | 0.658 | 0.199 | 42.38 | 5.6 |
| 21.5 | 0.38 | 0.36 | 0.35 | -0.01 | 0.24 | 0.23 | 0.27 | 0.00 | 0.632 | 0.195 | 42.40 | 6.4 |
| 22.0 | 0.41 | 0.40 | 0.38 | 0.00 | 0.23 | 0.21 | 0.26 | 0.00 | 0.654 | 0.176 | 39.19 | 5.4 |
| 22.5 | 0.40 | 0.41 | 0.37 | 0.00 | 0.20 | 0.20 | 0.21 | 0.01 | 0.648 | 0.155 | 35.43 | 5.4 |
| 23.0 | 0.44 | 0.43 | 0.41 | -0.01 | 0.16 | 0.17 | 0.16 | 0.00 | 0.667 | 0.125 | 29.14 | 4.5 |
| 23.5 | 0.48 | 0.48 | 0.47 | 0.00 | 0.16 | 0.16 | 0.17 | -0.01 | 0.698 | 0.118 | 28.19 | 3.6 |

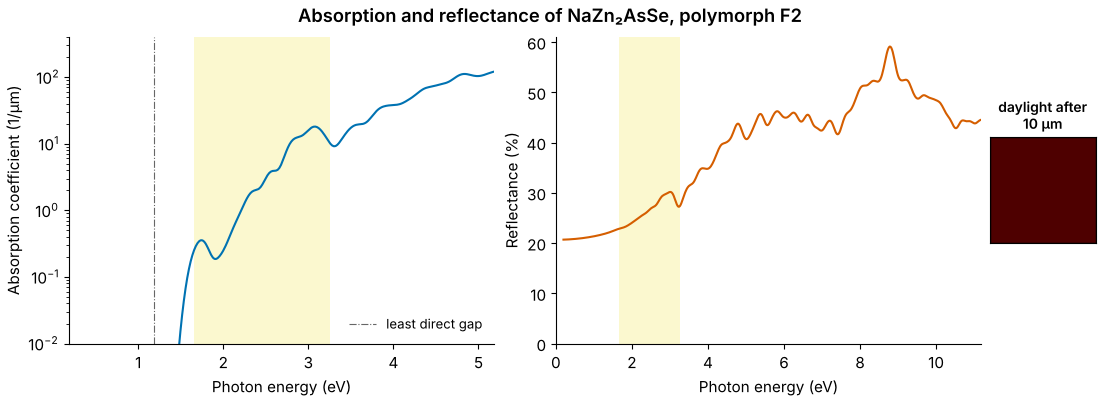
Ordering F2-37 (Cm). The absorption coefficient of the mean permittivity (left), and the reflectance face on as a mean over polarisations, smoothed by 0.05 eV (middle), moved up by 0.41 eV to HSE06's gap. Yellow marks the visible range. The square is the colour of daylight after 10 µm of the crystal, with no loss to reflection.

Daylight that has passed 10 µm of the crystal has the CIELAB coordinates L* 11, a* 40, b* 20, which is dark red. With no shift it has L* 0, a* 0, b* 0, which is black. Daylight and the eye are the CIE's standards, D65 and the observer of 1931.

These are the most prominent peaks of the mean ε₂ between bands below 11 eV, after smoothing by 0.1 eV. The shares are those of the transitions within 0.25 eV of each, by the shells on which they start and end.

| Energy (eV) | ε₂ | Largest shares |
| --- | --- | --- |
| 3.04 | 3.21 | As p → Zn s 21%, Se p → Zn s 10% and As p → Se s 9% |
| 4.78 | 14.25 | As p → Zn s 13%, Se p → Zn s 9% and As p → Zn p 9% |

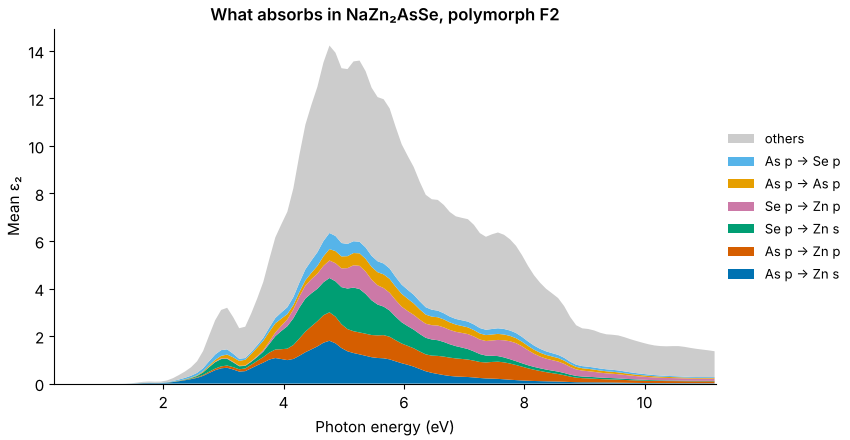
Ordering F2-37 (Cm). The mean ε₂, moved up by 0.41 eV to HSE06's gap, smoothed by 0.1 eV and split by the shells on which its transitions start and end. The shares are those at the coarser mesh's points, by the states' weights in the atoms' spheres.

#### Energy loss and films

A fast electron loses energy in proportion to −Im(1/ε), which peaks at a plasmon, where ε₁ passes through zero. A peak at which ε₁ stays far from zero comes from transitions between bands, and the main plasmon can lie above the range shown. Local fields, which are left out, move such peaks, and transitions above 30 eV count here only by their static part.

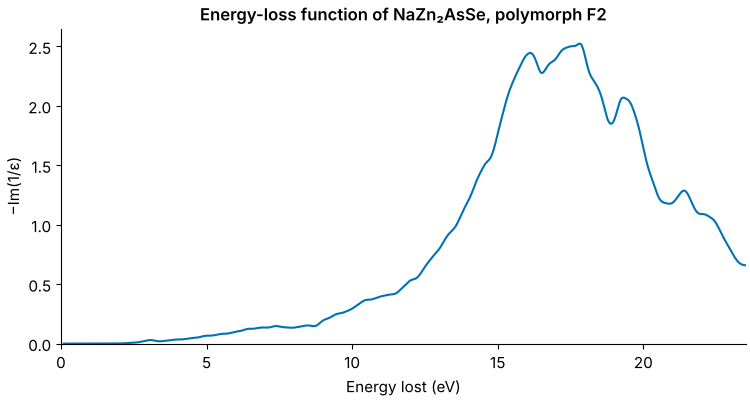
Ordering F2-37 (Cm). The loss function of the mean permittivity, as fast electrons would see it at small angles, moved up by 0.41 eV to HSE06's gap, smoothed by 0.1 eV.

| Peak (eV) | −Im(1/ε) | ε₁ there | ε₂ there |
| --- | --- | --- | --- |
| 17.82 | 2.52 | 0.14 | 0.33 |

A free-standing film of thickness d passes the share |(1 − r²) e^(iδ) / (1 − r² e^(2iδ))|² of the light, with r = (√ε − 1)/(√ε + 1) and δ = 2π √ε d/λ. The table gives it in %, for the mean permittivity.

| Wavelength (nm) | 50 nm | 200 nm | 1000 nm |
| --- | --- | --- | --- |
| 193 | 0.1 | 0.0 | 0.0 |
| 248 | 0.3 | 0.0 | 0.0 |
| 355 | 27.4 | 1.6 | 0.0 |
| 405 | 23.6 | 1.5 | 0.0 |
| 486 | 34.3 | 21.0 | 1.3 |
| 589 | 35.9 | 84.3 | 43.1 |
| 656 | 38.8 | 55.2 | 53.0 |
| 1064 | 57.4 | 98.7 | 76.5 |
| 1550 | 73.1 | 52.6 | 42.4 |
| 2500 | 87.3 | 44.1 | 79.4 |

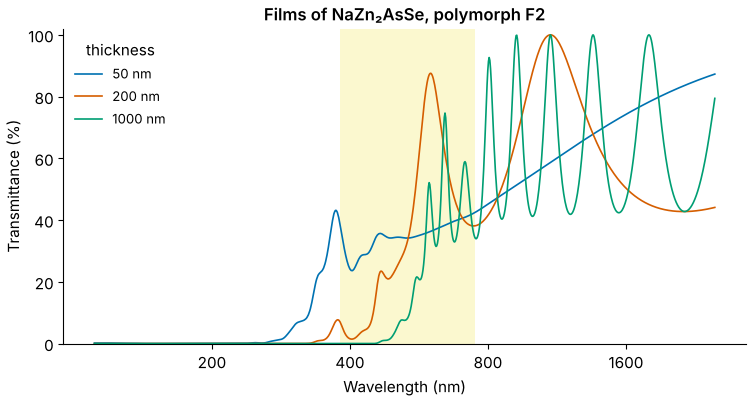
Ordering F2-37 (Cm). The transmittance of free-standing films of fine grains, with their interference fringes, moved up by 0.41 eV to HSE06's gap. Yellow marks the visible range.

#### Refractive index

Under the gap the principal indices are the roots of the tensor's eigenvalues, and the birefringence is the greatest less the least. The lattice's part, which lowers the index in the infrared, is left out.

| Wavelength (nm) | Least | Middle | Greatest | Mean | Birefringence |
| --- | --- | --- | --- | --- | --- |
| 1550 | 2.573 | 2.680 | 2.845 | 2.700 | 0.272 |
| 2500 | 2.557 | 2.662 | 2.819 | 2.680 | 0.262 |
| 5000 | 2.549 | 2.654 | 2.807 | 2.670 | 0.258 |

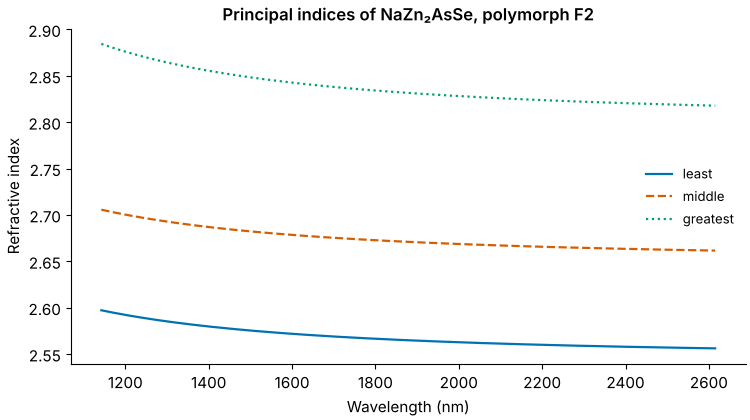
Ordering F2-37 (Cm). The three principal refractive indices where the crystal doesn't absorb by direct transitions, moved up by 0.41 eV to HSE06's gap. The lattice's part is left out.

Up to 0.89 eV the mean permittivity fits Sellmeier's form n² = 3.4903 + 3.6359 λ²/(λ² − 0.11008), with λ in µm, and misses by 1.5e-05 as a root mean square. From it come the group index, n − λ dn/dλ, and the dispersion of the group velocity, λ³/(2πc²) d²n/dλ². The lattice's part, which turns the dispersion negative in the infrared, is left out.

| Wavelength (nm) | Index | Group index | Dispersion (fs²/mm) |
| --- | --- | --- | --- |
| 1550 | 2.702 | 2.770 | 589 |
| 2500 | 2.682 | 2.706 | 335 |

#### Excitons

The band structure's run gave the edges' curvatures along x, y and z, as inverse masses in units of the free electron's: 4.698, 4.635, 0.000 for holes and 6.551, 6.551, 3.265 for electrons. Their means are 3.111 and 5.456, so the reduced mass is μ = 1/(3.111 + 5.456) = 0.117. With the electronic permittivity ε = 7.13, the hydrogen model binds an exciton by 13.606 eV × μ/ε² = 31 meV, at a radius of 0.529 Å × ε/μ = 32.3 Å. The model leaves out the masses' anisotropy, and the lattice's own screening, which would lower the binding. kT at 300 K is 25.9 meV.

#### As a solar absorber

A film of thickness d with a mirror behind it absorbs the share 1 − exp(−2αd) of each energy in the standard spectrum AM1.5G (ASTM G173, 1000 W/m²), which gives its short-circuit current J. Its dark current is taken as the emission of a perfect absorber with its gap of 1.1853 eV, without spin–orbit coupling, at 300 K: J₀ = 2πq (kT)³ (x² + 2x + 2) exp(−x)/(h³c²) = 7.35e-15 mA/cm², with q the electron's charge and x the gap over kT. So a weak edge lowers the current, and isn't allowed to raise the open-circuit voltage, V = kT ln(J/J₀ + 1)/q. The efficiency is the greatest power on the diode's curve, J × V × the fill factor, over the sunlight's. All the sunlight above the gap would give 40.7 mA/cm² and 33.4%, which is Shockley and Queisser's limit. Defects, reflection and transport are left out.

| Thickness (nm) | J (mA/cm²) | Share of the light above the gap (%) | V (V) | Fill factor | Efficiency (%) |
| --- | --- | --- | --- | --- | --- |
| 50 | 4.80 | 12 | 0.882 | 0.870 | 3.7 |
| 100 | 7.12 | 17 | 0.892 | 0.871 | 5.5 |
| 200 | 9.80 | 24 | 0.900 | 0.872 | 7.7 |
| 500 | 13.98 | 34 | 0.909 | 0.873 | 11.1 |
| 1000 | 17.63 | 43 | 0.916 | 0.874 | 14.1 |
| 2000 | 21.62 | 53 | 0.921 | 0.875 | 17.4 |
| 5000 | 26.16 | 64 | 0.926 | 0.875 | 21.2 |

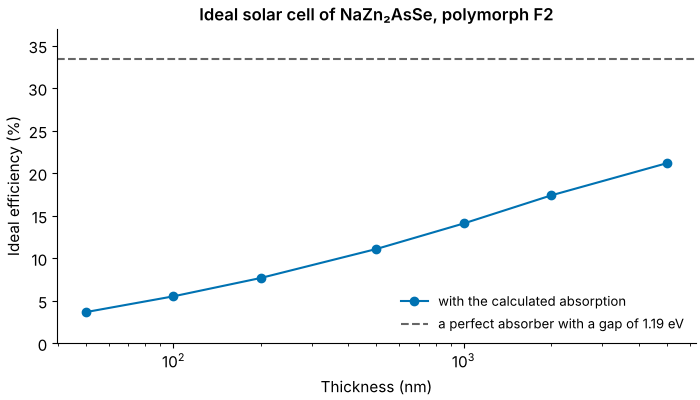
Ordering F2-37 (Cm). An ideal solar cell's efficiency against the film's thickness, with two passes of the light and a perfect absorber's dark current.

#### Error bars

Each value was found again from the coarser mesh's spectrum, and with the gap raised by its own error bar. Its error bar is the root of the sum of the two changes' squares. That covers the sampling of the Brillouin zone alone, and not along a₃, where both meshes have the same count. The last column has each value with r²SCAN+rVV10's own gap, and so shows how much it hangs on the functional. Neither covers excitons, local fields or the lattice's motion.

|  | Finer mesh | Coarser mesh | Gap raised by its error bar | ± | With no shift |
| --- | --- | --- | --- | --- | --- |
| Mean electronic permittivity after the shift | 7.126 | 6.733 | 7.074 | 0.397 | 7.665 |
| Least principal permittivity | 6.487 | 5.402 | 6.443 | 1.086 | 6.937 |
| Greatest principal permittivity | 7.860 | 8.332 | 7.797 | 0.476 | 8.519 |
| Mean index at 1550 nm | 2.6997 | 2.6115 | 2.6889 | 0.0889 | – |
| Birefringence at 1550 nm without local fields | 0.2719 | 0.5836 | 0.2685 | 0.3117 | – |
| Energy at which absorption first reaches 1 per µm (eV) | 2.211 | 2.809 | 2.252 | 0.600 | 1.832 |
| Absorption 0.5 eV above the least direct gap (1/µm) | 0.30 | 0.00 | 0.31 | 0.30 | 0.23 |
| Absorption 1 eV above the least direct gap (1/µm) | 0.85 | 0.10 | 0.87 | 0.75 | 0.68 |
| Ideal solar efficiency of a 500 nm film (%) | 11.10 | 4.68 | 11.00 | 6.41 | 9.76 |
| Ideal solar efficiency of a 2 µm film (%) | 17.40 | 7.68 | 17.34 | 9.72 | 14.44 |
| Solar limit of a perfect absorber with the same gap (%) | 33.41 | 33.41 | 33.18 | 0.24 | 25.46 |
| Reflectance at 589 nm (%) | 24.61 | 22.54 | 24.30 | 2.09 | 27.52 |

The error bar of HSE06's gaps is the 0.0447 eV between its two meshes, and covers the mesh alone.

### Ordering F2-32 (R3m)

#### Set-up

The cell has 30 atoms, and these vectors in Å, which fix the axes x, y and z and all fractional coordinates: a₁ = (-2.0483, 3.5478, 0.0000); a₂ = (2.0483, 3.5478, 0.0000); a₃ = (-2.0483, -1.1826, -43.7037). The ground state is that of r²SCAN+rVV10 in VASP, at 600 eV on a 7×7×1 mesh, with 312 valence electrons.

```
       N       E                     dE             d eps       ncg     rms          rms(c)
DAV:   1    -0.313035224171E+03   -0.31304E+03   -0.86974E+00  8610   0.235E+01    0.317E+00
DAV:   2    -0.312761100751E+03    0.27412E+00   -0.18148E+00  8100   0.214E+01    0.113E+00
DAV:   3    -0.312750100389E+03    0.11000E-01   -0.29305E-01  9100   0.906E+00    0.495E-01
DAV:   4    -0.312748428883E+03    0.16715E-02   -0.70940E-02  9160   0.460E+00    0.198E-01
DAV:   5    -0.312749054735E+03   -0.62585E-03   -0.14287E-02  9240   0.114E+00    0.116E-01
DAV:   6    -0.312748462939E+03    0.59180E-03   -0.20692E-03  8580   0.682E-01    0.540E-02
DAV:   7    -0.312748055627E+03    0.40731E-03   -0.65911E-04  8720   0.395E-01    0.221E-02
DAV:   8    -0.312747920164E+03    0.13546E-03   -0.15038E-04  7530   0.141E-01    0.111E-02
DAV:   9    -0.312747873853E+03    0.46311E-04   -0.40580E-05  5920   0.818E-02    0.444E-03
DAV:  10    -0.312747853379E+03    0.20474E-04   -0.50906E-06  3860   0.410E-02    0.164E-03
DAV:  11    -0.312747848003E+03    0.53756E-05   -0.35177E-06  3800   0.265E-02
   1 F= -.31274785E+03 E0= -.31274785E+03  d E =-.135872E-20
```

Its density was then held while many empty bands were found on other meshes. ε₂ is the sum of the squared dipoles of all the vertical transitions at each energy, broadened by Gaussians of 0.1 eV, since tetrahedra need too much memory in so large a cell. This treats electrons and holes as independent, so it has no excitons, no local fields and no transitions that need a phonon. These are the optical run's main settings.

```
ENCUT = 600
NBANDS = 341
ISMEAR = 0
SIGMA = 0.1
METAGGA = R2SCAN
LUSE_VDW = True
BPARAM = 11.95
CPARAM = 0.0093
ICHARG = 11
LOPTICS = True
OMEGAMAX = 120
NEDOS = 12001
CSHIFT = 1e-06
```

#### Convergence

Both meshes are moved off Γ by half a step, along each axis that has more than one point. A point that lies right on a light band's edge gives that edge too much weight, and here the edge is at Γ.

On the 7×7×1 mesh VASP's real part begins with the static tensor:

```
  frequency dependent      REAL DIELECTRIC FUNCTION (independent particle, no local field effects) density-density
     E(ev)        X           Y           Z
    0.000000    8.025155    8.025155    6.897148
```

On the 10×10×1 mesh VASP's real part begins with the static tensor:

```
  frequency dependent      REAL DIELECTRIC FUNCTION (independent particle, no local field effects) density-density
     E(ev)        X           Y           Z
    0.000000    8.234437    8.234437    6.900256
```

| Mesh | Distinct points | Bands | Complete to (eV) | Least direct gap (eV) | ε₁(0) along x | Along y | Along z | Mean |
| --- | --- | --- | --- | --- | --- | --- | --- | --- |
| 7×7×1 | 25 | 360 | 23.35 | 1.214 | 8.023 | 8.023 | 6.896 | 7.647 |
| 10×10×1 | 50 | 360 | 22.98 | 1.007 | 8.232 | 8.232 | 6.899 | 7.788 |

A run is complete up to its top band's lowest level, measured from the valence top. VASP rounds the number of bands up to suit its processors, so two meshes can have unlike numbers. The finer mesh is the one used from here on. As a check, the static limit was also summed directly from the dipoles at the mesh's points, as ε = 1 + (8π e²/V) Σ w r²/ΔE, where r² is the squared dipole as a mean over x, y and z, with e² = 14.400 eV Å, V = 635.18 Å³ and w each point's weight with its spins. That gives 7.788, against 7.790 from VASP. Up to 20 eV, where both runs are complete, this sum is 7.596 on the coarser mesh and 7.736 on the finer. The table shows how this sum and the oscillator strengths build up with the transitions' energy.

| Up to (eV) | ε₁(0) so far | Electrons' worth of strength |
| --- | --- | --- |
| 2 | 1.099 | 0.14 |
| 3 | 1.695 | 1.88 |
| 4 | 2.839 | 8.74 |
| 5 | 4.776 | 26.70 |
| 6 | 5.950 | 42.76 |
| 7 | 6.671 | 56.76 |
| 8 | 7.123 | 68.26 |
| 9 | 7.321 | 74.79 |
| 10 | 7.437 | 79.57 |
| 12 | 7.583 | 87.53 |
| 14 | 7.650 | 92.69 |
| 16 | 7.689 | 96.61 |
| 18 | 7.717 | 100.33 |
| 20 | 7.736 | 103.50 |
| 22 | 7.751 | 106.47 |
| 24 | 7.760 | 108.71 |
| 26 | 7.767 | 110.71 |
| 28 | 7.772 | 112.44 |
| 30 | 7.776 | 114.11 |
| all | 7.788 | 122.49 |

A complete set of bands would give about the cell's 312 electrons, so 190 are missing, all in transitions above 22.98 eV. One electron's strength at the energy ΔE adds (4π e² ħ²/mV)/ΔE² = 2.17 eV²/ΔE² to the static permittivity. So the permittivity here is too low, by at most 190 × 2.17/22.98² = 0.78, and by less as far as those transitions lie higher.

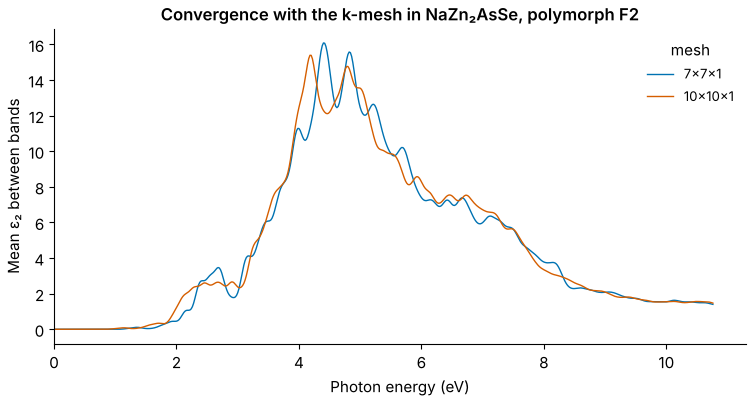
Ordering F2-32 (R3m). The mean ε₂ of transitions between bands on each k-mesh, as calculated, with no shift and no further smoothing.

#### The gap

The band edges were sought on the finer mesh and in a further run at the held density, at Γ and at the band edges' own points. These are VASP's levels in eV round the gap, where the edges and the least direct gap lie.

```
 k-point     2 :       0.0000    0.0000    0.0000
  band No.  band energies     occupation
    155       3.0234      2.00000
    156       3.0234      2.00000
    157       3.8003      0.00000
    158       4.0015      0.00000
```

So r²SCAN+rVV10 has the valence top at Γ and the conduction bottom at Γ, and its gap is 3.8003 − 3.0234 = 0.777 eV. The least direct gap is 0.777 eV, at Γ.

A semilocal functional tends to make gaps too narrow, so the levels were calculated again in the hybrid HSE06. A gap needs fewer k-points than a spectrum does. It was run at 500 eV on a 4×4×1 mesh, with the band edges' own points added at no weight where the mesh lacks them. r²SCAN was run first with the same settings and no rVV10, to give the starting orbitals and a gap to compare with.

```
 k-point     1 :       0.0000    0.0000    0.0000
  band No.  band energies     occupation
    155       3.0554      2.00000
    156       3.0555      2.00000
    157       3.8579      0.00000
    158       4.0516      0.00000
```

Its gap is 3.8579 − 3.0555 = 0.802 eV, and its least direct gap among these few points 0.802 eV. The hybrid then took these settings and cycles.

```
ENCUT = 500
NBANDS = 180
GGA = PE
LHFCALC = True
HFSCREEN = 0.20787
PRECFOCK = Fast
```

```
       N       E                     dE             d eps       ncg     rms          rms(c)
DAV:   1    -0.103228787956E+03   -0.10323E+03   -0.95217E+00  3810   0.326E+01    0.467E+00
DAV:   2    -0.103350002572E+03   -0.12121E+00   -0.14193E+00  3945   0.599E+00    0.380E+00
DAV:   3    -0.103327579355E+03    0.22423E-01   -0.66981E-02  3510   0.280E+00    0.281E+00
DAV:   4    -0.103318528514E+03    0.90508E-02   -0.18293E-02  3210   0.129E+00    0.201E+00
DAV:   5    -0.103314425190E+03    0.41033E-02   -0.38749E-03  2520   0.444E-01    0.143E+00
DAV:   6    -0.103312133605E+03    0.22916E-02   -0.12749E-03  1755   0.223E-01    0.105E+00
DAV:   7    -0.103310848984E+03    0.12846E-02   -0.96690E-04  1710   0.192E-01    0.732E-01
DAV:   8    -0.103310147794E+03    0.70119E-03   -0.47918E-04  1500   0.199E-01    0.539E-01
DAV:   9    -0.103309769952E+03    0.37784E-03   -0.49034E-04  1485   0.149E-01    0.392E-01
DAV:  10    -0.103309571721E+03    0.19823E-03   -0.37247E-04  1485   0.173E-01
   1 F= -.10330957E+03 E0= -.10330957E+03  d E =-.679210E-18
```

These are its levels at every point that was run.

```
 k-point     1 :       0.0000    0.0000    0.0000
  band No.  band energies     occupation
    155       2.7966      2.00000
    156       2.7966      2.00000
    157       3.9849      0.00000
    158       4.2318      0.00000
 k-point     2 :       0.2500    0.0000    0.0000
  band No.  band energies     occupation
    155       1.8530      2.00000
    156       1.9315      2.00000
    157       5.3501      0.00000
    158       5.5046      0.00000
 k-point     3 :       0.5000    0.0000    0.0000
  band No.  band energies     occupation
    155       1.2172      2.00000
    156       1.2997      2.00000
    157       4.7718      0.00000
    158       5.0247      0.00000
 k-point     4 :       0.0000    0.2500    0.0000
  band No.  band energies     occupation
    155       1.8528      2.00000
    156       1.9315      2.00000
    157       5.3494      0.00000
    158       5.5110      0.00000
 k-point     5 :       0.5000    0.2500    0.0000
  band No.  band energies     occupation
    155       1.1874      2.00000
    156       1.2952      2.00000
    157       5.4986      0.00000
    158       5.6533      0.00000
 k-point     6 :      -0.2500    0.2500    0.0000
  band No.  band energies     occupation
    155       1.1863      2.00000
    156       1.2949      2.00000
    157       5.4978      0.00000
    158       5.6444      0.00000
 k-point     7 :       0.0000    0.5000    0.0000
  band No.  band energies     occupation
    155       1.2162      2.00000
    156       1.2998      2.00000
    157       4.7708      0.00000
    158       5.0367      0.00000
```

The valence top lies at Γ and the conduction bottom at Γ, so the gap is 3.9849 − 2.7966 = 1.188 eV. Among these points the least direct gap is 1.188 eV, at Γ. At the same settings the hybrid thus changes the gap by +0.386 eV. Those settings, with no rVV10, a lower cutoff and fewer points, take the gap from r²SCAN+rVV10's 0.777 to 0.802 eV, which no error bar here covers. Against the gap of the spectrum's own bands, HSE06's lies 1.1883 − 0.7769 = 0.4114 eV higher. Moving all their empty levels up by that puts their least direct gap at 0.777 + 0.411 = 1.19 eV.

For an error bar both were run again on a 4×4×1 mesh. First r²SCAN, then HSE06:

```
 k-point     1 :       0.0000    0.0000    0.0000
  band No.  band energies     occupation
    155       3.0555      2.00000
    156       3.0555      2.00000
    157       3.8578      0.00000
    158       4.0513      0.00000
```

```
 k-point     1 :       0.0000    0.0000    0.0000
  band No.  band energies     occupation
    155       2.7967      2.00000
    156       2.7967      2.00000
    157       3.9849      0.00000
    158       4.2317      0.00000
```

Here the gaps are 3.8578 − 3.0555 = 0.802 eV and 3.9849 − 2.7967 = 1.188 eV, so the hybrid's change is +0.386 eV. HSE06's gaps on the two meshes differ by |1.1883 − 1.1882| = 0.0001 eV.

Heavy atoms' orbitals make up part of the band edges, so r²SCAN was also run with spinors and spin–orbit coupling, self-consistently on a 5×5×1 mesh with the band edges' own points added. These are the edges without the coupling, and then with it, where each level holds one electron.

```
 k-point     1 :       0.0000    0.0000    0.0000
  band No.  band energies     occupation
    155       3.0459      2.00000
    156       3.0459      2.00000
    157       3.8520      0.00000
    158       4.0453      0.00000
```

```
 k-point     1 :       0.0000    0.0000    0.0000
  band No.  band energies     occupation
    309       3.0645      1.00000
    310       3.0645      1.00000
    311       3.1341      1.00000
    312       3.1341      1.00000
    313       3.8526      0.00000
    314       3.8526      0.00000
    315       4.0462      0.00000
    316       4.0462      0.00000
```

The gap goes from 3.8520 − 3.0459 = 0.806 eV to 3.8526 − 3.1341 = 0.718 eV, a change of -0.088 eV. Added to HSE06's gap, that gives 1.10 eV. The spectrum below leaves the coupling out.

#### Which transitions are allowed

A transition's oscillator strength along an axis is f = ΔE |r|² / (ħ²/2m), with r the dipole between its two states, read from VASP's file WAVEDER. It is added up over degenerate levels, for one spin. ħ²/2m is 3.810 eV Å². Here and below, physical constants are CODATA's. V1 is the highest filled band and C1 the lowest empty one. Here a transition counts as allowed if f reaches 0.05 along some axis, as forbidden if it stays under 0.001, and as weak in between. These are the lowest at the points of the further run, among those from at most the 11 highest filled bands to at most the 7 lowest empty ones, with r²SCAN+rVV10's own energies.

At (0.05, 0.05, 0):

| ΔE (eV) | From | To | r² along x, y, z (Å²) | f along x | f along y | f along z | Kind |
| --- | --- | --- | --- | --- | --- | --- | --- |
| 1.007 | V1 (As p 67%, Zn p 15% and Zn d 14%) | C1 (Zn s 48% and Se s 27%) | 0.3642, 0.0000, 0.0000 | 0.0963 | 0.0000 | 0.0000 | allowed |
| 1.079 | V2 (As p 67%, Zn p 15% and Zn d 14%) | C1 (Zn s 48% and Se s 27%) | 0.1308, 0.0000, 0.0000 | 0.0370 | 0.0000 | 0.0000 | weak |
| 1.135 | V3 (As p 67%, Zn p 15% and Zn d 14%) | C1 (Zn s 48% and Se s 27%) | 0.2957, 0.0000, 0.0000 | 0.0881 | 0.0000 | 0.0000 | allowed |
| 1.146 | V4 (As p 67%, Zn p 15% and Zn d 13%) | C1 (Zn s 48% and Se s 27%) | 0.5031, 0.0000, 0.0000 | 0.1513 | 0.0000 | 0.0000 | allowed |
| 1.188 | V5 (As p 65%, Zn p 16% and Zn d 14%) | C1 (Zn s 48% and Se s 27%) | 0.2679, 0.0000, 0.0000 | 0.0835 | 0.0000 | 0.0000 | allowed |
| 1.195 | V1 (As p 67%, Zn p 15% and Zn d 14%) | C2 (Zn s 51% and Se s 23%) | 0.0275, 0.0000, 0.0000 | 0.0086 | 0.0000 | 0.0000 | weak |
| 1.244 | V6 (As p 59%, Zn p 13% and Zn d 13%) | C1 (Zn s 48% and Se s 27%) | 0.0000, 0.0233, 0.0105 | 0.0000 | 0.0076 | 0.0034 | weak |
| 1.266 | V2 (As p 67%, Zn p 15% and Zn d 14%) | C2 (Zn s 51% and Se s 23%) | 0.0231, 0.0000, 0.0000 | 0.0077 | 0.0000 | 0.0000 | weak |
| 1.276 | V1 (As p 67%, Zn p 15% and Zn d 14%) | C3 (Zn s 51% and Se s 21%) | 0.0320, 0.0000, 0.0000 | 0.0107 | 0.0000 | 0.0000 | weak |
| 1.309 | V7 (As p 59%, Zn p 13% and Zn d 13%) | C1 (Zn s 48% and Se s 27%) | 0.0000, 0.0141, 0.0273 | 0.0000 | 0.0048 | 0.0094 | weak |
| 1.314 | V8 (As p 67%, Zn p 15% and Zn d 14%) | C1 (Zn s 48% and Se s 27%) | 0.0271, 0.0000, 0.0000 | 0.0094 | 0.0000 | 0.0000 | weak |
| 1.322 | V3 (As p 67%, Zn p 15% and Zn d 14%) | C2 (Zn s 51% and Se s 23%) | 0.0044, 0.0000, 0.0000 | 0.0015 | 0.0000 | 0.0000 | weak |

At Γ:

| ΔE (eV) | From | To | r² along x, y, z (Å²) | f along x | f along y | f along z | Kind |
| --- | --- | --- | --- | --- | --- | --- | --- |
| 0.777 | V1+2 (As p 67%, Zn p 14% and Zn d 14%) | C1 (Zn s 50% and Se s 30%) | 0.9784, 0.9783, 0.0000 | 0.1995 | 0.1995 | 0.0000 | allowed |
| 0.848 | V3+4 (As p 67%, Zn p 15% and Zn d 14%) | C1 (Zn s 50% and Se s 30%) | 0.2809, 0.2814, 0.0000 | 0.0625 | 0.0626 | 0.0000 | allowed |
| 0.903 | V5+6 (As p 67%, Zn p 15% and Zn d 14%) | C1 (Zn s 50% and Se s 30%) | 0.5869, 0.5845, 0.0000 | 0.1392 | 0.1386 | 0.0000 | allowed |
| 0.916 | V7+8 (As p 68%, Zn p 14% and Zn d 14%) | C1 (Zn s 50% and Se s 30%) | 1.2008, 1.2028, 0.0000 | 0.2886 | 0.2891 | 0.0000 | allowed |
| 0.958 | V9+10 (As p 66%, Zn p 16% and Zn d 14%) | C1 (Zn s 50% and Se s 30%) | 0.7934, 0.7935, 0.0000 | 0.1995 | 0.1995 | 0.0000 | allowed |
| 0.978 | V1+2 (As p 67%, Zn p 14% and Zn d 14%) | C2 (Zn s 55% and Se s 24%) | 0.0056, 0.0056, 0.0000 | 0.0014 | 0.0014 | 0.0000 | weak |
| 1.045 | V1+2 (As p 67%, Zn p 14% and Zn d 14%) | C3 (Zn s 58% and Se s 20%) | 0.0061, 0.0061, 0.0000 | 0.0017 | 0.0017 | 0.0000 | weak |
| 1.049 | V3+4 (As p 67%, Zn p 15% and Zn d 14%) | C2 (Zn s 55% and Se s 24%) | 0.0160, 0.0160, 0.0000 | 0.0044 | 0.0044 | 0.0000 | weak |
| 1.105 | V5+6 (As p 67%, Zn p 15% and Zn d 14%) | C2 (Zn s 55% and Se s 24%) | 0.0193, 0.0194, 0.0000 | 0.0056 | 0.0056 | 0.0000 | weak |
| 1.116 | V3+4 (As p 67%, Zn p 15% and Zn d 14%) | C3 (Zn s 58% and Se s 20%) | 0.1249, 0.1250, 0.0000 | 0.0366 | 0.0366 | 0.0000 | weak |
| 1.117 | V7+8 (As p 68%, Zn p 14% and Zn d 14%) | C2 (Zn s 55% and Se s 24%) | 0.0684, 0.0683, 0.0000 | 0.0201 | 0.0200 | 0.0000 | weak |
| 1.153 | V1+2 (As p 67%, Zn p 14% and Zn d 14%) | C4 (Zn s 58% and Se s 19%) | 0.0318, 0.0318, 0.0000 | 0.0096 | 0.0096 | 0.0000 | weak |

The lowest transition, at Γ, goes from As p 67%, Zn p 14% and Zn d 14% to Zn s 50% and Se s 30%. It is allowed, with f = 0.200 along x.

#### The spectrum

These are rows of VASP's imaginary part, every 0.1 eV and then every 0.5, on the 10×10×1 mesh, from just under the gap, before any shift.

```
  frequency dependent IMAGINARY DIELECTRIC FUNCTION (independent particle, no local field effects) density-density
     E(ev)      X         Y         Z
    0.500000    0.000000    0.000000    0.000000
    0.600000    0.000000    0.000000    0.000000
    0.700000    0.000003    0.000003    0.000000
    0.800000    0.000512    0.000512    0.000000
    0.900000    0.012470    0.012470    0.000000
    1.000000    0.055504    0.055504    0.000006
    1.100000    0.110058    0.110058    0.000341
    1.200000    0.099332    0.099332    0.003907
    1.300000    0.054990    0.054990    0.014099
    1.400000    0.106150    0.106150    0.027321
    1.500000    0.238829    0.238829    0.038422
    1.600000    0.389360    0.389360    0.054315
    1.700000    0.497993    0.497993    0.043006
    1.800000    0.434189    0.434189    0.061820
    1.900000    0.620151    0.620151    0.545803
    2.000000    1.256855    1.256855    1.180576
    2.100000    2.528839    2.528839    0.532436
    2.200000    2.812397    2.812397    0.543126
    2.300000    3.148289    3.148289    0.841528
    2.400000    3.536555    3.536555    0.528497
    2.500000    3.690018    3.690018    0.335693
    2.600000    3.337536    3.337536    0.920400
    2.700000    3.161288    3.161288    1.443704
    2.800000    2.885572    2.885572    1.507299
    2.900000    3.379021    3.379021    1.157088
    3.000000    2.891294    2.891294    1.438174
    3.100000    3.007510    3.007510    1.712560
    3.200000    4.867050    4.867050    2.166699
    3.300000    6.145736    6.145736    2.589642
    3.400000    6.238270    6.238270    4.050961
    3.500000    6.892737    6.892737    5.889970
    3.600000    8.024578    8.024578    6.838530
    3.700000    8.610027    8.610027    6.863363
    3.800000    8.966893    8.966893    7.678164
    3.900000   11.039155   11.039155    9.179450
    4.000000   13.772556   13.772556    9.847849
    4.100000   16.071571   16.071571   10.373839
    4.200000   17.138983   17.138983   11.876595
    4.300000   13.850568   13.850568   12.617996
    4.400000   12.296063   12.296063   12.284466
    4.500000   12.544839   12.544839   11.481920
    4.600000   14.254872   14.254872    9.973548
    4.700000   15.856582   15.856582    9.658074
    4.800000   16.734122   16.734122   10.860052
    4.900000   15.296391   15.296391   10.862473
    5.000000   15.340451   15.340451   10.128348
    5.100000   13.912032   13.912032    9.885682
    5.200000   11.515347   11.515347   10.128745
    5.300000   10.190603   10.190603   10.123290
    5.400000   10.121778   10.121778    9.789500
    5.500000    9.827292    9.827292    9.886824
    5.600000    9.643343    9.643343    9.600708
    5.700000    8.552942    8.552942    9.046874
    5.800000    7.721085    7.721085    8.936733
    5.900000    8.090297    8.090297    9.315647
    6.000000    7.975904    7.975904    8.896098
    6.100000    7.317886    7.317886    8.770264
    6.200000    6.782879    6.782879    8.532916
    6.300000    6.443359    6.443359    8.395262
    6.400000    6.818802    6.818802    8.700001
    6.500000    7.031547    7.031547    8.450990
    6.600000    6.694284    6.694284    8.276516
    6.700000    7.219763    7.219763    7.955437
    6.800000    7.223339    7.223339    7.571968
    6.900000    6.757461    6.757461    7.370486
    7.000000    6.447730    6.447730    7.202209
    7.100000    6.170322    6.170322    7.363017
    7.200000    5.901318    5.901318    7.768648
    7.300000    5.245316    5.245316    7.573529
    7.400000    4.976603    4.976603    6.927996
    7.500000    5.145181    5.145181    6.517332
    7.600000    4.848453    4.848453    5.765764
    7.700000    4.409532    4.409532    5.046537
    7.800000    3.965625    3.965625    4.311352
    7.900000    3.640857    3.640857    3.550108
    8.000000    3.479452    3.479452    3.066122
    8.100000    3.292813    3.292813    2.896398
    8.200000    3.128719    3.128719    2.860301
    8.300000    3.034778    3.034778    2.743292
    8.400000    2.889888    2.889888    2.619512
    8.500000    2.622880    2.622880    2.576338
    8.600000    2.438593    2.438593    2.546944
    8.700000    2.227598    2.227598    2.413560
    8.800000    2.127509    2.127509    2.287130
    8.900000    2.107179    2.107179    2.263828
    9.000000    2.071712    2.071712    2.130193
    9.100000    1.921289    1.921289    1.959206
    9.200000    1.826450    1.826450    1.787552
    9.300000    1.856442    1.856442    1.676836
    9.400000    1.899442    1.899442    1.619244
    9.500000    1.779718    1.779718    1.606738
    9.600000    1.667097    1.667097    1.645846
    9.700000    1.590635    1.590635    1.639524
    9.800000    1.535303    1.535303    1.550948
    9.900000    1.522179    1.522179    1.563759
   10.000000    1.530913    1.530913    1.573225
   10.100000    1.513736    1.513736    1.657300
   10.200000    1.414975    1.414975    1.777203
   10.300000    1.369348    1.369348    1.750178
   10.400000    1.400938    1.400938    1.790544
   10.500000    1.444429    1.444429    1.801898
   10.600000    1.436374    1.436374    1.778843
   10.700000    1.412489    1.412489    1.753421
   11.000000    1.112236    1.112236    1.493407
   11.500000    0.868420    0.868420    1.158855
   12.000000    0.783787    0.783787    0.910345
   12.500000    0.692704    0.692704    0.839173
   13.000000    0.656733    0.656733    0.764788
   13.500000    0.566222    0.566222    0.651013
   14.000000    0.495729    0.495729    0.606250
   14.500000    0.452317    0.452317    0.539116
   15.000000    0.435961    0.435961    0.461252
   15.500000    0.393571    0.393571    0.440459
   16.000000    0.407646    0.407646    0.423325
   16.500000    0.397392    0.397392    0.436318
   17.000000    0.350592    0.350592    0.411442
   17.500000    0.333688    0.333688    0.374974
   18.000000    0.318027    0.318027    0.332830
   18.500000    0.312816    0.312816    0.328832
   19.000000    0.285264    0.285264    0.321009
   19.500000    0.238154    0.238154    0.277035
   20.000000    0.210114    0.210114    0.242398
   20.500000    0.242548    0.242548    0.285699
   21.000000    0.237813    0.237813    0.285919
   21.500000    0.222737    0.222737    0.269843
   22.000000    0.200858    0.200858    0.212999
   22.500000    0.171216    0.171216    0.176488
```

Every transition under 30 eV was moved up by the 0.411 eV that brings the gap to HSE06's, with its dipole kept, and ε₁ was found again. That takes the mean static permittivity from 7.79 to 7.23, with principal values from 6.45 to 7.62.

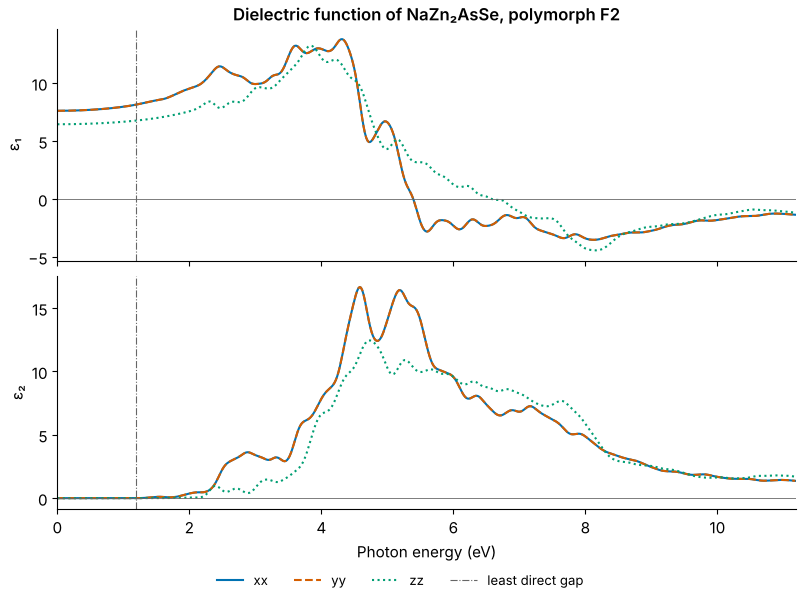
Ordering F2-32 (R3m). The real (top) and imaginary (bottom) diagonal parts of the dielectric tensor from independent transitions in r²SCAN+rVV10, moved up by 0.41 eV to HSE06's gap, smoothed by 0.05 eV.

The table gives the tensor that results, in the axes above, each value as a mean over 0.02 eV. The complex index is n + ik = √ε, the absorption coefficient is α = 4πk/λ, and the reflectance face on is |(√ε − 1)/(√ε + 1)|². In the table n, k and α are those of the mean of the tensor's diagonal, and R is the mean over its three principal polarisations.

| Energy (eV) | ε₁ xx | ε₁ yy | ε₁ zz | ε₂ xx | ε₂ yy | ε₂ zz | n | k | α (1/µm) | R (%) |
| --- | --- | --- | --- | --- | --- | --- | --- | --- | --- | --- |
| 0.0 | 7.62 | 7.62 | 6.45 | 0.00 | 0.00 | 0.00 | 2.689 | 0.000 | 0.00 | 20.9 |
| 0.2 | 7.63 | 7.63 | 6.46 | 0.00 | 0.00 | 0.00 | 2.691 | 0.000 | 0.00 | 20.9 |
| 0.3 | 7.65 | 7.65 | 6.47 | 0.00 | 0.00 | 0.00 | 2.693 | 0.000 | 0.00 | 21.0 |
| 0.4 | 7.67 | 7.67 | 6.49 | 0.00 | 0.00 | 0.00 | 2.697 | 0.000 | 0.00 | 21.0 |
| 0.5 | 7.70 | 7.70 | 6.51 | 0.00 | 0.00 | 0.00 | 2.702 | 0.000 | 0.00 | 21.1 |
| 0.6 | 7.73 | 7.73 | 6.53 | 0.00 | 0.00 | 0.00 | 2.708 | 0.000 | 0.00 | 21.2 |
| 0.7 | 7.78 | 7.78 | 6.56 | 0.00 | 0.00 | 0.00 | 2.715 | 0.000 | 0.00 | 21.3 |
| 0.8 | 7.83 | 7.83 | 6.59 | 0.00 | 0.00 | 0.00 | 2.724 | 0.000 | 0.00 | 21.4 |
| 0.9 | 7.89 | 7.89 | 6.63 | 0.00 | 0.00 | 0.00 | 2.733 | 0.000 | 0.00 | 21.5 |
| 1.0 | 7.97 | 7.97 | 6.67 | 0.00 | 0.00 | 0.00 | 2.745 | 0.000 | 0.00 | 21.7 |
| 1.1 | 8.05 | 8.05 | 6.72 | 0.00 | 0.00 | 0.00 | 2.758 | 0.000 | 0.00 | 21.8 |
| 1.2 | 8.15 | 8.15 | 6.77 | 0.00 | 0.00 | 0.00 | 2.773 | 0.000 | 0.00 | 22.0 |
| 1.3 | 8.28 | 8.28 | 6.84 | 0.01 | 0.01 | 0.00 | 2.792 | 0.001 | 0.02 | 22.3 |
| 1.4 | 8.41 | 8.41 | 6.91 | 0.05 | 0.05 | 0.00 | 2.812 | 0.006 | 0.09 | 22.5 |
| 1.5 | 8.52 | 8.52 | 6.99 | 0.10 | 0.10 | 0.00 | 2.830 | 0.012 | 0.19 | 22.8 |
| 1.6 | 8.60 | 8.60 | 7.08 | 0.11 | 0.11 | 0.00 | 2.845 | 0.013 | 0.20 | 23.0 |
| 1.7 | 8.80 | 8.80 | 7.18 | 0.05 | 0.05 | 0.01 | 2.875 | 0.007 | 0.12 | 23.3 |
| 1.8 | 9.07 | 9.07 | 7.30 | 0.10 | 0.10 | 0.02 | 2.912 | 0.013 | 0.23 | 23.8 |
| 1.9 | 9.34 | 9.34 | 7.43 | 0.23 | 0.23 | 0.04 | 2.950 | 0.028 | 0.53 | 24.3 |
| 2.0 | 9.53 | 9.53 | 7.57 | 0.37 | 0.37 | 0.05 | 2.979 | 0.045 | 0.90 | 24.7 |
| 2.1 | 9.72 | 9.72 | 7.75 | 0.48 | 0.48 | 0.05 | 3.011 | 0.055 | 1.18 | 25.1 |
| 2.2 | 10.01 | 10.01 | 8.08 | 0.44 | 0.44 | 0.06 | 3.061 | 0.051 | 1.14 | 25.7 |
| 2.3 | 10.61 | 10.61 | 8.55 | 0.58 | 0.58 | 0.52 | 3.152 | 0.089 | 2.08 | 26.8 |
| 2.4 | 11.36 | 11.36 | 8.03 | 1.13 | 1.13 | 1.17 | 3.207 | 0.179 | 4.34 | 27.4 |
| 2.5 | 11.48 | 11.48 | 7.78 | 2.39 | 2.39 | 0.53 | 3.213 | 0.275 | 6.97 | 27.6 |
| 2.6 | 10.93 | 10.93 | 8.36 | 2.87 | 2.87 | 0.50 | 3.190 | 0.326 | 8.59 | 27.7 |
| 2.7 | 10.69 | 10.69 | 8.41 | 3.14 | 3.14 | 0.84 | 3.173 | 0.373 | 10.22 | 27.6 |
| 2.8 | 10.62 | 10.62 | 8.32 | 3.42 | 3.42 | 0.58 | 3.164 | 0.391 | 11.10 | 27.6 |
| 2.9 | 10.06 | 10.06 | 8.95 | 3.71 | 3.71 | 0.32 | 3.140 | 0.410 | 12.07 | 27.7 |
| 3.0 | 9.90 | 9.90 | 9.68 | 3.36 | 3.36 | 0.80 | 3.160 | 0.397 | 12.07 | 27.8 |
| 3.1 | 9.96 | 9.96 | 9.61 | 3.24 | 3.24 | 1.43 | 3.165 | 0.417 | 13.09 | 27.8 |
| 3.2 | 10.31 | 10.31 | 9.51 | 2.90 | 2.90 | 1.52 | 3.192 | 0.382 | 12.39 | 28.0 |
| 3.3 | 10.78 | 10.78 | 9.71 | 3.35 | 3.35 | 1.22 | 3.254 | 0.405 | 13.56 | 28.8 |
| 3.4 | 10.85 | 10.85 | 10.42 | 2.94 | 2.94 | 1.37 | 3.292 | 0.367 | 12.63 | 29.1 |
| 3.5 | 12.30 | 12.30 | 10.93 | 2.92 | 2.92 | 1.68 | 3.461 | 0.362 | 12.86 | 30.9 |
| 3.6 | 13.50 | 13.50 | 11.51 | 4.61 | 4.61 | 2.12 | 3.621 | 0.522 | 19.05 | 33.0 |
| 3.7 | 12.75 | 12.75 | 12.28 | 6.06 | 6.06 | 2.51 | 3.612 | 0.675 | 25.33 | 33.6 |
| 3.8 | 12.53 | 12.53 | 13.29 | 6.15 | 6.15 | 3.87 | 3.651 | 0.738 | 28.44 | 34.2 |
| 3.9 | 12.99 | 12.99 | 13.14 | 6.79 | 6.79 | 5.74 | 3.714 | 0.867 | 34.27 | 35.3 |
| 4.0 | 13.00 | 13.00 | 12.09 | 7.91 | 7.91 | 6.76 | 3.705 | 1.016 | 41.19 | 36.0 |
| 4.1 | 12.68 | 12.68 | 11.74 | 8.57 | 8.57 | 6.79 | 3.680 | 1.084 | 45.04 | 36.2 |
| 4.2 | 13.02 | 13.02 | 12.11 | 8.94 | 8.94 | 7.55 | 3.741 | 1.133 | 48.22 | 37.0 |
| 4.3 | 14.05 | 14.05 | 11.78 | 10.72 | 10.72 | 9.06 | 3.875 | 1.312 | 57.18 | 39.1 |
| 4.4 | 13.23 | 13.23 | 10.67 | 13.50 | 13.50 | 9.86 | 3.861 | 1.591 | 70.95 | 40.8 |
| 4.5 | 11.51 | 11.51 | 10.30 | 15.63 | 15.63 | 10.23 | 3.797 | 1.821 | 83.05 | 42.1 |
| 4.6 | 7.59 | 7.59 | 9.71 | 17.26 | 17.26 | 11.64 | 3.591 | 2.143 | 99.92 | 44.0 |
| 4.7 | 4.51 | 4.51 | 7.89 | 14.33 | 14.33 | 12.55 | 3.201 | 2.146 | 102.23 | 42.7 |
| 4.8 | 5.34 | 5.34 | 6.09 | 12.39 | 12.39 | 12.31 | 3.095 | 1.997 | 97.16 | 40.4 |
| 4.9 | 6.51 | 6.51 | 4.76 | 12.41 | 12.41 | 11.64 | 3.119 | 1.949 | 96.80 | 40.0 |
| 5.0 | 6.81 | 6.81 | 4.10 | 14.09 | 14.09 | 10.18 | 3.161 | 2.022 | 102.49 | 40.8 |
| 5.1 | 5.67 | 5.67 | 5.08 | 15.74 | 15.74 | 9.57 | 3.178 | 2.152 | 111.24 | 41.9 |
| 5.2 | 2.94 | 2.94 | 5.14 | 16.77 | 16.77 | 10.74 | 3.073 | 2.402 | 126.61 | 44.6 |
| 5.3 | 0.96 | 0.96 | 3.78 | 15.34 | 15.34 | 10.98 | 2.821 | 2.461 | 132.20 | 45.1 |
| 5.4 | 0.09 | 0.09 | 3.15 | 15.22 | 15.22 | 10.22 | 2.712 | 2.499 | 136.78 | 45.4 |
| 5.5 | -2.17 | -2.17 | 3.20 | 14.23 | 14.23 | 9.89 | 2.491 | 2.566 | 143.06 | 46.7 |
| 5.6 | -3.02 | -3.02 | 3.09 | 11.86 | 11.86 | 10.12 | 2.274 | 2.481 | 140.80 | 46.6 |
| 5.7 | -2.20 | -2.20 | 2.39 | 10.24 | 10.24 | 10.19 | 2.188 | 2.337 | 135.01 | 44.7 |
| 5.8 | -1.77 | -1.77 | 2.07 | 10.15 | 10.15 | 9.77 | 2.184 | 2.294 | 134.87 | 43.7 |
| 5.9 | -1.83 | -1.83 | 1.81 | 9.87 | 9.87 | 9.86 | 2.152 | 2.292 | 137.03 | 43.8 |
| 6.0 | -2.29 | -2.29 | 1.21 | 9.68 | 9.68 | 9.61 | 2.073 | 2.329 | 141.62 | 44.6 |
| 6.1 | -2.75 | -2.75 | 0.96 | 8.67 | 8.67 | 9.10 | 1.927 | 2.287 | 141.37 | 44.8 |
| 6.2 | -2.13 | -2.13 | 1.22 | 7.73 | 7.73 | 8.92 | 1.894 | 2.146 | 134.83 | 42.5 |
| 6.3 | -1.59 | -1.59 | 0.88 | 8.04 | 8.04 | 9.33 | 1.967 | 2.153 | 137.46 | 42.0 |
| 6.4 | -2.21 | -2.21 | 0.28 | 8.07 | 8.07 | 8.94 | 1.883 | 2.219 | 143.97 | 43.6 |
| 6.5 | -2.34 | -2.34 | 0.29 | 7.36 | 7.36 | 8.76 | 1.803 | 2.171 | 143.03 | 43.3 |
| 6.6 | -2.23 | -2.23 | -0.11 | 6.85 | 6.85 | 8.61 | 1.742 | 2.135 | 142.83 | 43.0 |
| 6.7 | -1.72 | -1.72 | -0.01 | 6.43 | 6.43 | 8.38 | 1.736 | 2.040 | 138.54 | 41.0 |
| 6.8 | -1.28 | -1.28 | -0.28 | 6.75 | 6.75 | 8.67 | 1.803 | 2.049 | 141.22 | 40.4 |
| 6.9 | -1.59 | -1.59 | -0.81 | 7.03 | 7.03 | 8.47 | 1.775 | 2.116 | 148.01 | 41.9 |
| 7.0 | -1.64 | -1.64 | -1.07 | 6.71 | 6.71 | 8.28 | 1.721 | 2.101 | 149.04 | 41.9 |
| 7.1 | -1.50 | -1.50 | -1.46 | 7.17 | 7.17 | 8.03 | 1.748 | 2.132 | 153.39 | 42.2 |
| 7.2 | -2.32 | -2.32 | -1.62 | 7.29 | 7.29 | 7.62 | 1.673 | 2.210 | 161.30 | 44.4 |
| 7.3 | -2.69 | -2.69 | -1.67 | 6.79 | 6.79 | 7.39 | 1.585 | 2.205 | 163.17 | 45.2 |
| 7.4 | -2.85 | -2.85 | -1.66 | 6.50 | 6.50 | 7.22 | 1.535 | 2.194 | 164.55 | 45.6 |
| 7.5 | -3.03 | -3.03 | -1.63 | 6.21 | 6.21 | 7.34 | 1.501 | 2.195 | 166.83 | 46.1 |
| 7.6 | -3.28 | -3.28 | -2.04 | 5.93 | 5.93 | 7.71 | 1.459 | 2.236 | 172.20 | 47.7 |
| 7.7 | -3.42 | -3.42 | -2.95 | 5.31 | 5.31 | 7.61 | 1.348 | 2.254 | 175.90 | 49.6 |
| 7.8 | -3.04 | -3.04 | -3.47 | 4.97 | 4.97 | 6.99 | 1.284 | 2.198 | 173.75 | 49.0 |
| 7.9 | -3.06 | -3.06 | -3.87 | 5.15 | 5.15 | 6.58 | 1.268 | 2.221 | 177.84 | 49.6 |
| 8.0 | -3.43 | -3.43 | -4.30 | 4.89 | 4.89 | 5.87 | 1.159 | 2.251 | 182.48 | 52.3 |
| 8.1 | -3.52 | -3.52 | -4.41 | 4.45 | 4.45 | 5.14 | 1.054 | 2.220 | 182.29 | 53.8 |
| 8.2 | -3.49 | -3.49 | -4.43 | 4.02 | 4.02 | 4.39 | 0.954 | 2.172 | 180.52 | 55.2 |
| 8.3 | -3.32 | -3.32 | -4.21 | 3.67 | 3.67 | 3.63 | 0.875 | 2.093 | 176.09 | 55.6 |
| 8.4 | -3.15 | -3.15 | -3.69 | 3.50 | 3.50 | 3.10 | 0.838 | 2.009 | 171.02 | 54.8 |
| 8.5 | -3.07 | -3.07 | -3.24 | 3.31 | 3.31 | 2.91 | 0.816 | 1.949 | 167.87 | 54.1 |
| 8.6 | -2.96 | -2.96 | -2.93 | 3.14 | 3.14 | 2.86 | 0.804 | 1.896 | 165.24 | 53.1 |
| 8.7 | -2.87 | -2.87 | -2.82 | 3.04 | 3.04 | 2.77 | 0.791 | 1.865 | 164.48 | 52.7 |
| 8.8 | -2.89 | -2.89 | -2.61 | 2.91 | 2.91 | 2.62 | 0.765 | 1.839 | 164.04 | 52.9 |
| 8.9 | -2.85 | -2.85 | -2.45 | 2.65 | 2.65 | 2.59 | 0.729 | 1.803 | 162.66 | 53.2 |
| 9.0 | -2.73 | -2.73 | -2.37 | 2.46 | 2.46 | 2.55 | 0.706 | 1.764 | 160.93 | 53.1 |
| 9.1 | -2.61 | -2.61 | -2.35 | 2.25 | 2.25 | 2.43 | 0.670 | 1.724 | 158.97 | 53.5 |
| 9.2 | -2.39 | -2.39 | -2.22 | 2.13 | 2.13 | 2.29 | 0.657 | 1.662 | 155.00 | 52.3 |
| 9.3 | -2.25 | -2.25 | -2.15 | 2.11 | 2.11 | 2.27 | 0.664 | 1.629 | 153.57 | 51.1 |
| 9.4 | -2.20 | -2.20 | -2.15 | 2.08 | 2.08 | 2.15 | 0.651 | 1.616 | 153.92 | 51.2 |
| 9.5 | -2.16 | -2.16 | -2.08 | 1.94 | 1.94 | 1.98 | 0.616 | 1.585 | 152.59 | 51.9 |
| 9.6 | -1.99 | -1.99 | -1.97 | 1.83 | 1.83 | 1.81 | 0.596 | 1.529 | 148.80 | 51.2 |
| 9.7 | -1.84 | -1.84 | -1.80 | 1.85 | 1.85 | 1.69 | 0.606 | 1.481 | 145.62 | 49.2 |
| 9.8 | -1.84 | -1.84 | -1.62 | 1.90 | 1.90 | 1.62 | 0.617 | 1.466 | 145.59 | 48.2 |
| 9.9 | -1.88 | -1.88 | -1.46 | 1.80 | 1.80 | 1.60 | 0.598 | 1.449 | 145.38 | 48.5 |
| 10.0 | -1.80 | -1.80 | -1.35 | 1.68 | 1.68 | 1.64 | 0.589 | 1.414 | 143.30 | 47.8 |
| 10.1 | -1.72 | -1.72 | -1.33 | 1.60 | 1.60 | 1.64 | 0.581 | 1.389 | 142.21 | 47.5 |
| 10.2 | -1.62 | -1.62 | -1.24 | 1.54 | 1.54 | 1.55 | 0.572 | 1.349 | 139.45 | 46.6 |
| 10.3 | -1.53 | -1.53 | -1.10 | 1.52 | 1.52 | 1.56 | 0.584 | 1.314 | 137.22 | 44.8 |
| 10.4 | -1.47 | -1.47 | -1.02 | 1.53 | 1.53 | 1.57 | 0.597 | 1.293 | 136.32 | 43.4 |
| 10.5 | -1.47 | -1.47 | -0.89 | 1.52 | 1.52 | 1.64 | 0.609 | 1.283 | 136.56 | 42.5 |
| 10.6 | -1.45 | -1.45 | -0.92 | 1.43 | 1.43 | 1.77 | 0.603 | 1.280 | 137.47 | 43.1 |
| 10.7 | -1.34 | -1.34 | -0.96 | 1.37 | 1.37 | 1.75 | 0.597 | 1.253 | 135.92 | 42.5 |
| 10.8 | -1.26 | -1.26 | -0.94 | 1.40 | 1.40 | 1.78 | 0.616 | 1.238 | 135.52 | 41.0 |
| 10.9 | -1.24 | -1.24 | -1.01 | 1.44 | 1.44 | 1.80 | 0.625 | 1.248 | 137.91 | 40.8 |
| 11.0 | -1.27 | -1.27 | -1.04 | 1.44 | 1.44 | 1.78 | 0.617 | 1.256 | 140.06 | 41.4 |
| 11.1 | -1.31 | -1.31 | -1.12 | 1.42 | 1.42 | 1.77 | 0.604 | 1.270 | 142.91 | 42.6 |
| 11.5 | -1.22 | -1.22 | -1.18 | 1.07 | 1.07 | 1.42 | 0.494 | 1.204 | 140.31 | 46.7 |
| 12.0 | -0.94 | -0.94 | -0.99 | 0.87 | 0.87 | 1.13 | 0.444 | 1.074 | 130.65 | 45.4 |
| 12.5 | -0.79 | -0.79 | -0.77 | 0.75 | 0.75 | 0.88 | 0.409 | 0.975 | 123.50 | 44.4 |
| 13.0 | -0.58 | -0.58 | -0.59 | 0.71 | 0.71 | 0.85 | 0.431 | 0.876 | 115.37 | 38.8 |
| 13.5 | -0.49 | -0.49 | -0.48 | 0.66 | 0.66 | 0.77 | 0.425 | 0.817 | 111.81 | 37.1 |
| 14.0 | -0.39 | -0.39 | -0.39 | 0.56 | 0.56 | 0.64 | 0.394 | 0.741 | 105.11 | 36.9 |
| 14.5 | -0.28 | -0.28 | -0.31 | 0.49 | 0.49 | 0.59 | 0.391 | 0.664 | 97.63 | 34.3 |
| 15.0 | -0.16 | -0.16 | -0.21 | 0.46 | 0.46 | 0.53 | 0.412 | 0.590 | 89.75 | 29.7 |
| 15.5 | -0.11 | -0.11 | -0.12 | 0.42 | 0.42 | 0.45 | 0.407 | 0.528 | 82.98 | 27.9 |
| 16.0 | -0.02 | -0.02 | -0.02 | 0.39 | 0.39 | 0.43 | 0.439 | 0.459 | 74.41 | 23.1 |
| 16.5 | 0.07 | 0.07 | 0.08 | 0.41 | 0.41 | 0.43 | 0.497 | 0.419 | 70.06 | 17.7 |
| 17.0 | 0.08 | 0.08 | 0.10 | 0.40 | 0.40 | 0.43 | 0.503 | 0.407 | 70.12 | 17.0 |
| 17.5 | 0.12 | 0.12 | 0.11 | 0.34 | 0.34 | 0.40 | 0.498 | 0.365 | 64.67 | 16.2 |
| 18.0 | 0.17 | 0.17 | 0.15 | 0.33 | 0.33 | 0.36 | 0.523 | 0.329 | 59.96 | 13.8 |
| 18.5 | 0.21 | 0.21 | 0.23 | 0.32 | 0.32 | 0.34 | 0.553 | 0.294 | 55.22 | 11.5 |
| 19.0 | 0.24 | 0.24 | 0.24 | 0.31 | 0.31 | 0.32 | 0.566 | 0.279 | 53.70 | 10.5 |
| 19.5 | 0.25 | 0.25 | 0.26 | 0.28 | 0.28 | 0.31 | 0.565 | 0.255 | 50.35 | 10.1 |
| 20.0 | 0.29 | 0.29 | 0.30 | 0.23 | 0.23 | 0.27 | 0.579 | 0.210 | 42.49 | 8.7 |
| 20.5 | 0.36 | 0.36 | 0.37 | 0.21 | 0.21 | 0.25 | 0.628 | 0.179 | 37.18 | 6.4 |
| 21.0 | 0.38 | 0.38 | 0.40 | 0.25 | 0.25 | 0.29 | 0.656 | 0.200 | 42.51 | 5.7 |
| 21.5 | 0.39 | 0.39 | 0.38 | 0.23 | 0.23 | 0.28 | 0.649 | 0.193 | 42.15 | 5.8 |
| 22.0 | 0.40 | 0.40 | 0.35 | 0.22 | 0.22 | 0.26 | 0.643 | 0.182 | 40.54 | 5.9 |
| 22.5 | 0.40 | 0.40 | 0.38 | 0.19 | 0.19 | 0.20 | 0.646 | 0.152 | 34.56 | 5.4 |
| 23.0 | 0.44 | 0.44 | 0.42 | 0.17 | 0.17 | 0.17 | 0.667 | 0.126 | 29.47 | 4.5 |

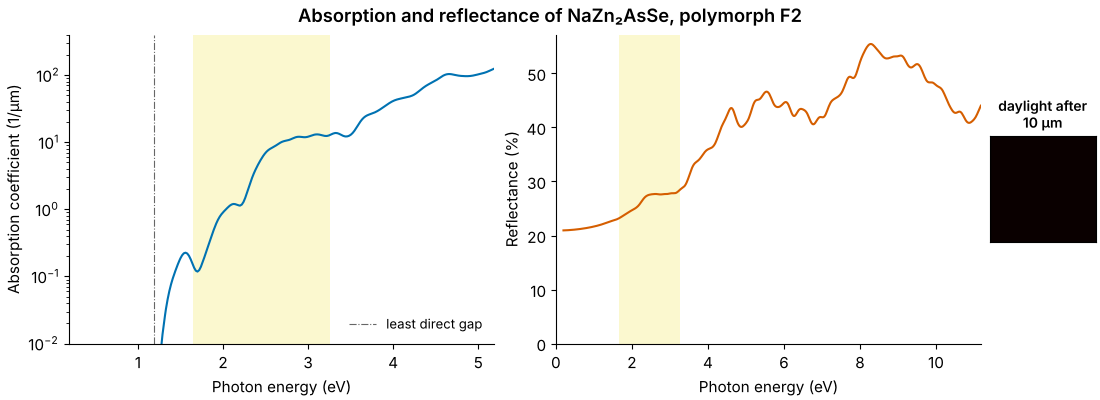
Ordering F2-32 (R3m). The absorption coefficient of the mean permittivity (left), and the reflectance face on as a mean over polarisations, smoothed by 0.05 eV (middle), moved up by 0.41 eV to HSE06's gap. Yellow marks the visible range. The square is the colour of daylight after 10 µm of the crystal, with no loss to reflection.

Daylight that has passed 10 µm of the crystal has the CIELAB coordinates L* 0, a* 3, b* 1, which is black. With no shift it has L* 0, a* 0, b* 0, which is black. Daylight and the eye are the CIE's standards, D65 and the observer of 1931.

These are the most prominent peaks of the mean ε₂ between bands below 11 eV, after smoothing by 0.1 eV. The shares are those of the transitions within 0.25 eV of each, by the shells on which they start and end.

| Energy (eV) | ε₂ | Largest shares |
| --- | --- | --- |
| 4.60 | 14.24 | As p → Zn s 14%, As p → Zn p 9% and Se p → Zn s 8% |
| 5.22 | 14.11 | Se p → Zn s 13% and As p → Zn s 10% |

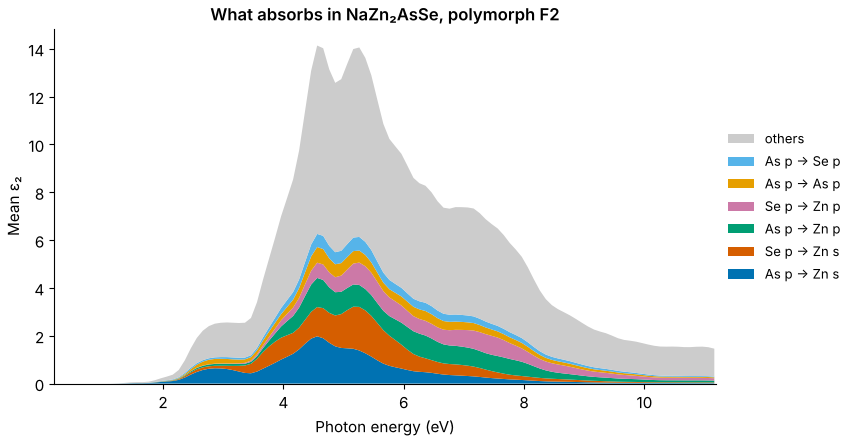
Ordering F2-32 (R3m). The mean ε₂, moved up by 0.41 eV to HSE06's gap, smoothed by 0.1 eV and split by the shells on which its transitions start and end. The shares are those at the coarser mesh's points, by the states' weights in the atoms' spheres.

#### Energy loss and films

A fast electron loses energy in proportion to −Im(1/ε), which peaks at a plasmon, where ε₁ passes through zero. A peak at which ε₁ stays far from zero comes from transitions between bands, and the main plasmon can lie above the range shown. Local fields, which are left out, move such peaks, and transitions above 30 eV count here only by their static part.

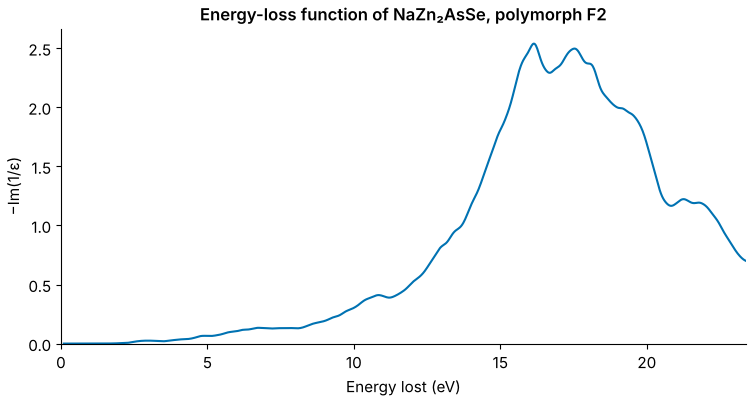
Ordering F2-32 (R3m). The loss function of the mean permittivity, as fast electrons would see it at small angles, moved up by 0.41 eV to HSE06's gap, smoothed by 0.1 eV.

| Peak (eV) | −Im(1/ε) | ε₁ there | ε₂ there |
| --- | --- | --- | --- |
| 16.14 | 2.54 | 0.01 | 0.39 |

A free-standing film of thickness d passes the share |(1 − r²) e^(iδ) / (1 − r² e^(2iδ))|² of the light, with r = (√ε − 1)/(√ε + 1) and δ = 2π √ε d/λ. The table gives it in %, for the mean permittivity.

| Wavelength (nm) | 50 nm | 200 nm | 1000 nm |
| --- | --- | --- | --- |
| 193 | 0.1 | 0.0 | 0.0 |
| 248 | 0.3 | 0.0 | 0.0 |
| 355 | 36.7 | 4.0 | 0.0 |
| 405 | 30.6 | 4.2 | 0.0 |
| 486 | 29.6 | 10.1 | 0.0 |
| 589 | 34.5 | 66.8 | 17.3 |
| 656 | 37.0 | 56.7 | 48.2 |
| 1064 | 56.5 | 97.7 | 66.2 |
| 1550 | 72.4 | 52.7 | 41.9 |
| 2500 | 86.9 | 43.5 | 75.7 |

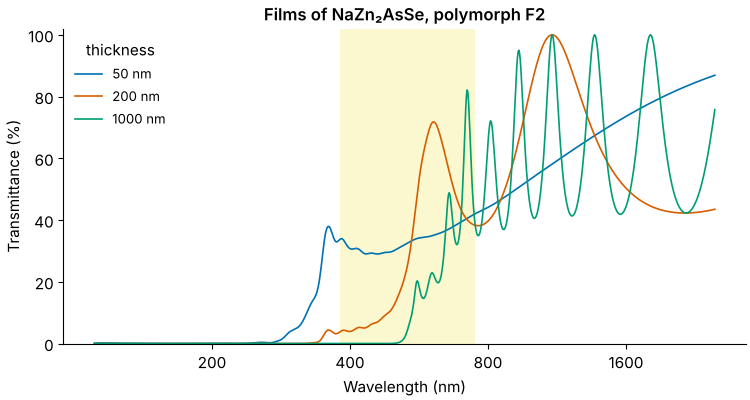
Ordering F2-32 (R3m). The transmittance of free-standing films of fine grains, with their interference fringes, moved up by 0.41 eV to HSE06's gap. Yellow marks the visible range.

#### Refractive index

Under the gap the principal indices are the roots of the tensor's eigenvalues, and the birefringence is the greatest less the least. The lattice's part, which lowers the index in the infrared, is left out.

| Wavelength (nm) | Least | Middle | Greatest | Mean | Birefringence |
| --- | --- | --- | --- | --- | --- |
| 1550 | 2.567 | 2.799 | 2.799 | 2.721 | 0.232 |
| 2500 | 2.550 | 2.774 | 2.774 | 2.700 | 0.224 |
| 5000 | 2.543 | 2.763 | 2.763 | 2.690 | 0.220 |

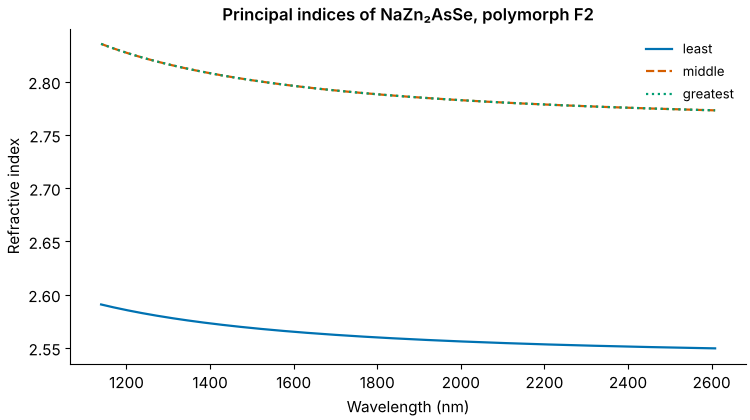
Ordering F2-32 (R3m). The three principal refractive indices where the crystal doesn't absorb by direct transitions, moved up by 0.41 eV to HSE06's gap. The lattice's part is left out.

Up to 0.89 eV the mean permittivity fits Sellmeier's form n² = 3.9190 + 3.3104 λ²/(λ² − 0.12934), with λ in µm, and misses by 2.6e-05 as a root mean square. From it come the group index, n − λ dn/dλ, and the dispersion of the group velocity, λ³/(2πc²) d²n/dλ². The lattice's part, which turns the dispersion negative in the infrared, is left out.

| Wavelength (nm) | Index | Group index | Dispersion (fs²/mm) |
| --- | --- | --- | --- |
| 1550 | 2.724 | 2.797 | 642 |
| 2500 | 2.702 | 2.728 | 360 |

#### Excitons

The band structure's run gave the edges' curvatures along x, y and z, as inverse masses in units of the free electron's: 5.580, 5.564, 0.000 for holes and 6.436, 6.436, 3.370 for electrons. Their means are 3.715 and 5.414, so the reduced mass is μ = 1/(3.715 + 5.414) = 0.110. With the electronic permittivity ε = 7.23, the hydrogen model binds an exciton by 13.606 eV × μ/ε² = 29 meV, at a radius of 0.529 Å × ε/μ = 34.9 Å. The model leaves out the masses' anisotropy, and the lattice's own screening, which would lower the binding. kT at 300 K is 25.9 meV.

#### As a solar absorber

A film of thickness d with a mirror behind it absorbs the share 1 − exp(−2αd) of each energy in the standard spectrum AM1.5G (ASTM G173, 1000 W/m²), which gives its short-circuit current J. Its dark current is taken as the emission of a perfect absorber with its gap of 1.1883 eV, without spin–orbit coupling, at 300 K: J₀ = 2πq (kT)³ (x² + 2x + 2) exp(−x)/(h³c²) = 6.58e-15 mA/cm², with q the electron's charge and x the gap over kT. So a weak edge lowers the current, and isn't allowed to raise the open-circuit voltage, V = kT ln(J/J₀ + 1)/q. The efficiency is the greatest power on the diode's curve, J × V × the fill factor, over the sunlight's. All the sunlight above the gap would give 40.6 mA/cm² and 33.4%, which is Shockley and Queisser's limit. Defects, reflection and transport are left out.

| Thickness (nm) | J (mA/cm²) | Share of the light above the gap (%) | V (V) | Fill factor | Efficiency (%) |
| --- | --- | --- | --- | --- | --- |
| 50 | 6.20 | 15 | 0.891 | 0.871 | 4.8 |
| 100 | 9.17 | 23 | 0.901 | 0.872 | 7.2 |
| 200 | 12.28 | 30 | 0.909 | 0.873 | 9.7 |
| 500 | 16.96 | 42 | 0.917 | 0.874 | 13.6 |
| 1000 | 21.19 | 52 | 0.923 | 0.875 | 17.1 |
| 2000 | 25.67 | 63 | 0.928 | 0.875 | 20.8 |
| 5000 | 31.36 | 77 | 0.933 | 0.876 | 25.6 |

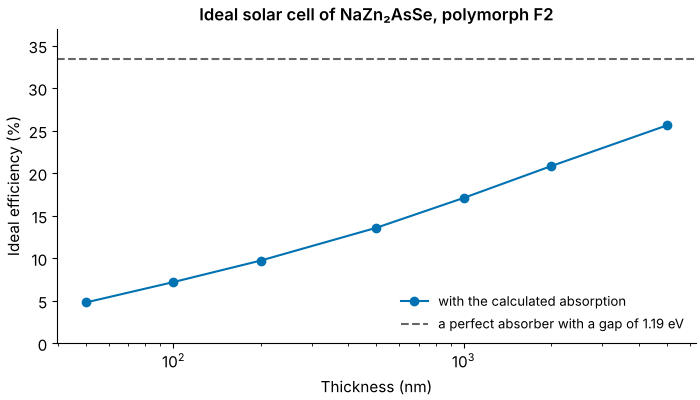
Ordering F2-32 (R3m). An ideal solar cell's efficiency against the film's thickness, with two passes of the light and a perfect absorber's dark current.

#### Error bars

Each value was found again from the coarser mesh's spectrum, and with the gap raised by its own error bar. Its error bar is the root of the sum of the two changes' squares. That covers the sampling of the Brillouin zone alone, and not along a₃, where both meshes have the same count. The last column has each value with r²SCAN+rVV10's own gap, and so shows how much it hangs on the functional. Neither covers excitons, local fields or the lattice's motion.

|  | Finer mesh | Coarser mesh | Gap raised by its error bar | ± | With no shift |
| --- | --- | --- | --- | --- | --- |
| Mean electronic permittivity after the shift | 7.229 | 7.112 | 7.229 | 0.117 | 7.788 |
| Least principal permittivity | 6.454 | 6.452 | 6.454 | 0.002 | 6.899 |
| Greatest principal permittivity | 7.617 | 7.443 | 7.617 | 0.174 | 8.232 |
| Mean index at 1550 nm | 2.7213 | 2.6977 | 2.7213 | 0.0237 | – |
| Birefringence at 1550 nm without local fields | 0.2318 | 0.1972 | 0.2318 | 0.0345 | – |
| Energy at which absorption first reaches 1 per µm (eV) | 2.034 | 2.198 | 2.034 | 0.164 | 1.823 |
| Absorption 0.5 eV above the least direct gap (1/µm) | 0.12 | 0.25 | 0.12 | 0.13 | 0.09 |
| Absorption 1 eV above the least direct gap (1/µm) | 1.14 | 0.95 | 1.14 | 0.19 | 0.91 |
| Ideal solar efficiency of a 500 nm film (%) | 13.59 | 10.82 | 13.59 | 2.78 | 11.67 |
| Ideal solar efficiency of a 2 µm film (%) | 20.84 | 16.81 | 20.84 | 4.03 | 16.83 |
| Solar limit of a perfect absorber with the same gap (%) | 33.40 | 33.40 | 33.40 | 0.00 | 25.54 |
| Reflectance at 589 nm (%) | 25.08 | 24.68 | 25.08 | 0.40 | 28.07 |

The error bar of HSE06's gaps is the 0.0001 eV between its two meshes, and covers the mesh alone.

### Means over the orderings

The weights are scaled to add to one: 0.449, 0.233, 0.182 and 0.137. The spread is the weighted standard deviation, and the error bar is the weighted mean of the orderings' own.

|  | F2-56 (Cm) | F2-17 (P1) | F2-37 (Cm) | F2-32 (R3m) | Weighted mean | Spread |
| --- | --- | --- | --- | --- | --- | --- |
| Gap in r²SCAN+rVV10 (eV) | 0.75 | 0.80 | 0.77 | 0.78 | 0.77 | 0.02 |
| Least direct gap in r²SCAN+rVV10 (eV) | 0.75 | 0.80 | 0.77 | 0.78 | 0.77 | 0.02 |
| Gap in HSE06 (eV) | 1.17 | 1.21 | 1.19 | 1.19 | 1.18 ± 0.03 | 0.02 |
| Least direct gap after the shift (eV) | 1.17 | 1.21 | 1.19 | 1.19 | 1.18 ± 0.03 | 0.02 |
| Change of the gap by spin–orbit coupling (eV) | -0.09 | -0.09 | -0.09 | -0.09 | -0.09 | 0.00 |
| Gap in HSE06 with r²SCAN's spin–orbit change (eV) | 1.08 | 1.12 | 1.10 | 1.10 | 1.10 ± 0.03 | 0.02 |
| Mean electronic permittivity after the shift | 7.22 | 7.11 | 7.13 | 7.23 | 7.18 ± 0.24 | 0.05 |
| Most that the missing bands could add to it, by the sum rule | 0.77 | 0.78 | 0.77 | 0.78 | 0.77 | 0.00 |
| Least principal permittivity | 6.48 | 6.44 | 6.49 | 6.45 | 6.47 ± 0.46 | 0.02 |
| Greatest principal permittivity | 7.71 | 7.86 | 7.86 | 7.62 | 7.76 ± 0.28 | 0.09 |
| Mean permittivity with no shift | 7.78 | 7.64 | 7.66 | 7.79 | 7.73 | 0.06 |
| Mean index at 1550 nm | 2.719 | 2.696 | 2.700 | 2.721 | 2.710 ± 0.052 | 0.011 |
| Birefringence at 1550 nm without local fields | 0.246 | 0.281 | 0.272 | 0.232 | 0.257 ± 0.141 | 0.018 |
| Energy at which absorption first reaches 1 per µm (eV) | 2.07 | 2.21 | 2.21 | 2.03 | 2.12 ± 0.35 | 0.07 |
| Absorption 0.5 eV above the least direct gap (1/µm) | 0.1 | 0.3 | 0.3 | 0.1 | 0.2 ± 0.2 | 0.1 |
| Absorption 1 eV above the least direct gap (1/µm) | 1.2 | 1.0 | 0.8 | 1.1 | 1.1 ± 0.7 | 0.1 |
| Exciton's binding in the hydrogen model (meV) | 34 | 33 | 31 | 29 | 32 | 2 |
| Exciton's radius in the hydrogen model (Å) | 29.7 | 30.4 | 32.3 | 34.9 | 31.0 | 1.8 |
| Ideal solar efficiency of a 500 nm film (%) | 12.4 | 11.0 | 11.1 | 13.6 | 12.0 ± 4.2 | 0.9 |
| Ideal solar efficiency of a 2 µm film (%) | 19.4 | 17.2 | 17.4 | 20.8 | 18.7 ± 6.2 | 1.3 |
| Solar limit of a perfect absorber with the same gap (%) | 33.5 | 33.3 | 33.4 | 33.4 | 33.4 ± 0.1 | 0.1 |
| Reflectance at 589 nm (%) | 25.1 | 24.6 | 24.6 | 25.1 | 24.9 ± 1.2 | 0.2 |

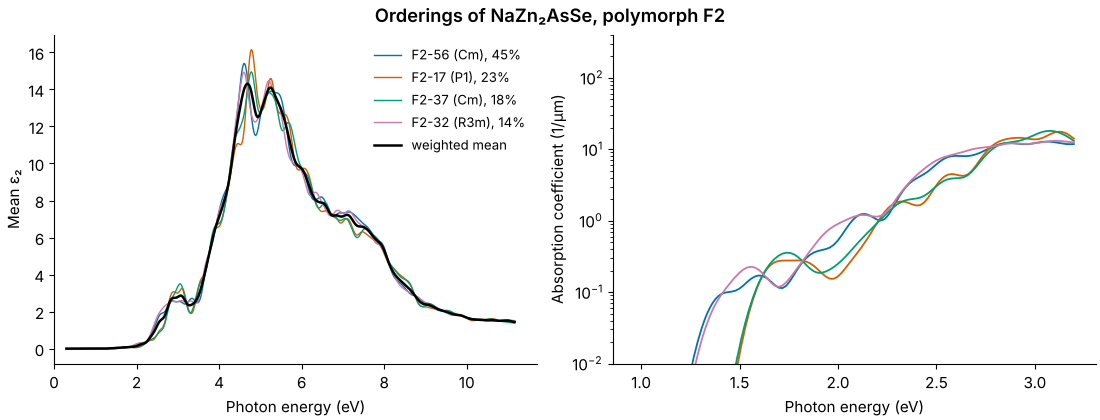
The mean ε₂ of each ordering, with the weight that it stands for at 300 K, and their weighted mean, smoothed by 0.05 eV (left), and each one's absorption near its edge (right). Any shift is each ordering's own.

### Limits

The shift rests on HSE06. Another hybrid can give another gap, which the error bars don't cover.

Local fields differ between the axes, so they can change the birefringence by far more than its error bar here. A self-consistent response to a field includes them, and this spectrum doesn't.

Gaussians at a few k-points give the absorption just above the edge as separate bumps, and what they spill under the least direct gap is cut from ε₂ but kept in ε₁. So the onset and any thin film's efficiency are rough.



Further known sources of error: the limited number of empty bands.

## The gap against temperature of NaZn2AsSe in polymorph F2

Structure: F2-32 (R3m), 30 atoms, which stands for 14% of the polymorph's weight at 300 K; these results are for that ordering alone

Atoms move even at 0 K, and that moves the band edges. The shift is found here by freezing the motion. In a supercell every phonon is given its root mean square amplitude at a temperature, with a random sign, and DFT gives the levels of that one arrangement. Each pattern of signs is calculated forward and reversed, which cancels every term that is odd in the displacements, and several patterns show how much is left of the cross terms between modes. The same signs serve at every temperature. Freezing the atoms is sound between levels that lie far more than a phonon's energy apart, and is rough for closer ones.

The levels are from VASP with r²SCAN+rVV10 at a cutoff of 500 eV. The density is summed at the one wave vector (¼, ¼, ¼) of the supercell, which can split degenerate levels a little, and the wave vectors of the band edges are added with no weight. The weighted point alone sets the Fermi level, so the occupations that VASP prints at the others mean nothing, and the edges are found by counting bands. Only differences from the same supercell at rest are used. A single edge's shift is measured from the cell's mean electrostatic potential, and only the gap's is free of that reference.

### The supercells and their phonons

A displaced supercell samples only the phonons whose waves fit it, so it should be wide in every direction. Among the multiples of the cell of its size, the roundest was taken, and a smaller one to show how much the size matters.

| Supercell | Atoms | Rows, in the cell's vectors | Lengths (Å) | Volume (Å³) |
| --- | --- | --- | --- | --- |
| Main | 120 | 2 −2 0; −2 0 0; 0 0 −1 | 8.19, 8.19, 43.77 | 2541 |
| Small | 30 | 1 −1 0; −1 0 0; 0 0 −1 | 4.10, 4.10, 43.77 | 635 |

The phonons come from PET-MAD, a potential learned from r²SCAN, which is the one meant here unless another is named, by displacements of 0.02 Å at DFT's lattice. Its atoms were first relaxed, and moved by at most 0.067 Å. The modes are then laid on DFT's own positions. All of that took 88 s of wall time on 16 virtual x86-64 CPUs, loading included. The main supercell has 357 modes besides the translations, all real. Their frequencies in THz are:

```
0.43 0.43 0.46 0.46 0.79 0.79 0.82 0.82 0.88 0.88 1.12 1.13 1.18 1.20 1.20 1.37
1.38 1.41 1.42 1.44 1.44 1.47 1.50 1.52 1.52 1.53 1.53 1.54 1.54 1.55 1.58 1.59
1.59 1.60 1.61 1.64 1.64 1.65 1.66 1.67 1.67 1.68 1.69 1.69 1.72 1.73 1.73 1.73
1.73 1.73 1.74 1.74 1.75 1.77 1.78 1.78 1.79 1.80 1.81 1.87 1.88 1.93 1.94 1.95
1.96 1.97 2.03 2.03 2.04 2.05 2.10 2.11 2.13 2.14 2.23 2.23 2.25 2.29 2.31 2.31
2.31 2.32 2.32 2.33 2.33 2.34 2.35 2.37 2.37 2.37 2.38 2.38 2.39 2.42 2.42 2.43
2.43 2.44 2.45 2.45 2.45 2.46 2.73 2.74 2.74 2.82 2.83 2.83 2.95 2.95 2.96 2.98
2.99 2.99 3.04 3.05 3.06 3.14 3.15 3.15 3.20 3.21 3.21 3.21 3.25 3.37 3.38 3.41
3.67 3.69 3.69 3.73 3.73 3.82 3.82 3.83 3.84 3.85 3.85 3.87 3.87 3.87 3.87 3.88
3.90 3.90 3.93 3.94 4.09 4.09 4.11 4.15 4.16 4.16 4.21 4.26 4.26 4.27 4.29 4.29
4.30 4.30 4.30 4.32 4.32 4.32 4.33 4.33 4.34 4.34 4.39 4.41 4.42 4.43 4.45 4.45
4.46 4.46 4.46 4.47 4.48 4.49 4.49 4.50 4.50 4.51 4.51 4.53 4.54 4.54 4.54 4.55
4.56 4.58 4.58 4.58 4.58 4.60 4.64 4.65 4.65 4.66 4.66 4.66 4.66 4.67 4.68 4.68
4.68 4.70 4.71 4.71 4.71 4.72 4.72 4.72 4.73 4.73 4.73 4.73 4.74 4.75 4.76 4.76
4.78 4.84 4.85 4.85 4.92 4.94 4.95 5.01 5.01 5.02 5.06 5.06 5.08 5.11 5.12 5.12
5.16 5.17 5.17 5.19 5.22 5.23 5.23 5.27 5.28 5.28 5.31 5.32 5.32 5.34 5.34 5.35
5.35 5.36 5.36 5.38 5.38 5.38 5.40 5.40 5.41 5.44 5.45 5.46 5.51 5.55 5.55 5.57
5.61 5.62 5.62 5.63 5.76 5.77 5.78 5.94 6.01 6.04 6.05 6.05 6.12 6.46 6.46 6.47
6.49 6.51 6.52 6.55 6.55 6.56 6.57 6.59 6.60 6.61 6.61 6.62 6.67 6.67 6.68 6.75
6.85 6.89 6.94 7.01 7.09 7.09 7.10 7.18 7.19 7.20 7.20 7.21 7.21 7.24 7.25 7.26
7.26 7.30 7.30 7.31 7.51 7.51 7.52 7.68 7.70 7.70 7.74 7.75 7.76 7.76 7.76 7.77
7.78 7.79 7.80 7.81 7.82 7.84 7.85 7.86 7.86 7.86 7.87 7.87 7.90 7.92 7.92 7.93
8.23 8.25 8.27 8.32 8.35
```

A mode of angular frequency ω has the mean square amplitude σ² = (ħ/2ω) coth(ħω/2kT), in coordinates weighted by the square root of the mass. Summed over the modes, that gives each element's root mean square displacement along one axis, in pm:

| T (K) | Na | Zn | As | Se |
| --- | --- | --- | --- | --- |
| 0 | 7.5 | 5.4 | 4.6 | 4.7 |
| 75 | 9.1 | 8.0 | 7.0 | 6.9 |
| 150 | 11.7 | 10.9 | 9.4 | 9.3 |
| 300 | 16.0 | 15.2 | 13.1 | 13.0 |
| 600 | 22.4 | 21.4 | 18.4 | 18.3 |

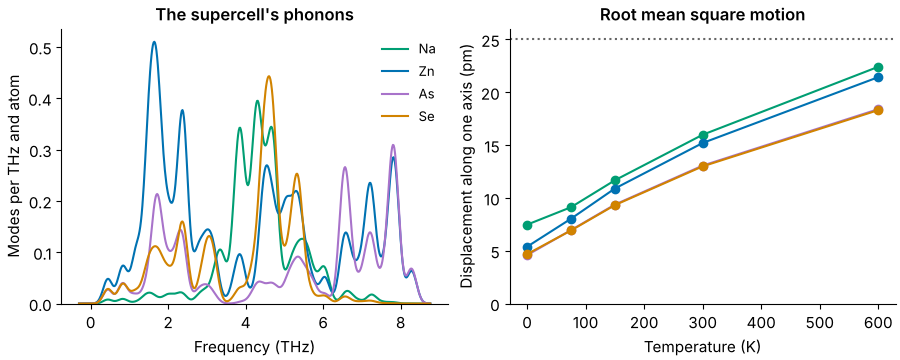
The phonons from which the supercell of 120 atoms is displaced, divided among the elements by their shares of each mode's kinetic energy (left), and each element's harmonic motion (right). Temperatures at which any element passes the dotted line aren't used.

Harmonic motion is taken as a guide only up to 25 pm, and the supercells are displaced as at 0, 300 and 600 K.

### The main supercell, of 120 atoms

At rest its 1248 electrons fill 624 bands. VASP's settings, its cycles and its levels round the gap were:

```
ENCUT = 500
EDIFF = 3.6e-05
NBANDS = 732
ISMEAR = 0
SIGMA = 0.02
METAGGA = R2SCAN
LUSE_VDW = True
BPARAM = 11.95
CPARAM = 0.0093
ISYM = -1
```

```
       N       E                     dE             d eps       ncg     rms          rms(c)
DAV:   1    -0.126584259741E+04   -0.12658E+04   -0.31794E+01  4125   0.205E+01    0.596E+00
DAV:   2    -0.126490209589E+04    0.94050E+00   -0.62158E+00  3990   0.179E+01    0.209E+00
DAV:   3    -0.126490608817E+04   -0.39923E-02   -0.11134E+00  4110   0.914E+00    0.949E-01
DAV:   4    -0.126489372096E+04    0.12367E-01   -0.21539E-01  4260   0.496E+00    0.389E-01
DAV:   5    -0.126489493438E+04   -0.12134E-02   -0.52745E-02  4500   0.134E+00    0.202E-01
DAV:   6    -0.126489393293E+04    0.10015E-02   -0.14355E-02  3780   0.875E-01    0.115E-01
DAV:   7    -0.126489240629E+04    0.15266E-02   -0.35532E-03  3885   0.598E-01    0.425E-02
DAV:   8    -0.126489192137E+04    0.48492E-03   -0.12131E-03  3660   0.230E-01    0.273E-02
DAV:   9    -0.126489175020E+04    0.17117E-03   -0.25928E-04  2730   0.147E-01    0.131E-02
DAV:  10    -0.126489162201E+04    0.12819E-03   -0.77424E-05  2310   0.703E-02    0.604E-03
DAV:  11    -0.126489158356E+04    0.38447E-04   -0.45294E-05  2010   0.481E-02    0.357E-03
DAV:  12    -0.126489157746E+04    0.61047E-05   -0.14280E-05  1740   0.246E-02
   1 F= -.12648916E+04 E0= -.12648916E+04  d E =-.179879E-44
```

```
 k-point     2 :       0.0000    0.0000    0.0000
  band No.  band energies     occupation
    619       2.8533      0.00000
    620       2.8662      0.00000
    621       2.9073      0.00000
    622       2.9205      0.00000
    623       2.9892      0.00000
    624       3.0026      0.00000
    625       3.7725      0.00000
    626       3.9735      0.00000
    627       4.0391      0.00000
    628       4.1411      0.00000
    629       4.3036      0.00000
    630       4.4633      0.00000
```
The first 12 valence levels, from the gap outwards: 3.0026 2.9892 2.9205 2.9073 2.8662 2.8533 2.8527 2.8393 2.8199 2.8061 2.7035 2.6901

In the supercell's zone the valence edge lies at Γ, and the conduction edge at Γ. The gap at rest is 3.7725 − 3.0026 = 0.7699 eV, the energy is −1264.8916 eV, and the root mean square force 0.046 eV/Å.

Vibrations mix levels that are closer than a phonon's energy, which here reaches 35 meV. So each edge is followed as the mean of a group of levels, cut off at the widest spacing that starts within 35 meV of the edge and ends beyond 35 meV. That is the mean of 2 levels within 0.013 eV for the valence edge, at 2.9959 eV, and one level for the conduction edge, at 3.7725 eV. Their separation at rest is 0.7766 eV, and its change is taken as the gap's shift.

#### Main supercell at 0 K

Pattern 1, forward: 12 cycles, energy −1263.2583 eV, root mean square force 0.292 eV/Å.

```
 k-point     2 :       0.0000    0.0000    0.0000
  band No.  band energies     occupation
    619       2.8935      0.00000
    620       2.9821      0.00000
    621       2.9883      0.00000
    622       3.0643      0.00000
    623       3.1157      0.00000
    624       3.2069      0.00000
    625       3.6667      0.00000
    626       3.8979      0.00000
    627       4.0309      0.00000
    628       4.1076      0.00000
    629       4.2373      0.00000
    630       4.5127      0.00000
```
The first 12 valence levels, from the gap outwards: 3.2069 3.1157 3.0643 2.9883 2.9821 2.8935 2.8167 2.7982 2.7038 2.6965 2.6816 2.5741

Pattern 1, reversed: 12 cycles, energy −1263.2185 eV, root mean square force 0.290 eV/Å.

```
 k-point     2 :       0.0000    0.0000    0.0000
  band No.  band energies     occupation
    619       2.9119      0.00000
    620       2.9214      0.00000
    621       3.0103      0.00000
    622       3.0289      0.00000
    623       3.0380      0.00000
    624       3.1495      0.00000
    625       3.6455      0.00000
    626       3.9726      0.00000
    627       4.0892      0.00000
    628       4.1828      0.00000
    629       4.2839      0.00000
    630       4.3704      0.00000
```
The first 12 valence levels, from the gap outwards: 3.1495 3.0380 3.0289 3.0103 2.9214 2.9119 2.8890 2.7827 2.6550 2.6264 2.5625 2.5048

Pattern 2, forward: 12 cycles, energy −1263.2443 eV, root mean square force 0.282 eV/Å.

```
 k-point     2 :       0.0000    0.0000    0.0000
  band No.  band energies     occupation
    619       2.8405      0.00000
    620       2.9313      0.00000
    621       2.9640      0.00000
    622       3.0619      0.00000
    623       3.1650      0.00000
    624       3.3152      0.00000
    625       3.7553      0.00000
    626       3.9568      0.00000
    627       4.0246      0.00000
    628       4.1396      0.00000
    629       4.2835      0.00000
    630       4.3863      0.00000
```
The first 12 valence levels, from the gap outwards: 3.3152 3.1650 3.0619 2.9640 2.9313 2.8405 2.8274 2.7357 2.7308 2.6182 2.5974 2.5430

Pattern 2, reversed: 12 cycles, energy −1263.2450 eV, root mean square force 0.291 eV/Å.

```
 k-point     2 :       0.0000    0.0000    0.0000
  band No.  band energies     occupation
    619       2.8846      0.00000
    620       2.8884      0.00000
    621       2.8911      0.00000
    622       2.9631      0.00000
    623       3.0150      0.00000
    624       3.0521      0.00000
    625       3.7589      0.00000
    626       3.9832      0.00000
    627       4.0317      0.00000
    628       4.1227      0.00000
    629       4.2832      0.00000
    630       4.4309      0.00000
```
The first 12 valence levels, from the gap outwards: 3.0521 3.0150 2.9631 2.8911 2.8884 2.8846 2.8370 2.8119 2.7652 2.7625 2.7502 2.7039

Pattern 3, forward: 12 cycles, energy −1263.2106 eV, root mean square force 0.302 eV/Å.

```
 k-point     2 :       0.0000    0.0000    0.0000
  band No.  band energies     occupation
    619       2.8330      0.00000
    620       2.8823      0.00000
    621       2.9057      0.00000
    622       2.9131      0.00000
    623       2.9504      0.00000
    624       3.0322      0.00000
    625       3.7930      0.00000
    626       4.0139      0.00000
    627       4.0851      0.00000
    628       4.1444      0.00000
    629       4.3224      0.00000
    630       4.4342      0.00000
```
The first 12 valence levels, from the gap outwards: 3.0322 2.9504 2.9131 2.9057 2.8823 2.8330 2.8124 2.7857 2.7693 2.7667 2.6771 2.6553

Pattern 3, reversed: 12 cycles, energy −1263.2848 eV, root mean square force 0.280 eV/Å.

```
 k-point     2 :       0.0000    0.0000    0.0000
  band No.  band energies     occupation
    619       2.9040      0.00000
    620       2.9430      0.00000
    621       2.9469      0.00000
    622       3.0218      0.00000
    623       3.0954      0.00000
    624       3.2237      0.00000
    625       3.7028      0.00000
    626       3.9080      0.00000
    627       3.9662      0.00000
    628       4.1385      0.00000
    629       4.2746      0.00000
    630       4.4404      0.00000
```
The first 12 valence levels, from the gap outwards: 3.2237 3.0954 3.0218 2.9469 2.9430 2.9040 2.8421 2.7909 2.7835 2.7291 2.7148 2.6053

| Pattern | Separation, forward (eV) | Reversed (eV) | Their mean (eV) | Less that at rest (meV) | Valence edge's shift (meV) | Conduction edge's shift (meV) |
| --- | --- | --- | --- | --- | --- | --- |
| 1 | 0.5054 | 0.5518 | 0.5286 | −248.0 | +131.6 | −116.4 |
| 2 | 0.5152 | 0.7254 | 0.6203 | −156.3 | +140.9 | −15.4 |
| 3 | 0.8017 | 0.5432 | 0.6725 | −104.1 | +79.5 | −24.6 |

The mean shift of the gap is −169.5 meV, with a standard error of 42.1 meV over the 3 patterns.

#### Main supercell at 300 K

Pattern 1, forward: 12 cycles, energy −1259.5751 eV, root mean square force 0.468 eV/Å.

```
 k-point     2 :       0.0000    0.0000    0.0000
  band No.  band energies     occupation
    619       2.9621      0.00000
    620       3.0858      0.00000
    621       3.1123      0.00000
    622       3.1653      0.00000
    623       3.2766      0.00000
    624       3.3283      0.00000
    625       3.5529      0.00000
    626       3.8122      0.00000
    627       3.9132      0.00000
    628       4.1003      0.00000
    629       4.2255      0.00000
    630       4.3729      0.00000
```
The first 12 valence levels, from the gap outwards: 3.3283 3.2766 3.1653 3.1123 3.0858 2.9621 2.8168 2.7312 2.6847 2.6629 2.5742 2.4981

Pattern 1, reversed: 12 cycles, energy −1259.8391 eV, root mean square force 0.424 eV/Å.

```
 k-point     2 :       0.0000    0.0000    0.0000
  band No.  band energies     occupation
    619       2.9261      0.00000
    620       3.0742      0.00000
    621       3.1152      0.00000
    622       3.1232      0.00000
    623       3.2441      0.00000
    624       3.2483      0.00000
    625       3.5023      0.00000
    626       3.8674      0.00000
    627       4.0529      0.00000
    628       4.1071      0.00000
    629       4.1874      0.00000
    630       4.2176      0.00000
```
The first 12 valence levels, from the gap outwards: 3.2483 3.2441 3.1232 3.1152 3.0742 2.9261 2.8362 2.6644 2.6499 2.5776 2.4537 2.3014

Pattern 2, forward: 12 cycles, energy −1259.7526 eV, root mean square force 0.426 eV/Å.

```
 k-point     2 :       0.0000    0.0000    0.0000
  band No.  band energies     occupation
    619       2.8450      0.00000
    620       2.9672      0.00000
    621       3.0483      0.00000
    622       3.1940      0.00000
    623       3.3975      0.00000
    624       3.6038      0.00000
    625       3.6942      0.00000
    626       3.9182      0.00000
    627       3.9734      0.00000
    628       4.1020      0.00000
    629       4.1952      0.00000
    630       4.2805      0.00000
```
The first 12 valence levels, from the gap outwards: 3.6038 3.3975 3.1940 3.0483 2.9672 2.8450 2.7795 2.6718 2.6643 2.5432 2.5276 2.4712

Pattern 2, reversed: 12 cycles, energy −1259.5528 eV, root mean square force 0.463 eV/Å.

```
 k-point     2 :       0.0000    0.0000    0.0000
  band No.  band energies     occupation
    619       2.9027      0.00000
    620       2.9204      0.00000
    621       2.9224      0.00000
    622       3.0587      0.00000
    623       3.1528      0.00000
    624       3.1722      0.00000
    625       3.7271      0.00000
    626       3.9631      0.00000
    627       4.0241      0.00000
    628       4.1370      0.00000
    629       4.2605      0.00000
    630       4.3483      0.00000
```
The first 12 valence levels, from the gap outwards: 3.1722 3.1528 3.0587 2.9224 2.9204 2.9027 2.8497 2.8059 2.7593 2.7469 2.6136 2.5404

Pattern 3, forward: 12 cycles, energy −1259.5776 eV, root mean square force 0.466 eV/Å.

```
 k-point     2 :       0.0000    0.0000    0.0000
  band No.  band energies     occupation
    619       2.8234      0.00000
    620       2.8816      0.00000
    621       2.9090      0.00000
    622       2.9378      0.00000
    623       3.0324      0.00000
    624       3.1111      0.00000
    625       3.7784      0.00000
    626       4.0057      0.00000
    627       4.0732      0.00000
    628       4.2155      0.00000
    629       4.2589      0.00000
    630       4.3099      0.00000
```
The first 12 valence levels, from the gap outwards: 3.1111 3.0324 2.9378 2.9090 2.8816 2.8234 2.7697 2.7640 2.7130 2.7007 2.6211 2.6086

Pattern 3, reversed: 12 cycles, energy −1259.8195 eV, root mean square force 0.432 eV/Å.

```
 k-point     2 :       0.0000    0.0000    0.0000
  band No.  band energies     occupation
    619       2.9399      0.00000
    620       2.9409      0.00000
    621       3.0139      0.00000
    622       3.0202      0.00000
    623       3.2386      0.00000
    624       3.4072      0.00000
    625       3.6086      0.00000
    626       3.8567      0.00000
    627       3.8652      0.00000
    628       4.0700      0.00000
    629       4.2175      0.00000
    630       4.3765      0.00000
```
The first 12 valence levels, from the gap outwards: 3.4072 3.2386 3.0202 3.0139 2.9409 2.9399 2.8874 2.8235 2.7687 2.7327 2.7259 2.6146

| Pattern | Separation, forward (eV) | Reversed (eV) | Their mean (eV) | Less that at rest (meV) | Valence edge's shift (meV) | Conduction edge's shift (meV) |
| --- | --- | --- | --- | --- | --- | --- |
| 1 | 0.2504 | 0.2561 | 0.2533 | −523.3 | +278.4 | −244.9 |
| 2 | 0.1935 | 0.5646 | 0.3791 | −397.5 | +335.7 | −61.8 |
| 3 | 0.7067 | 0.2857 | 0.4962 | −280.4 | +201.4 | −79.0 |

The mean shift of the gap is −400.4 meV, with a standard error of 70.1 meV over the 3 patterns.

#### Main supercell at 600 K

Pattern 1, forward: 12 cycles, energy −1254.1034 eV, root mean square force 0.705 eV/Å.

```
 k-point     2 :       0.0000    0.0000    0.0000
  band No.  band energies     occupation
    619       3.0351      0.00000
    620       3.1600      0.00000
    621       3.2403      0.00000
    622       3.2660      0.00000
    623       3.4204      0.00000
    624       3.4343      0.00000
    625       3.4381      0.00000
    626       3.7229      0.00000
    627       3.8178      0.00000
    628       4.0507      0.00000
    629       4.1584      0.00000
    630       4.1786      0.00000
```
The first 12 valence levels, from the gap outwards: 3.4343 3.4204 3.2660 3.2403 3.1600 3.0351 2.8074 2.7111 2.6631 2.6156 2.4559 2.4470

Pattern 1, reversed: 12 cycles, energy −1255.1100 eV, root mean square force 0.584 eV/Å.

```
 k-point     2 :       0.0000    0.0000    0.0000
  band No.  band energies     occupation
    619       2.9868      0.00000
    620       3.1333      0.00000
    621       3.2283      0.00000
    622       3.2913      0.00000
    623       3.3288      0.00000
    624       3.3605      0.00000
    625       3.4544      0.00000
    626       3.6229      0.00000
    627       3.9127      0.00000
    628       3.9957      0.00000
    629       4.0414      0.00000
    630       4.0906      0.00000
```
The first 12 valence levels, from the gap outwards: 3.3605 3.3288 3.2913 3.2283 3.1333 2.9868 2.7803 2.6679 2.5314 2.5275 2.2957 2.1993

Pattern 2, forward: 12 cycles, energy −1254.8175 eV, root mean square force 0.607 eV/Å.

```
 k-point     2 :       0.0000    0.0000    0.0000
  band No.  band energies     occupation
    619       2.8597      2.00000
    620       3.0093      0.41602
    621       3.1009      0.00000
    622       3.2857      0.00000
    623       3.5773      0.00000
    624       3.6378      0.00000
    625       3.8463      0.00000
    626       3.8833      0.00000
    627       3.9383      0.00000
    628       4.0338      0.00000
    629       4.1033      0.00000
    630       4.1221      0.00000
```
The first 12 valence levels, from the gap outwards: 3.6378 3.5773 3.2857 3.1009 3.0093 2.8597 2.7702 2.6260 2.6107 2.5468 2.4831 2.4547

Pattern 2, reversed: 12 cycles, energy −1253.9812 eV, root mean square force 0.709 eV/Å.

```
 k-point     2 :       0.0000    0.0000    0.0000
  band No.  band energies     occupation
    619       2.9382      0.00000
    620       2.9587      0.00000
    621       2.9790      0.00000
    622       3.1487      0.00000
    623       3.2679      0.00000
    624       3.2922      0.00000
    625       3.6776      0.00000
    626       3.9165      0.00000
    627       4.0063      0.00000
    628       4.1250      0.00000
    629       4.2204      0.00000
    630       4.2675      0.00000
```
The first 12 valence levels, from the gap outwards: 3.2922 3.2679 3.1487 2.9790 2.9587 2.9382 2.8947 2.7753 2.7479 2.7088 2.5307 2.4286

Pattern 3, forward: 12 cycles, energy −1254.2480 eV, root mean square force 0.679 eV/Å.

```
 k-point     2 :       0.0000    0.0000    0.0000
  band No.  band energies     occupation
    619       2.8808      0.00000
    620       2.9366      0.00000
    621       2.9534      0.00000
    622       2.9721      0.00000
    623       3.1109      0.00000
    624       3.1758      0.00000
    625       3.7302      0.00000
    626       3.9593      0.00000
    627       4.0325      0.00000
    628       4.1156      0.00000
    629       4.2010      0.00000
    630       4.2560      0.00000
```
The first 12 valence levels, from the gap outwards: 3.1758 3.1109 2.9721 2.9534 2.9366 2.8808 2.7519 2.7267 2.6989 2.6856 2.5344 2.4827

Pattern 3, reversed: 12 cycles, energy −1254.8378 eV, root mean square force 0.623 eV/Å.

```
 k-point     2 :       0.0000    0.0000    0.0000
  band No.  band energies     occupation
    619       2.9546      0.00000
    620       2.9744      0.00000
    621       3.0624      0.00000
    622       3.1016      0.00000
    623       3.3345      0.00000
    624       3.5079      0.00000
    625       3.5599      0.00000
    626       3.7732      0.00000
    627       3.7875      0.00000
    628       4.0210      0.00000
    629       4.1772      0.00000
    630       4.2268      0.00000
```
The first 12 valence levels, from the gap outwards: 3.5079 3.3345 3.1016 3.0624 2.9744 2.9546 2.9146 2.8948 2.7274 2.7034 2.6730 2.5991

| Pattern | Separation, forward (eV) | Reversed (eV) | Their mean (eV) | Less that at rest (meV) | Valence edge's shift (meV) | Conduction edge's shift (meV) |
| --- | --- | --- | --- | --- | --- | --- |
| 1 | 0.0108 | 0.1098 | 0.0603 | −716.4 | +390.1 | −326.2 |
| 2 | 0.2388 | 0.3975 | 0.3181 | −458.5 | +447.9 | −10.6 |
| 3 | 0.5869 | 0.1387 | 0.3628 | −413.8 | +286.4 | −127.5 |

The mean shift of the gap is −529.5 meV, with a standard error of 94.3 meV over the 3 patterns.

### The small supercell, of 30 atoms

At rest its 312 electrons fill 156 bands. VASP's settings, its cycles and its levels round the gap were:

```
ENCUT = 500
EDIFF = 9e-06
NBANDS = 183
ISMEAR = 0
SIGMA = 0.02
METAGGA = R2SCAN
LUSE_VDW = True
BPARAM = 11.95
CPARAM = 0.0093
ISYM = -1
```

```
       N       E                     dE             d eps       ncg     rms          rms(c)
DAV:   1    -0.337836589356E+03   -0.33784E+03   -0.76432E+00  1048   0.208E+01    0.290E+00
DAV:   2    -0.337611172467E+03    0.22542E+00   -0.15593E+00  1016   0.189E+01    0.108E+00
DAV:   3    -0.337603659991E+03    0.75125E-02   -0.25399E-01  1024   0.729E+00    0.430E-01
DAV:   4    -0.337602247154E+03    0.14128E-02   -0.55737E-02  1048   0.362E+00    0.181E-01
DAV:   5    -0.337602504396E+03   -0.25724E-03   -0.12780E-02  1112   0.132E+00    0.104E-01
DAV:   6    -0.337602128632E+03    0.37576E-03   -0.28204E-03  1072   0.718E-01    0.562E-02
DAV:   7    -0.337601669614E+03    0.45902E-03   -0.62833E-04  1000   0.348E-01    0.181E-02
DAV:   8    -0.337601568896E+03    0.10072E-03   -0.22626E-04   936   0.145E-01    0.118E-02
DAV:   9    -0.337601547233E+03    0.21663E-04   -0.45799E-05   736   0.697E-02    0.610E-03
DAV:  10    -0.337601517495E+03    0.29738E-04   -0.72821E-06   488   0.414E-02    0.245E-03
DAV:  11    -0.337601509791E+03    0.77035E-05   -0.46469E-06   464   0.333E-02    0.147E-03
DAV:  12    -0.337601507285E+03    0.25068E-05   -0.24401E-06   464   0.182E-02
   1 F= -.33760151E+03 E0= -.33760151E+03  d E =-.437587E-15
```

```
 k-point     2 :       0.0000    0.0000    0.0000
  band No.  band energies     occupation
    151       2.8357      0.00000
    152       2.8370      0.00000
    153       2.8375      0.00000
    154       2.8407      0.00000
    155       3.0014      0.00000
    156       3.0028      0.00000
    157       3.6650      0.00000
    158       3.8797      0.00000
    159       3.9592      0.00000
    160       4.0341      0.00000
    161       4.2320      0.00000
    162       4.4486      0.00000
```
The first 12 valence levels, from the gap outwards: 3.0028 3.0014 2.8407 2.8375 2.8370 2.8357 2.7850 2.7820 2.6941 2.6902 2.6841 2.6798

In the supercell's zone the valence edge lies at Γ, and the conduction edge at Γ. The gap at rest is 3.6650 − 3.0028 = 0.6622 eV, the energy is −337.6015 eV, and the root mean square force 0.258 eV/Å.

Vibrations mix levels that are closer than a phonon's energy, which here reaches 35 meV. So each edge is followed as the mean of a group of levels, cut off at the widest spacing that starts within 35 meV of the edge and ends beyond 35 meV. That is the mean of 2 levels within 0.001 eV for the valence edge, at 3.0021 eV, and one level for the conduction edge, at 3.6650 eV. Their separation at rest is 0.6629 eV, and its change is taken as the gap's shift.

#### Small supercell at 300 K

Pattern 1, forward: 12 cycles, energy −336.1661 eV, root mean square force 0.526 eV/Å.

```
 k-point     2 :       0.0000    0.0000    0.0000
  band No.  band energies     occupation
    151       2.7048      0.00000
    152       2.8521      0.00000
    153       2.9726      0.00000
    154       2.9863      0.00000
    155       3.0474      0.00000
    156       3.1631      0.00000
    157       3.6785      0.00000
    158       3.8680      0.00000
    159       3.9532      0.00000
    160       4.0984      0.00000
    161       4.2325      0.00000
    162       4.3842      0.00000
```
The first 12 valence levels, from the gap outwards: 3.1631 3.0474 2.9863 2.9726 2.8521 2.7048 2.6662 2.6323 2.6162 2.4299 2.2602 1.9562

Pattern 1, reversed: 12 cycles, energy −336.2949 eV, root mean square force 0.483 eV/Å.

```
 k-point     2 :       0.0000    0.0000    0.0000
  band No.  band energies     occupation
    151       2.9658      0.00000
    152       3.0613      0.00000
    153       3.2785      0.00000
    154       3.3109      0.00000
    155       3.3444      0.00000
    156       3.3760      0.00000
    157       3.6121      0.00000
    158       3.6188      0.00000
    159       3.9253      0.00000
    160       4.0154      0.00000
    161       4.3485      0.00000
    162       4.3780      0.00000
```
The first 12 valence levels, from the gap outwards: 3.3760 3.3444 3.3109 3.2785 3.0613 2.9658 2.9527 2.7655 2.6738 2.6215 2.3490 2.2620

Pattern 2, forward: 12 cycles, energy −336.0951 eV, root mean square force 0.516 eV/Å.

```
 k-point     2 :       0.0000    0.0000    0.0000
  band No.  band energies     occupation
    151       2.8334      0.00000
    152       2.8601      0.00000
    153       2.9644      0.00000
    154       3.0706      0.00000
    155       3.3065      0.00000
    156       3.3116      0.00000
    157       3.5546      0.00000
    158       3.7777      0.00000
    159       3.8576      0.00000
    160       4.0951      0.00000
    161       4.1849      0.00000
    162       4.3748      0.00000
```
The first 12 valence levels, from the gap outwards: 3.3116 3.3065 3.0706 2.9644 2.8601 2.8334 2.7588 2.7051 2.6355 2.5188 2.4002 2.2261

Pattern 2, reversed: 12 cycles, energy −336.3634 eV, root mean square force 0.523 eV/Å.

```
 k-point     2 :       0.0000    0.0000    0.0000
  band No.  band energies     occupation
    151       2.8534      0.00000
    152       2.8625      0.00000
    153       2.9333      0.00000
    154       3.2697      0.00000
    155       3.3201      0.00000
    156       3.4593      0.00000
    157       3.5513      0.00000
    158       3.8098      0.00000
    159       4.0519      0.00000
    160       4.1079      0.00000
    161       4.2116      0.00000
    162       4.5260      0.00000
```
The first 12 valence levels, from the gap outwards: 3.4593 3.3201 3.2697 2.9333 2.8625 2.8534 2.6917 2.6782 2.6706 2.5771 2.4248 2.3750

| Pattern | Separation, forward (eV) | Reversed (eV) | Their mean (eV) | Less that at rest (meV) | Valence edge's shift (meV) | Conduction edge's shift (meV) |
| --- | --- | --- | --- | --- | --- | --- |
| 1 | 0.5733 | 0.2519 | 0.4126 | −250.3 | +230.6 | −19.7 |
| 2 | 0.2456 | 0.1616 | 0.2036 | −459.3 | +347.3 | −112.0 |

The mean shift of the gap is −354.8 meV, with a standard error of 104.5 meV over the 2 patterns.

### Wider groups of levels

Displacements also make the edge's levels repel those a little further out. That narrows the gap in the real crystal too, but a supercell holds only a few of those levels, and one that happens to lie close can push far too hard. In a flat band the outermost level is also just that of the site which the displacements favour most. The mean of a wider group, cut off at the widest spacing between 0.15 and 0.35 eV from the edge, has none of these effects among its own levels, real or not, though it keeps those with deeper ones, and may take in other bands that move differently. Its difference from the edge's own shift is counted as an error. In the main supercell the wide groups have 12 and 1 of the valence and conduction levels, whose means lie 0.9183 eV apart at rest. In the small supercell the wide groups have 12 and 1 of the valence and conduction levels, whose means lie 0.8591 eV apart at rest.

| Supercell | T (K) | Pattern | Separation, forward (eV) | Reversed (eV) | Their mean less that at rest (meV) |
| --- | --- | --- | --- | --- | --- |
| Main | 0 | 1 | 0.7899 | 0.8055 | −120.6 |
| Main | 0 | 2 | 0.8944 | 0.8985 | −21.8 |
| Main | 0 | 3 | 0.9611 | 0.8194 | −28.0 |
| Main | 300 | 1 | 0.6447 | 0.6511 | −270.4 |
| Main | 300 | 2 | 0.8014 | 0.8567 | −89.2 |
| Main | 300 | 3 | 0.9557 | 0.6825 | −99.2 |
| Main | 600 | 1 | 0.5001 | 0.5935 | −371.5 |
| Main | 600 | 2 | 0.9328 | 0.7884 | −57.7 |
| Main | 600 | 3 | 0.9044 | 0.6059 | −163.1 |
| Small | 300 | 1 | 0.9879 | 0.6987 | −15.9 |
| Small | 300 | 2 | 0.7553 | 0.7083 | −127.3 |

### The amplitudes against DFT's forces

The displaced supercells also test the amplitudes. DFT's forces F do the work W = −F·u against the displacements u, which for harmonic motion is twice the energy E above rest. So 2E − W/2 is the quadratic part of DFT's energy, which should equal the potential's harmonic energy, and W/2 − E is the quartic part.

| T (K) | Pattern | Potential's harmonic energy (eV) | E, mean of the pair (eV) | W, mean of the pair (eV) | Quadratic part (eV) | Quartic part (eV) |
| --- | --- | --- | --- | --- | --- | --- |
| 0 | 1 | 1.584 | 1.653 | 3.340 | 1.636 | 0.017 |
| 0 | 2 | 1.584 | 1.647 | 3.348 | 1.620 | 0.027 |
| 0 | 3 | 1.584 | 1.644 | 3.331 | 1.622 | 0.022 |
| 300 | 1 | 4.833 | 5.184 | 10.661 | 5.038 | 0.146 |
| 300 | 2 | 4.833 | 5.239 | 10.854 | 5.051 | 0.188 |
| 300 | 3 | 4.833 | 5.193 | 10.730 | 5.021 | 0.172 |
| 600 | 1 | 9.340 | 10.285 | 21.715 | 9.712 | 0.573 |
| 600 | 2 | 9.340 | 10.492 | 22.549 | 9.710 | 0.783 |
| 600 | 3 | 9.340 | 10.349 | 21.935 | 9.730 | 0.619 |

The mean work over twice the potential's mean harmonic energy is r = 1.054 at 0 K, r = 1.112 at 300 K and r = 1.181 at 600 K. A ratio above 1, from either part, means that DFT's own amplitudes would be smaller. Their squares, and with them the shift, go as 1/√r at 0 K and nearer to 1/r when warm.

### Polar waves longer than the supercell

A periodic supercell holds no wave longer than itself, and so misses the long-range field of those longitudinal optical phonons, which binds a free electron and a free hole. That part is added by Fröhlich's model, to lowest order, over a sphere of wave vectors with the volume of the supercell's zone. Its radius is q = (6π²/2541)^(1/3) = 0.2856 Å⁻¹. A phonon of energy ħω and strength s moves an edge of mass m into the gap by s (e²k/π) [(n + 1) arctan(q/k) + (n/2) ln|(q − k)/(q + k)|], where k = √(2mω/ħ), n is its Bose occupation and e² = 14.400 eV Å. The second term, for absorption, works against the first, so this part need not grow on warming. Its singularity at q = k is rounded off over a tenth of k.

The phonons and strengths are the poles of the inverse of the direction-averaged permittivity, from this structure's Born charges, modes at Γ and electronic permittivity, ε∞ = 7.287. Those three are taken from the calculation of the permittivity and Born charges, by perturbation theory and finite displacements. The strengths add up to 0.0612, which is 1/ε∞ less the inverse of the static permittivity. The bands' curvatures are second differences of VASP's r²SCAN levels in the relaxed structure, at each edge and 0.05 Å⁻¹ to either side of it:

| Inverse mass (1/mₑ) | Along x | Along y | Along z |
| --- | --- | --- | --- |
| Holes | 5.580 | 5.564 | 0.000 |
| Electrons | 6.436 | 6.436 | 3.370 |

The masses are the inverses of these, and are capped at 50 electron masses. An inverse mass under 0.1 means that the level moves by under 1 meV over that step, or the wrong way, so it shows little more than that the band is flat there. The formula is averaged over 400 directions d, along each of which the inverse mass is the sum of d²/m over x, y and z.

| Phonon (meV) | Strength s | Hole at 0 K (meV) | Electron at 0 K (meV) | Hole at 300 K (meV) | Electron at 300 K (meV) | Hole at 600 K (meV) | Electron at 600 K (meV) |
| --- | --- | --- | --- | --- | --- | --- | --- |
| 8.24 | 0.0057 | 1.1 | 0.8 | 3.7 | 2.8 | 6.7 | 5.1 |
| 13.81 | 0.0002 | 0.1 | 0.0 | 0.1 | 0.1 | 0.2 | 0.1 |
| 17.11 | 0.0001 | 0.0 | 0.0 | 0.1 | 0.0 | 0.1 | 0.1 |
| 19.38 | 0.0002 | 0.0 | 0.0 | 0.1 | 0.1 | 0.1 | 0.1 |
| 20.32 | 0.0067 | 1.9 | 1.4 | 3.2 | 2.5 | 5.2 | 4.2 |
| 23.77 | 0.0275 | 8.5 | 6.3 | 12.9 | 10.1 | 20.0 | 16.1 |
| 25.82 | 0.0003 | 0.1 | 0.1 | 0.1 | 0.1 | 0.2 | 0.1 |
| 26.36 | 0.0004 | 0.1 | 0.1 | 0.2 | 0.2 | 0.3 | 0.2 |
| 27.96 | 0.0014 | 0.5 | 0.4 | 0.7 | 0.5 | 1.0 | 0.8 |
| 33.95 | 0.0047 | 1.7 | 1.3 | 2.2 | 1.7 | 3.1 | 2.5 |
| 35.39 | 0.0140 | 5.1 | 3.8 | 6.4 | 5.0 | 8.9 | 7.3 |
| Sum | 0.0612 | 19.1 | 14.2 | 29.6 | 23.0 | 45.7 | 36.7 |

Both edges move into the gap, so its shift is minus their sum. A band isn't parabolic over the whole sphere, so the sum is repeated with every mass halved and doubled, and the larger change is its error bar.

| T (K) | Shift of the gap (meV) | With the masses halved | Doubled | Error bar |
| --- | --- | --- | --- | --- |
| 0 | −33.3 | −24.5 | −44.6 | 11.3 |
| 300 | −52.6 | −39.3 | −68.9 | 16.3 |
| 600 | −82.4 | −62.3 | −106.2 | 23.7 |

Fröhlich's coupling constant, the sum of s e²k/2ħω averaged over directions, is 0.96 for holes and 0.65 for electrons with these masses. The carriers' calculation uses its own bands' thermally averaged masses and one effective phonon, so its constants differ.

### Thermal expansion

The gap's change with volume hasn't been calculated, so the shifts are at a fixed lattice.

### Error bars and the sum

The sampling error is the standard error over the patterns. The error from the choice of levels is the difference from the wide groups' mean shifts, of −56.8 meV at 0 K, −152.9 meV at 300 K and −197.4 meV at 600 K. The error from the size is the difference between the two supercells' wide groups at 300 K, |−152.9 − (−71.6)| = 81.3 meV, or that difference's standard error of 81.0 meV if it is more. It includes the smaller supercell's sampling noise and its coarser sum over the electrons' wave vectors, and tests no direction in which the two are equally long. At another temperature it is multiplied by the ratio of the wide groups' shifts, capped at 2. The error from the amplitudes is the shift times |1/√r − 1| at 0 K, and times |1/r − 1| above.

| T (K) | Sampling (meV) | Choice of levels (meV) | Supercell's size, by the wider groups (meV) | Amplitudes (meV) | In quadrature (meV) | DFT's restoring work over the harmonic one |
| --- | --- | --- | --- | --- | --- | --- |
| 0 | 42.1 | 112.7 | 30.2 | 4.4 | 124.1 | 1.05 |
| 300 | 70.1 | 247.5 | 81.3 | 40.3 | 272.8 | 1.11 |
| 600 | 94.3 | 332.1 | 105.0 | 81.3 | 369.9 | 1.18 |

The parts add up as follows, and their bars in quadrature.

| T (K) | In the supercell (meV) | By longer polar waves (meV) | In all (meV) |
| --- | --- | --- | --- |
| 0 | −169 ± 124 | −33 ± 11 | −202 ± 125 |
| 300 | −400 ± 273 | −53 ± 16 | −453 ± 273 |
| 600 | −530 ± 370 | −82 ± 24 | −612 ± 371 |

Between 300 and 600 K the slope is (−612 − (−453))/300 = −0.530 meV/K. The patterns' own slopes in the supercell are −0.643, −0.203 and −0.445 meV/K, with a standard error of 0.127. The errors from the levels, the size and the amplitudes change between those temperatures by 0.282, 0.079 and 0.137 meV/K, and all four in quadrature give ±0.347 meV/K.

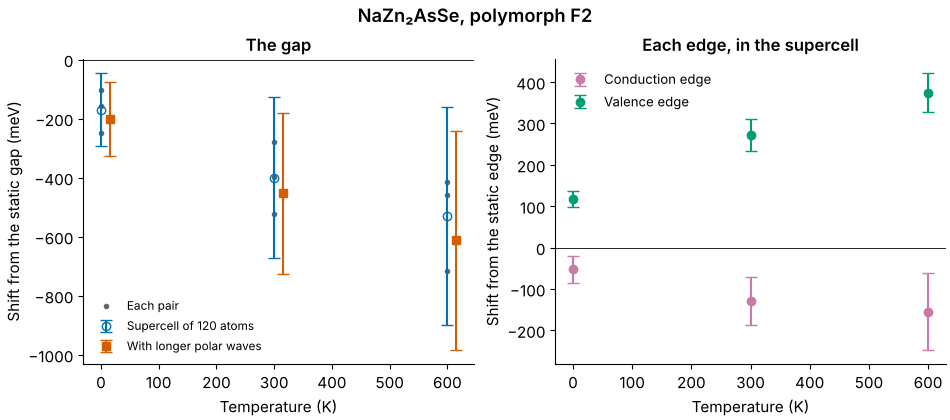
The gap's shift from its value with the atoms at rest, with its error bars (left), and each edge's shift in the main supercell, with its standard error (right). Points of one temperature are set a little apart.

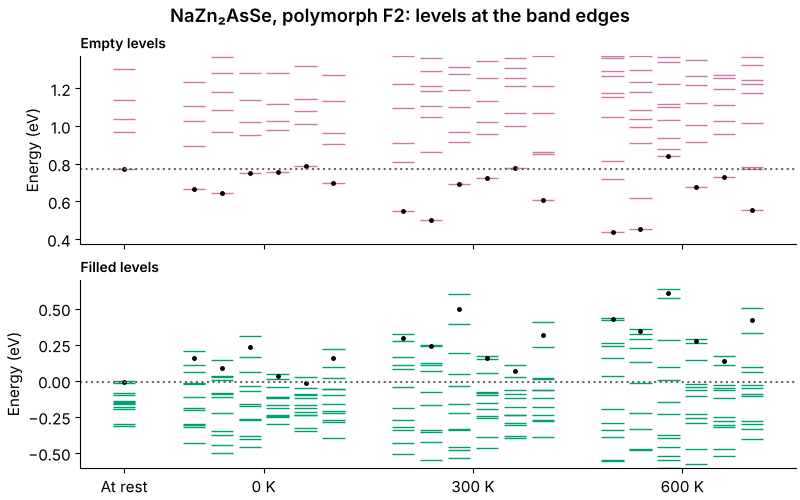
The levels at each band edge's wave vector in the main supercell, at rest and in each displaced arrangement that is used, measured from the highest filled level at rest. Black dots are the means that stand for the edges, and the dotted lines are those at rest.

### Limits

The whole shift at 600 K is over three quarters of the gap at rest. The treatment assumes a shift that is small beside the gap, so such a value is only formal. It shows a strong coupling, and isn't a prediction that the gap closes.

No bar covers the functional's error in the coupling. Self-trapping and spin–orbit coupling are left out. Each edge is followed at one wave vector, and another may pass it.

The valence edge lies among many close levels, so its outermost ones pick out whichever sites the displacements favour. Reversal doesn't cancel that, and it grows with the supercell. Its wider group moves by +5, +24 and +43 meV, which that edge's standard errors don't cover, and the error from the choice of levels is one-sided, towards a smaller shift.

The highest filled and the lowest empty level come within 0.15 eV of each other in 1 of 6 arrangements at 300 K and 3 of 6 arrangements at 600 K. The least gap among them is 0.00 eV. So those rows are beyond what frozen displacements can describe well.

The longer polar waves' part is for a free electron and a free hole, and would be smaller for a bound pair. Its bar is from halving and doubling the masses.

Thermal expansion is left out.

### Wall time and hardware

Phonons by finite displacements in PET-MAD, supercells of 120 and 30 atoms: 88 s of wall time on 16 virtual x86-64 CPUs, loading included
VASP, r²SCAN+rVV10, self-consistent supercell of 120 atoms: a median of 23.5 min of wall time each (18 to 48 over 16 runs, to the nearest minute), on 60 virtual x86-64 CPUs of shared hosts
VASP, r²SCAN+rVV10, self-consistent supercell of 30 atoms: a median of 3 min of wall time each (2 to 3 over 5 runs, to the nearest minute), on 16 virtual x86-64 CPUs of shared hosts

## Absorption with the atoms in motion, of NaZn2AsSe in polymorph F2

Structure: F2-32 (R3m), 30 atoms, which stands for 14% of the polymorph's weight at 300 K; these results are for that ordering alone

Displacing a supercell's atoms lets light drive transitions that the static crystal forbids, by momentum or by symmetry, and it shifts and smears the allowed ones. So the independent-particle spectrum of the main supercell of 120 atoms, from the calculation of the gap against temperature, is compared at rest and as displaced for 300 K. Each is VASP's, in r²SCAN+rVV10 at the held density, on a 4×4×1 mesh of 8 distinct wave vectors, with Gaussians of 0.1 eV. It is used up to 4.68 eV, within which the empty bands cover every transition. The density comes from one wave vector and the mesh need not have the crystal's symmetry, so directions that should be alike can differ a little.

### At rest

The least gap on the mesh is 1.1127 eV. VASP printed these diagonal components:

```
  frequency dependent IMAGINARY DIELECTRIC FUNCTION (independent particle, no local field effects) density-density
     E(ev)      X         Y         Z
    0.000000   -0.000000   -0.000000   -0.000000
    0.100000    0.000000    0.000000    0.000000
    0.200000    0.000000    0.000000    0.000000
    0.300000    0.000000    0.000000    0.000000
    0.400000    0.000000    0.000000    0.000000
    0.500000    0.000000    0.000000    0.000000
    0.600000    0.000000    0.000000    0.000000
    0.700000    0.000000    0.000000    0.000000
    0.800000    0.000001    0.000003    0.000000
    0.900000    0.000222    0.000667    0.000000
    1.000000    0.005967    0.017913    0.000000
    1.100000    0.028950    0.086907    0.000000
    1.200000    0.063371    0.190210    0.000006
    1.300000    0.062297    0.186823    0.000445
    1.400000    0.026711    0.077395    0.005986
    1.500000    0.040083    0.094544    0.024726
    1.600000    0.132647    0.281515    0.054683
    1.700000    0.260441    0.559440    0.071324
    1.800000    0.370760    0.779275    0.110369
    1.900000    0.288455    0.615555    0.122581
    2.000000    0.286047    0.699863    0.639798
    2.100000    0.484074    1.180478    1.567748
    2.200000    1.297341    3.455362    0.614815
    2.300000    1.930850    5.145287    0.279163
    2.400000    2.055286    5.067733    0.723865
    2.500000    2.348572    5.136453    1.126455
    2.600000    3.296823    5.437399    0.831406
    2.700000    2.634793    2.591109    0.801128
    2.800000    2.846635    1.722361    0.680662
    2.900000    4.631441    2.618456    0.796798
    3.000000    4.582941    3.245967    1.642484
    3.100000    4.643979    3.874216    2.131041
    3.200000    5.448833    3.988053    2.384255
    3.300000    5.204822    4.107325    2.563499
    3.400000    4.105508    4.122930    3.379148
    3.500000    4.687571    4.565547    5.530887
    3.600000    6.939910    7.497023    6.536104
    3.700000    8.818564   10.187687    6.928452
    3.800000    8.485878   10.924269    7.046722
    3.900000    9.730039   13.517535    7.882288
    4.000000   10.557812   13.257260    9.328471
    4.100000   11.839654   12.374064   10.421382
    4.200000   14.196316   13.999058   10.866543
    4.300000   17.601832   16.372708   12.048985
    4.400000   16.084782   14.879703   12.552965
    4.500000   13.196689   13.404880   11.748901
    4.600000   13.874554   14.327086   10.233154
```

### At 300 K, pattern 1, forward

The least gap on the mesh is 0.5656 eV. VASP printed these diagonal components:

```
  frequency dependent IMAGINARY DIELECTRIC FUNCTION (independent particle, no local field effects) density-density
     E(ev)      X         Y         Z
    0.000000    0.000000    0.000000    0.000000
    0.100000    0.000003    0.000004    0.000013
    0.200000    0.000010    0.000009    0.000101
    0.300000    0.000081    0.000154    0.000128
    0.400000    0.001494    0.007630    0.000385
    0.500000    0.013106    0.075089    0.003493
    0.600000    0.021245    0.106054    0.004978
    0.700000    0.021017    0.040574    0.002080
    0.800000    0.025628    0.051150    0.004481
    0.900000    0.025085    0.058256    0.033399
    1.000000    0.031682    0.074426    0.065524
    1.100000    0.077891    0.189123    0.040946
    1.200000    0.095296    0.226574    0.044893
    1.300000    0.113155    0.226035    0.043950
    1.400000    0.145822    0.242170    0.036469
    1.500000    0.229123    0.455457    0.068873
    1.600000    0.292041    0.524869    0.392721
    1.700000    0.377932    0.659707    0.932418
    1.800000    0.536259    1.277442    0.528533
    1.900000    0.572193    1.493611    0.467647
    2.000000    0.563619    1.213167    0.450957
    2.100000    0.791676    1.436288    0.560934
    2.200000    1.412537    2.579363    0.885203
    2.300000    2.605238    5.016039    1.182284
    2.400000    2.574746    5.551164    1.178776
    2.500000    2.133249    4.111652    1.130018
    2.600000    2.832451    3.663048    1.164057
    2.700000    3.583496    3.057539    1.312172
    2.800000    3.995848    2.568297    1.458498
    2.900000    4.870867    3.024012    1.954232
    3.000000    5.487410    3.910734    2.897912
    3.100000    5.455505    4.356344    3.317740
    3.200000    4.800411    4.514833    3.706667
    3.300000    4.913356    4.865044    4.432448
    3.400000    5.604075    5.258943    5.188648
    3.500000    6.810072    6.648210    6.092621
    3.600000    7.851168    9.044335    7.207091
    3.700000    8.549120   11.325312    7.971296
    3.800000    9.260509   11.802186    8.140758
    3.900000   10.427839   11.489848    8.104429
    4.000000   11.667141   11.976786    8.428392
    4.100000   13.503571   13.345456    9.401498
    4.200000   14.645497   14.783557   10.091907
    4.300000   15.101540   14.815930   10.176391
    4.400000   15.146369   14.631516   10.500285
    4.500000   14.539412   14.371371   10.487508
    4.600000   14.537026   14.510940   10.215942
```

### At 300 K, pattern 1, reversed

The least gap on the mesh is 0.5604 eV. VASP printed these diagonal components:

```
  frequency dependent IMAGINARY DIELECTRIC FUNCTION (independent particle, no local field effects) density-density
     E(ev)      X         Y         Z
    0.000000   -0.000000   -0.000000   -0.000000
    0.100000    0.000003    0.000012    0.000008
    0.200000    0.000004    0.000014    0.000010
    0.300000    0.000018    0.000060    0.000015
    0.400000    0.000704    0.001688    0.000035
    0.500000    0.007848    0.018464    0.000229
    0.600000    0.028029    0.078512    0.001017
    0.700000    0.033485    0.099524    0.002613
    0.800000    0.036097    0.031236    0.013051
    0.900000    0.073467    0.033246    0.029878
    1.000000    0.078489    0.092791    0.021103
    1.100000    0.139096    0.192447    0.023006
    1.200000    0.185396    0.246931    0.022608
    1.300000    0.123675    0.226297    0.016305
    1.400000    0.169627    0.237006    0.036848
    1.500000    0.280063    0.363579    0.099099
    1.600000    0.321413    0.571450    0.427217
    1.700000    0.480559    0.949562    0.602306
    1.800000    0.624220    1.232139    0.343557
    1.900000    0.810009    1.752578    0.251278
    2.000000    0.986702    1.899393    0.428817
    2.100000    1.041241    1.916503    0.822568
    2.200000    1.492394    2.765439    1.102604
    2.300000    2.327000    4.457590    1.004347
    2.400000    2.537230    4.962446    0.946116
    2.500000    2.276326    4.198802    1.044471
    2.600000    2.499857    3.433226    1.098987
    2.700000    3.039715    2.908944    1.128491
    2.800000    3.649956    2.847732    1.517846
    2.900000    4.071318    3.121480    2.147927
    3.000000    4.263526    3.791651    2.789198
    3.100000    4.848506    4.937882    3.130238
    3.200000    4.994952    4.886188    3.419821
    3.300000    5.513034    5.000280    4.376318
    3.400000    6.225774    5.581726    5.383155
    3.500000    6.783895    6.601745    6.297451
    3.600000    7.827499    8.361751    6.730057
    3.700000    9.475523   10.970388    7.057618
    3.800000   10.464144   12.549465    7.740163
    3.900000   11.192898   12.558572    8.256044
    4.000000   11.741062   12.398653    8.834585
    4.100000   12.539983   12.602055    9.435066
    4.200000   14.035289   13.655137    9.800308
    4.300000   14.769592   14.244040    9.884375
    4.400000   14.832555   14.288766   10.583066
    4.500000   14.313752   13.799908   11.556973
    4.600000   14.417971   13.868795   11.707772
```

### At 300 K, pattern 2, forward

The least gap on the mesh is 0.4253 eV. VASP printed these diagonal components:

```
  frequency dependent IMAGINARY DIELECTRIC FUNCTION (independent particle, no local field effects) density-density
     E(ev)      X         Y         Z
    0.000000   -0.000000    0.000000    0.000000
    0.100000    0.000070    0.000020    0.001257
    0.200000    0.000586    0.000493    0.005103
    0.300000    0.011024    0.014000    0.004442
    0.400000    0.049284    0.066167    0.003761
    0.500000    0.031745    0.050926    0.002380
    0.600000    0.009329    0.021846    0.002113
    0.700000    0.015954    0.039761    0.001744
    0.800000    0.017814    0.044976    0.003046
    0.900000    0.031661    0.068266    0.009081
    1.000000    0.039942    0.082653    0.012877
    1.100000    0.058215    0.114668    0.044992
    1.200000    0.087572    0.152857    0.046217
    1.300000    0.158979    0.294839    0.026470
    1.400000    0.184578    0.373653    0.047554
    1.500000    0.193794    0.366631    0.054771
    1.600000    0.207901    0.395669    0.074697
    1.700000    0.295992    0.668728    0.144909
    1.800000    0.510390    1.187589    0.584981
    1.900000    0.644747    1.442576    1.023755
    2.000000    0.762112    1.638158    0.666376
    2.100000    1.140059    2.526169    0.523168
    2.200000    1.678815    3.690884    0.812578
    2.300000    2.288450    4.188189    0.860914
    2.400000    2.618472    3.999228    0.871931
    2.500000    2.633777    3.813045    0.870619
    2.600000    2.972396    3.921876    0.894661
    2.700000    3.219389    3.575158    1.147811
    2.800000    3.020924    2.854354    1.512990
    2.900000    3.729567    3.120818    1.839200
    3.000000    4.615413    3.759519    2.360231
    3.100000    4.777775    4.698408    2.785512
    3.200000    5.113030    4.850126    3.349427
    3.300000    5.723037    5.290589    4.327901
    3.400000    5.656798    6.002728    5.450659
    3.500000    6.742001    6.837946    5.963668
    3.600000    7.962779    8.698231    6.184667
    3.700000    9.363393   10.927781    6.666638
    3.800000   10.377673   11.897276    7.655100
    3.900000   10.637956   12.588550    8.209326
    4.000000   12.149020   13.209660    8.783897
    4.100000   13.978101   13.813636    9.412059
    4.200000   14.513647   13.747230    9.895952
    4.300000   14.527586   13.712614   10.594922
    4.400000   14.473880   13.663177   11.029520
    4.500000   14.646605   13.818765   11.219384
    4.600000   14.435260   13.861424   11.185918
```

### At 300 K, pattern 2, reversed

The least gap on the mesh is 0.9463 eV. VASP printed these diagonal components:

```
  frequency dependent IMAGINARY DIELECTRIC FUNCTION (independent particle, no local field effects) density-density
     E(ev)      X         Y         Z
    0.000000   -0.000000   -0.000000   -0.000000
    0.100000    0.000000    0.000000    0.000000
    0.200000    0.000000    0.000000    0.000000
    0.300000    0.000000    0.000000    0.000000
    0.400000    0.000000    0.000000    0.000000
    0.500000    0.000000    0.000000    0.000000
    0.600000    0.000000    0.000001    0.000000
    0.700000    0.000087    0.000234    0.000001
    0.800000    0.004678    0.012740    0.000047
    0.900000    0.037566    0.103867    0.000550
    1.000000    0.051018    0.140340    0.001466
    1.100000    0.038862    0.086803    0.004159
    1.200000    0.083492    0.203165    0.010500
    1.300000    0.090234    0.189724    0.015744
    1.400000    0.111260    0.186358    0.032849
    1.500000    0.171137    0.351201    0.067780
    1.600000    0.208467    0.459350    0.142613
    1.700000    0.245617    0.398522    0.121082
    1.800000    0.304445    0.513759    0.080165
    1.900000    0.366590    0.696353    0.506514
    2.000000    0.580559    1.059541    1.580470
    2.100000    1.057767    2.349336    0.795211
    2.200000    1.708190    4.236391    0.353042
    2.300000    2.006832    4.938686    0.856213
    2.400000    2.286959    4.915649    1.054455
    2.500000    2.443930    4.109237    0.810632
    2.600000    3.076931    3.668259    0.818166
    2.700000    3.684859    3.248789    1.073614
    2.800000    4.669382    3.005361    1.464869
    2.900000    4.594988    2.991982    1.751572
    3.000000    4.158802    3.197550    2.172020
    3.100000    4.832014    3.604706    2.570541
    3.200000    5.628843    4.217212    3.521482
    3.300000    5.318686    4.604282    4.272044
    3.400000    5.168706    5.457885    4.929361
    3.500000    6.191383    7.038919    6.000392
    3.600000    7.403714    8.888078    7.043695
    3.700000    8.583277   10.397759    7.777496
    3.800000    9.404165   11.843437    8.432043
    3.900000   10.690790   12.597986    9.141713
    4.000000   11.893678   13.391150    9.623867
    4.100000   12.489038   14.077161   10.502664
    4.200000   13.805931   14.446544   10.987661
    4.300000   15.092133   14.447274   10.970470
    4.400000   15.578623   14.654699   10.615173
    4.500000   15.007739   14.775678   10.317267
    4.600000   14.850427   15.075090   10.501723
```

### The onset and the weight

VASP's data file has the same curves more finely. Averaged over the three directions, over steps of 0.02 eV, and over each pair of arrangements, they are:

```
E (eV), at rest, pattern 1, pattern 2
0.06 0.0000 0.0000 0.0001
0.08 0.0000 0.0000 0.0001
0.10 0.0000 0.0000 0.0002
0.12 0.0000 0.0000 0.0003
0.14 0.0000 0.0000 0.0005
0.16 0.0000 0.0000 0.0007
0.18 0.0000 0.0000 0.0008
0.20 0.0000 0.0000 0.0010
0.22 0.0000 0.0000 0.0013
0.24 0.0000 0.0000 0.0016
0.26 0.0000 0.0000 0.0023
0.28 0.0000 0.0000 0.0033
0.30 0.0000 0.0001 0.0050
0.32 0.0000 0.0001 0.0073
0.34 0.0000 0.0002 0.0103
0.36 0.0000 0.0005 0.0138
0.38 0.0000 0.0011 0.0171
0.40 0.0000 0.0020 0.0198
0.42 0.0000 0.0037 0.0213
0.44 0.0000 0.0062 0.0213
0.46 0.0000 0.0098 0.0198
0.48 0.0000 0.0144 0.0173
0.50 0.0000 0.0197 0.0142
0.52 0.0000 0.0253 0.0111
0.54 0.0000 0.0306 0.0085
0.56 0.0000 0.0350 0.0067
0.58 0.0000 0.0381 0.0057
0.60 0.0000 0.0399 0.0056
0.62 0.0000 0.0404 0.0061
0.64 0.0000 0.0399 0.0070
0.66 0.0000 0.0384 0.0080
0.68 0.0000 0.0361 0.0089
0.70 0.0000 0.0332 0.0096
0.72 0.0000 0.0302 0.0100
0.74 0.0000 0.0275 0.0104
0.76 0.0000 0.0259 0.0108
0.78 0.0000 0.0257 0.0119
0.80 0.0000 0.0270 0.0140
0.82 0.0000 0.0297 0.0173
0.84 0.0000 0.0331 0.0221
0.86 0.0001 0.0366 0.0281
0.88 0.0001 0.0397 0.0349
0.90 0.0003 0.0422 0.0418
0.92 0.0007 0.0443 0.0478
0.94 0.0014 0.0466 0.0523
0.96 0.0027 0.0498 0.0548
0.98 0.0049 0.0544 0.0554
1.00 0.0080 0.0608 0.0547
1.02 0.0124 0.0690 0.0534
1.04 0.0178 0.0786 0.0526
1.06 0.0242 0.0892 0.0528
1.08 0.0312 0.1000 0.0546
1.10 0.0386 0.1103 0.0581
1.12 0.0466 0.1197 0.0632
1.14 0.0553 0.1273 0.0700
1.16 0.0647 0.1329 0.0782
1.18 0.0747 0.1361 0.0875
1.20 0.0844 0.1368 0.0973
1.22 0.0923 0.1356 0.1068
1.24 0.0968 0.1329 0.1151
1.26 0.0968 0.1298 0.1216
1.28 0.0919 0.1269 0.1262
1.30 0.0830 0.1250 0.1293
1.32 0.0718 0.1245 0.1320
1.34 0.0601 0.1258 0.1355
1.36 0.0498 0.1293 0.1405
1.38 0.0419 0.1355 0.1475
1.40 0.0369 0.1449 0.1561
1.42 0.0348 0.1581 0.1656
1.44 0.0354 0.1756 0.1752
1.46 0.0386 0.1971 0.1843
1.48 0.0445 0.2221 0.1928
1.50 0.0533 0.2495 0.2009
1.52 0.0658 0.2783 0.2091
1.54 0.0824 0.3086 0.2179
1.56 0.1034 0.3414 0.2275
1.58 0.1284 0.3787 0.2377
1.60 0.1564 0.4220 0.2481
1.62 0.1857 0.4719 0.2583
1.64 0.2148 0.5259 0.2685
1.66 0.2428 0.5797 0.2797
1.68 0.2700 0.6280 0.2937
1.70 0.2971 0.6664 0.3130
1.72 0.3254 0.6936 0.3398
1.74 0.3545 0.7118 0.3758
1.76 0.3825 0.7254 0.4210
1.78 0.4056 0.7394 0.4737
1.80 0.4193 0.7574 0.5302
1.82 0.4204 0.7809 0.5866
1.84 0.4083 0.8089 0.6398
1.86 0.3866 0.8387 0.6887
1.88 0.3620 0.8671 0.7346
1.90 0.3431 0.8908 0.7803
1.92 0.3384 0.9076 0.8286
1.94 0.3543 0.9170 0.8809
1.96 0.3942 0.9205 0.9364
1.98 0.4580 0.9213 0.9927
2.00 0.5429 0.9242 1.0478
2.02 0.6435 0.9339 1.1016
2.04 0.7528 0.9542 1.1576
2.06 0.8641 0.9875 1.2218
2.08 0.9724 1.0346 1.3009
2.10 1.0775 1.0958 1.4000
2.12 1.1846 1.1724 1.5195
2.14 1.3031 1.2673 1.6556
2.16 1.4424 1.3855 1.8002
2.18 1.6064 1.5316 1.9441
2.20 1.7895 1.7080 2.0791
2.22 1.9767 1.9122 2.1996
2.24 2.1483 2.1352 2.3034
2.26 2.2875 2.3627 2.3908
2.28 2.3868 2.5775 2.4633
2.30 2.4503 2.7627 2.5224
2.32 2.4905 2.9046 2.5690
2.34 2.5214 2.9947 2.6033
2.36 2.5522 3.0305 2.6245
2.38 2.5845 3.0150 2.6316
2.40 2.6153 2.9565 2.6235
2.42 2.6423 2.8670 2.6003
2.44 2.6696 2.7610 2.5643
2.46 2.7087 2.6536 2.5211
2.48 2.7737 2.5580 2.4792
2.50 2.8724 2.4841 2.4480
2.52 2.9979 2.4366 2.4350
2.54 3.1264 2.4150 2.4432
2.56 3.2219 2.4148 2.4710
2.58 3.2482 2.4286 2.5123
2.60 3.1825 2.4486 2.5585
2.62 3.0235 2.4682 2.6012
2.64 2.7917 2.4836 2.6338
2.66 2.5217 2.4936 2.6528
2.68 2.2514 2.4998 2.6594
2.70 2.0124 2.5053 2.6583
2.72 1.8260 2.5148 2.6569
2.74 1.7040 2.5328 2.6629
2.76 1.6513 2.5637 2.6812
2.78 1.6689 2.6104 2.7129
2.80 1.7536 2.6741 2.7550
2.82 1.8966 2.7540 2.8027
2.84 2.0824 2.8485 2.8520
2.86 2.2900 2.9555 2.9013
2.88 2.4959 3.0729 2.9514
2.90 2.6800 3.1987 3.0051
2.92 2.8303 3.3305 3.0648
2.94 2.9445 3.4653 3.1322
2.96 3.0292 3.5997 3.2072
2.98 3.0961 3.7307 3.2893
3.00 3.1574 3.8563 3.3776
3.02 3.2220 3.9755 3.4710
3.04 3.2946 4.0869 3.5687
3.06 3.3751 4.1880 3.6695
3.08 3.4613 4.2741 3.7729
3.10 3.5497 4.3394 3.8783
3.12 3.6376 4.3799 3.9861
3.14 3.7229 4.3956 4.0969
3.16 3.8038 4.3933 4.2113
3.18 3.8774 4.3857 4.3286
3.20 3.9393 4.3888 4.4465
3.22 3.9844 4.4172 4.5611
3.24 4.0082 4.4803 4.6679
3.26 4.0095 4.5789 4.7635
3.28 3.9909 4.7063 4.8472
3.30 3.9581 4.8503 4.9227
3.32 3.9184 4.9982 4.9970
3.34 3.8795 5.1408 5.0793
3.36 3.8503 5.2753 5.1782
3.38 3.8428 5.4058 5.2997
3.40 3.8726 5.5414 5.4459
3.42 3.9560 5.6926 5.6157
3.44 4.1053 5.8677 5.8061
3.46 4.3232 6.0698 6.0130
3.48 4.6026 6.2960 6.2330
3.50 4.9302 6.5396 6.4629
3.52 5.2931 6.7924 6.7004
3.54 5.6838 7.0486 6.9438
3.56 6.0997 7.3066 7.1917
3.58 6.5383 7.5685 7.4430
3.60 6.9908 7.8376 7.6970
3.62 7.4381 8.1160 7.9526
3.64 7.8529 8.4017 8.2084
3.66 8.2051 8.6883 8.4624
3.68 8.4707 8.9658 8.7114
3.70 8.6392 9.2229 8.9520
3.72 8.7178 9.4495 9.1804
3.74 8.7329 9.6387 9.3937
3.76 8.7251 9.7889 9.5902
3.78 8.7416 9.9038 9.7698
3.80 8.8250 9.9919 9.9342
3.82 9.0022 10.0635 10.0859
3.84 9.2763 10.1286 10.2286
3.86 9.6253 10.1943 10.3664
3.88 10.0075 10.2639 10.5036
3.90 10.3726 10.3386 10.6449
3.92 10.6757 10.4185 10.7947
3.94 10.8886 10.5050 10.9560
3.96 11.0066 10.6013 11.1302
3.98 11.0480 10.7123 11.3157
4.00 11.0479 10.8425 11.5087
4.02 11.0478 10.9952 11.7030
4.04 11.0839 11.1707 11.8921
4.06 11.1788 11.3671 12.0699
4.08 11.3367 11.5802 12.2324
4.10 11.5472 11.8050 12.3777
4.12 11.7929 12.0349 12.5067
4.14 12.0601 12.2624 12.6212
4.16 12.3463 12.4779 12.7236
4.18 12.6618 12.6712 12.8157
4.20 13.0246 12.8329 12.8990
4.22 13.4488 12.9573 12.9747
4.24 13.9319 13.0444 13.0441
4.26 14.4459 13.1007 13.1086
4.28 14.9361 13.1370 13.1687
4.30 15.3306 13.1654 13.2237
4.32 15.5593 13.1952 13.2709
4.34 15.5757 13.2303 13.3071
4.36 15.3738 13.2690 13.3297
4.38 14.9924 13.3048 13.3383
4.40 14.5046 13.3292 13.3354
4.42 13.9955 13.3349 13.3256
4.44 13.5389 13.3184 13.3141
4.46 13.1803 13.2814 13.3047
4.48 12.9337 13.2312 13.2994
4.50 12.7884 13.1788 13.2977
4.52 12.7213 13.1366 13.2987
4.54 12.7079 13.1151 13.3012
4.56 12.7278 13.1207 13.3051
4.58 12.7660 13.1541 13.3107
4.60 12.8116 13.2106 13.3184
4.62 12.8580 13.2813 13.3278
4.64 12.9034 13.3544 13.3378
4.66 12.9520 13.4178 13.3464
```

Each is summed from zero, a row standing for 0.01 eV on either side, and the table gives the photon energy by which the area reaches each value. Areas are used since the mesh leaves spikes in the curve itself.

| Area under ε₂ from zero (eV) | Reached at rest by (eV) | At 300 K, pattern 1 (eV) | At 300 K, pattern 2 (eV) | Shift (meV) |
| --- | --- | --- | --- | --- |
| 0.01 | 1.217 | 0.771 | 0.928 | −368 ± 78 |
| 0.03 | 1.539 | 1.121 | 1.230 | −363 ± 54 |
| 0.1 | 1.809 | 1.551 | 1.629 | −219 ± 39 |
| 0.3 | 2.137 | 1.869 | 1.982 | −212 ± 56 |
| 1 | 2.450 | 2.342 | 2.360 | −99 ± 9 |
| 3 | 3.170 | 3.041 | 3.072 | −113 ± 16 |

The area in each window, in eV, shows how the motion changes the absorption there.

| Window (eV) | At rest | At 300 K |
| --- | --- | --- |
| 0.0 to 0.5 | 0.0000 | 0.0022 ± 0.0012 |
| 0.5 to 1.0 | 0.0003 | 0.0143 ± 0.0039 |
| 1.0 to 1.5 | 0.0271 | 0.0614 ± 0.0049 |
| 1.5 to 2.0 | 0.1479 | 0.2906 ± 0.0428 |
| 2.0 to 2.5 | 0.9630 | 1.0329 ± 0.0076 |
| 2.5 to 3.0 | 1.2668 | 1.3883 ± 0.0040 |
| 3.0 to 3.5 | 1.9246 | 2.3911 ± 0.0355 |
| 3.5 to 4.0 | 4.2969 | 4.6178 ± 0.0050 |
| 4.0 to 4.5 | 6.6349 | 6.3770 ± 0.0548 |

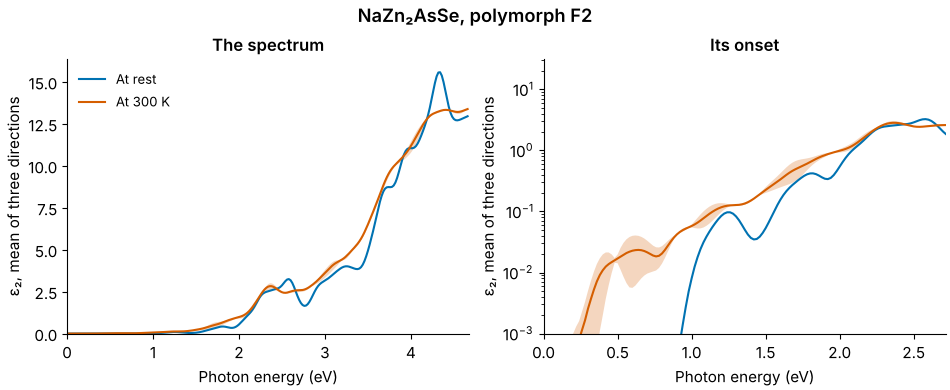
The imaginary part of the permittivity in a supercell of 120 atoms, at rest and displaced as at 300 K, on a linear and a logarithmic scale. The shading spans the two pairs of arrangements. Both curves have the same Gaussian smearing of 0.1 eV.

### Limits

The mesh's least gap at rest is 1.11 eV, against 0.77 eV at the wave vectors where the gap's shift is followed. A mesh this coarse can leave false peaks in either curve, and no finer one was tried.

The smallest areas can follow the smearing's tail and each arrangement's outermost levels, whose least gaps on the mesh are 0.57, 0.56, 0.43 and 0.95 eV. Those depend on the supercell's size, so these shifts aren't the gap's.

Electrons and holes don't interact, the gap is that of r²SCAN+rVV10, and spin–orbit coupling, thermal expansion and polar waves longer than the supercell are left out.

The bars are half the difference between two pairs of arrangements, and at least one in the last digit. They cover sampling alone, and two pairs can agree by chance.

The displacements are those of PET-MAD's harmonic phonons, and DFT's restoring work on them is 1.11 times the harmonic one.

### Wall time and hardware

VASP, r²SCAN+rVV10, self-consistent density and optical spectrum of a supercell of 120 atoms: a median of 102 min of wall time each (91 to 131 over 5 runs, to the nearest minute), on 60 virtual x86-64 CPUs of shared hosts, with one rank on each or on every other one

## Molecular dynamics of NaZn2AsSe, polymorph F2

Classical molecular dynamics in a learned interatomic potential, by velocity Verlet with stochastic rescaling of the velocities and of the cell, which sample the constant-temperature, constant-pressure ensemble. It asks whether the structure survives heat, where it melts, and how its atoms move. The nuclei are classical, which overstates the heat capacity and the expansion of light or stiffly bound atoms near room temperature, and understates their motion. The potential has no explicit electrons. The runs last tens of picoseconds in small boxes, so surviving them shows that nothing happens quickly, and says nothing of slow decomposition.

Polymorph F2 has several orderings. Those run were F2-56 (45%) and F2-17 (23%), with the shares that they stand for at 300 K, by which the averages are weighted. No run is long enough for the orderings to come to equilibrium, so each keeps the one that it began with unless atoms are seen to move.

### Ordering F2-56

#### The box

Relaxed again in the learned potential, the cell has 30 atoms, with a = 4.101, b = 4.101 and c = 44.259 Å, α = 87.3°, β = 92.7° and γ = 120.0°. Its volume is 21.456 Å³ per atom, 2.0% more than in r²SCAN+rVV10. This is the smallest cell with its shortest edges, and all directions below refer to it.

| Atom | Element | x | y | z |
| --- | --- | --- | --- | --- |
| 1 | Se | 0.9679 | 0.0373 | 0.8985 |
| 2 | Na | 0.9260 | 0.0784 | 0.7736 |
| 3 | As | 0.6084 | 0.3969 | 0.8198 |
| 4 | Zn | 0.6272 | 0.3782 | 0.8763 |
| 5 | Zn | 0.2765 | 0.7288 | 0.8241 |
| 6 | Se | 0.2448 | 0.7584 | 0.7313 |
| 7 | Na | 0.8693 | 0.1307 | 0.6079 |
| 8 | As | 0.5515 | 0.4500 | 0.6530 |
| 9 | Zn | 0.5707 | 0.4323 | 0.7091 |
| 10 | Zn | 0.2208 | 0.7808 | 0.6608 |
| 11 | As | 0.0760 | 0.9201 | 0.2318 |
| 12 | Na | 0.7030 | 0.2957 | 0.1102 |
| 13 | Se | 0.3836 | 0.6136 | 0.1537 |
| 14 | Zn | 0.4065 | 0.5895 | 0.2236 |
| 15 | Zn | 0.0576 | 0.9396 | 0.1755 |
| 16 | As | 0.0220 | 0.9779 | 0.0660 |
| 17 | Na | 0.6490 | 0.3536 | 0.9444 |
| 18 | Se | 0.3297 | 0.6716 | 0.9879 |
| 19 | Zn | 0.3524 | 0.6475 | 0.0573 |
| 20 | Zn | 0.0037 | 0.9976 | 0.0098 |
| 21 | Se | 0.1877 | 0.8105 | 0.5650 |
| 22 | Na | 0.8125 | 0.1834 | 0.4417 |
| 23 | As | 0.4944 | 0.5021 | 0.4867 |
| 24 | Zn | 0.5137 | 0.4844 | 0.5429 |
| 25 | Zn | 0.1635 | 0.8330 | 0.4941 |
| 26 | Se | 0.1315 | 0.8641 | 0.3989 |
| 27 | Na | 0.7572 | 0.2383 | 0.2760 |
| 28 | As | 0.4386 | 0.5566 | 0.3207 |
| 29 | Zn | 0.4574 | 0.5380 | 0.3768 |
| 30 | Zn | 0.1079 | 0.8873 | 0.3286 |

It was repeated 4×4×1 times, which gives 480 atoms and a box 14.2 Å wide at its narrowest. The time step was 3 fs, set by the lightest atom.

#### Heating until it flows

Three independent runs began at 100 K and were heated at 20 K/ps at zero pressure, with the cell free to change size and shape. The first run's table has every element. Each row is a mean over 2 ps. An element's order is the projection of its 20 strongest Bragg amplitudes on those of the crystal at rest, Re Σ F(hkl) F₀(hkl)* / Σ |F₀(hkl)|². Vibration lowers it gently, and melting takes it to 0. Its move is the mean squared shift, in Å², of its atoms' mean positions since two rows before. The order counts as lost from where its mean over the atoms stays under 0.25, which sliding layers or turning groups can bring about too. The box flows from where every element's move stays over 1.5 Å².

| T (K) | Enthalpy (meV/atom) | V (Å³/atom) | Se order | Na order | As order | Zn order | Mean order | Se move | Na move | As move | Zn move |
| --- | --- | --- | --- | --- | --- | --- | --- | --- | --- | --- | --- |
| 120 | 0.0 | 21.541 | 0.99 | 0.98 | 0.99 | 0.97 | 0.98 | 0.00 | 0.00 | 0.00 | 0.00 |
| 160 | 9.1 | 21.599 | 0.98 | 0.97 | 0.99 | 0.97 | 0.97 | 0.00 | 0.00 | 0.00 | 0.00 |
| 199 | 19.9 | 21.638 | 0.98 | 0.96 | 0.98 | 0.95 | 0.96 | 0.00 | 0.00 | 0.00 | 0.00 |
| 239 | 29.0 | 21.719 | 0.97 | 0.95 | 0.98 | 0.95 | 0.96 | 0.00 | 0.00 | 0.00 | 0.00 |
| 279 | 39.7 | 21.735 | 0.97 | 0.94 | 0.98 | 0.94 | 0.95 | 0.00 | 0.00 | 0.00 | 0.00 |
| 319 | 49.8 | 21.828 | 0.96 | 0.94 | 0.97 | 0.93 | 0.95 | 0.00 | 0.00 | 0.00 | 0.00 |
| 358 | 61.7 | 21.923 | 0.96 | 0.92 | 0.97 | 0.93 | 0.94 | 0.00 | 0.00 | 0.00 | 0.00 |
| 398 | 73.6 | 21.982 | 0.95 | 0.92 | 0.96 | 0.91 | 0.93 | 0.00 | 0.00 | 0.00 | 0.00 |
| 438 | 82.0 | 21.979 | 0.94 | 0.90 | 0.96 | 0.91 | 0.92 | 0.00 | 0.00 | 0.00 | 0.00 |
| 478 | 91.3 | 22.095 | 0.95 | 0.90 | 0.96 | 0.90 | 0.92 | 0.00 | 0.00 | 0.00 | 0.00 |
| 518 | 102.8 | 21.994 | 0.95 | 0.90 | 0.96 | 0.90 | 0.92 | 0.01 | 0.01 | 0.01 | 0.01 |
| 557 | 117.2 | 22.160 | 0.94 | 0.88 | 0.96 | 0.88 | 0.91 | 0.00 | 0.00 | 0.00 | 0.00 |
| 597 | 124.2 | 22.115 | 0.93 | 0.88 | 0.95 | 0.88 | 0.90 | 0.01 | 0.01 | 0.01 | 0.01 |
| 637 | 133.9 | 22.071 | 0.93 | 0.87 | 0.95 | 0.87 | 0.90 | 0.00 | 0.00 | 0.00 | 0.01 |
| 677 | 145.9 | 22.193 | 0.92 | 0.86 | 0.94 | 0.86 | 0.89 | 0.01 | 0.01 | 0.00 | 0.01 |
| 716 | 161.1 | 22.345 | 0.91 | 0.85 | 0.94 | 0.84 | 0.87 | 0.01 | 0.01 | 0.00 | 0.01 |
| 756 | 165.0 | 22.294 | 0.91 | 0.85 | 0.93 | 0.84 | 0.88 | 0.00 | 0.01 | 0.00 | 0.01 |
| 796 | 184.6 | 22.521 | 0.90 | 0.84 | 0.93 | 0.81 | 0.86 | 0.01 | 0.01 | 0.01 | 0.01 |
| 836 | 192.6 | 22.470 | 0.89 | 0.83 | 0.92 | 0.80 | 0.85 | 0.01 | 0.01 | 0.01 | 0.01 |
| 876 | 207.6 | 22.388 | 0.88 | 0.82 | 0.92 | 0.79 | 0.84 | 0.01 | 0.01 | 0.01 | 0.01 |
| 915 | 212.4 | 22.505 | 0.88 | 0.81 | 0.92 | 0.79 | 0.84 | 0.01 | 0.01 | 0.01 | 0.01 |
| 955 | 228.2 | 22.652 | 0.86 | 0.78 | 0.90 | 0.77 | 0.82 | 0.02 | 0.02 | 0.01 | 0.02 |
| 995 | 238.0 | 22.602 | 0.87 | 0.79 | 0.90 | 0.76 | 0.82 | 0.01 | 0.01 | 0.01 | 0.01 |
| 1035 | 241.5 | 22.457 | 0.84 | 0.78 | 0.89 | 0.75 | 0.80 | 0.04 | 0.03 | 0.03 | 0.04 |
| 1074 | 253.6 | 22.788 | 0.85 | 0.77 | 0.89 | 0.75 | 0.80 | 0.01 | 0.01 | 0.01 | 0.02 |
| 1114 | 270.3 | 22.859 | 0.82 | 0.75 | 0.88 | 0.73 | 0.78 | 0.08 | 0.08 | 0.05 | 0.07 |
| 1154 | 284.3 | 22.971 | 0.82 | 0.74 | 0.87 | 0.70 | 0.77 | 0.03 | 0.03 | 0.02 | 0.03 |
| 1194 | 301.5 | 23.059 | 0.77 | 0.70 | 0.83 | 0.64 | 0.72 | 0.14 | 0.15 | 0.10 | 0.13 |
| 1234 | 311.8 | 23.105 | 0.75 | 0.67 | 0.82 | 0.63 | 0.70 | 0.06 | 0.06 | 0.03 | 0.05 |
| 1273 | 322.6 | 23.247 | 0.77 | 0.72 | 0.85 | 0.64 | 0.73 | 0.14 | 0.16 | 0.12 | 0.15 |
| 1313 | 338.2 | 23.274 | 0.77 | 0.68 | 0.82 | 0.62 | 0.70 | 0.03 | 0.05 | 0.02 | 0.04 |
| 1353 | 349.0 | 23.418 | 0.75 | 0.66 | 0.82 | 0.61 | 0.69 | 0.06 | 0.39 | 0.04 | 0.07 |
| 1393 | 359.4 | 23.285 | 0.74 | 0.66 | 0.82 | 0.64 | 0.70 | 0.10 | 0.77 | 0.09 | 0.12 |
| 1433 | 371.0 | 23.691 | 0.75 | 0.65 | 0.82 | 0.62 | 0.69 | 0.05 | 0.40 | 0.05 | 0.07 |
| 1472 | 385.0 | 23.644 | 0.69 | 0.60 | 0.77 | 0.56 | 0.64 | 0.12 | 0.19 | 0.07 | 0.11 |
| 1512 | 387.2 | 23.357 | 0.76 | 0.66 | 0.82 | 0.59 | 0.68 | 0.08 | 0.52 | 0.07 | 0.11 |
| 1552 | 421.5 | 23.831 | 0.69 | 0.60 | 0.78 | 0.55 | 0.63 | 0.09 | 0.57 | 0.07 | 0.16 |
| 1592 | 418.7 | 24.007 | 0.58 | 0.50 | 0.70 | 0.47 | 0.54 | 0.18 | 1.09 | 0.14 | 0.40 |
| 1631 | 449.9 | 24.087 | 0.49 | 0.45 | 0.61 | 0.39 | 0.47 | 0.54 | 3.18 | 0.44 | 0.99 |
| 1671 | 473.5 | 24.282 | 0.64 | 0.51 | 0.74 | 0.49 | 0.57 | 0.78 | 3.01 | 0.60 | 1.12 |
| 1711 | 483.9 | 24.373 | 0.65 | 0.54 | 0.77 | 0.49 | 0.58 | 0.51 | 1.26 | 0.28 | 0.60 |
| 1751 | 511.0 | 24.383 | 0.57 | 0.49 | 0.68 | 0.41 | 0.51 | 0.58 | 2.37 | 0.46 | 1.02 |
| 1791 | 559.4 | 24.816 | 0.46 | 0.39 | 0.62 | 0.29 | 0.41 | 0.64 | 5.46 | 0.23 | 1.99 |
| 1830 | 597.0 | 25.251 | 0.21 | 0.23 | 0.34 | 0.14 | 0.21 | 2.76 | 8.68 | 1.85 | 5.87 |
| 1870 | 678.8 | 26.222 | 0.12 | 0.10 | 0.15 | 0.06 | 0.10 | 5.37 | 15.09 | 3.64 | 10.08 |
| 1910 | 742.4 | 27.184 | 0.02 | 0.02 | 0.08 | 0.00 | 0.02 | 8.96 | 28.17 | 9.94 | 18.57 |
| 1950 | 768.1 | 27.552 | 0.05 | 0.03 | 0.06 | 0.02 | 0.03 | 11.93 | 36.81 | 12.00 | 19.62 |
| 1989 | 789.8 | 27.598 | 0.01 | 0.00 | 0.00 | 0.00 | 0.00 | 11.71 | 34.06 | 12.26 | 18.68 |
| 2029 | 813.9 | 27.996 | 0.00 | -0.02 | 0.03 | 0.00 | 0.00 | 12.97 | 35.40 | 17.73 | 23.89 |

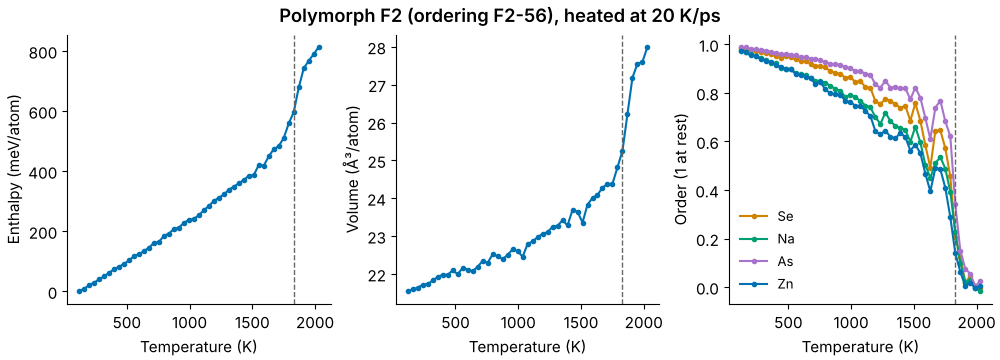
The enthalpy (from the first point), volume and each element's order as polymorph F2 (ordering F2-56) is heated at 20 K/ps in the learned potential. The dashed line, at 1830 K, is where the order's mean over the atoms falls under 0.25 for good.

Heated at 20 K/ps, the crystal lost its order at about 1830 K and flowed from there. A perfect crystal with no surface superheats at this rate, so it would melt below where it flowed.

Another run, with the order's mean over the atoms, and the least move among the elements:

| T (K) | Enthalpy (meV/atom) | V (Å³/atom) | Mean order | Move |
| --- | --- | --- | --- | --- |
| 120 | 0.0 | 21.572 | 0.98 | 0.00 |
| 160 | 9.1 | 21.628 | 0.97 | 0.00 |
| 199 | 19.7 | 21.694 | 0.96 | 0.00 |
| 239 | 29.8 | 21.730 | 0.96 | 0.00 |
| 279 | 42.0 | 21.816 | 0.95 | 0.00 |
| 319 | 52.1 | 21.734 | 0.94 | 0.00 |
| 358 | 60.6 | 21.807 | 0.94 | 0.00 |
| 398 | 72.6 | 21.848 | 0.93 | 0.00 |
| 438 | 81.9 | 21.919 | 0.92 | 0.00 |
| 478 | 94.5 | 21.996 | 0.91 | 0.00 |
| 518 | 103.8 | 22.051 | 0.91 | 0.00 |
| 557 | 116.8 | 22.166 | 0.90 | 0.00 |
| 597 | 126.2 | 22.222 | 0.89 | 0.01 |
| 637 | 138.3 | 22.163 | 0.88 | 0.01 |
| 677 | 147.3 | 22.303 | 0.88 | 0.01 |
| 716 | 159.1 | 22.281 | 0.86 | 0.01 |
| 756 | 174.5 | 22.345 | 0.86 | 0.01 |
| 796 | 180.8 | 22.332 | 0.86 | 0.01 |
| 836 | 195.8 | 22.502 | 0.84 | 0.01 |
| 876 | 196.3 | 22.444 | 0.84 | 0.01 |
| 915 | 208.5 | 22.395 | 0.83 | 0.01 |
| 955 | 227.9 | 22.714 | 0.81 | 0.02 |
| 995 | 238.7 | 22.670 | 0.82 | 0.01 |
| 1035 | 239.9 | 22.710 | 0.82 | 0.02 |
| 1074 | 259.2 | 22.837 | 0.80 | 0.02 |
| 1114 | 268.7 | 22.860 | 0.79 | 0.01 |
| 1154 | 288.7 | 23.090 | 0.77 | 0.01 |
| 1194 | 308.8 | 23.402 | 0.74 | 0.05 |
| 1234 | 306.6 | 23.249 | 0.76 | 0.02 |
| 1273 | 328.2 | 23.317 | 0.74 | 0.02 |
| 1313 | 338.9 | 23.441 | 0.72 | 0.03 |
| 1353 | 346.2 | 23.185 | 0.75 | 0.03 |
| 1393 | 341.2 | 23.167 | 0.74 | 0.04 |
| 1433 | 373.6 | 23.407 | 0.71 | 0.03 |
| 1472 | 381.4 | 23.475 | 0.63 | 0.07 |
| 1512 | 397.8 | 23.617 | 0.48 | 0.48 |
| 1552 | 410.5 | 23.723 | 0.45 | 0.11 |
| 1592 | 427.9 | 23.832 | 0.52 | 0.06 |
| 1631 | 447.8 | 24.040 | 0.34 | 0.34 |
| 1671 | 486.7 | 24.520 | 0.23 | 0.68 |
| 1711 | 503.9 | 24.315 | 0.29 | 0.06 |
| 1751 | 526.3 | 24.782 | 0.24 | 0.26 |
| 1791 | 549.9 | 25.087 | 0.15 | 0.56 |
| 1830 | 588.9 | 25.642 | 0.14 | 0.93 |
| 1870 | 643.1 | 25.912 | 0.07 | 1.30 |
| 1910 | 704.2 | 26.406 | 0.05 | 2.82 |
| 1950 | 754.8 | 26.687 | 0.03 | 5.84 |
| 1989 | 766.0 | 27.660 | 0.01 | 9.48 |
| 2029 | 811.9 | 27.870 | 0.00 | 11.55 |
| 2069 | 817.5 | 28.670 | 0.00 | 17.71 |

Another run, with the order's mean over the atoms, and the least move among the elements:

| T (K) | Enthalpy (meV/atom) | V (Å³/atom) | Mean order | Move |
| --- | --- | --- | --- | --- |
| 120 | 0.0 | 21.551 | 0.98 | 0.00 |
| 160 | 9.3 | 21.610 | 0.97 | 0.00 |
| 199 | 20.8 | 21.729 | 0.96 | 0.00 |
| 239 | 31.5 | 21.679 | 0.95 | 0.00 |
| 279 | 43.3 | 21.760 | 0.95 | 0.00 |
| 319 | 51.5 | 21.806 | 0.94 | 0.00 |
| 358 | 59.8 | 21.939 | 0.94 | 0.00 |
| 398 | 76.6 | 21.943 | 0.93 | 0.00 |
| 438 | 85.5 | 21.928 | 0.92 | 0.00 |
| 478 | 94.6 | 21.932 | 0.91 | 0.01 |
| 518 | 105.1 | 22.105 | 0.91 | 0.00 |
| 557 | 113.9 | 22.165 | 0.90 | 0.00 |
| 597 | 127.7 | 22.136 | 0.90 | 0.00 |
| 637 | 140.0 | 22.288 | 0.88 | 0.00 |
| 677 | 154.6 | 22.197 | 0.87 | 0.00 |
| 716 | 161.0 | 22.282 | 0.87 | 0.00 |
| 756 | 168.4 | 22.363 | 0.87 | 0.00 |
| 796 | 180.1 | 22.335 | 0.85 | 0.00 |
| 836 | 192.5 | 22.313 | 0.84 | 0.01 |
| 876 | 200.8 | 22.387 | 0.84 | 0.01 |
| 915 | 214.8 | 22.490 | 0.84 | 0.01 |
| 955 | 222.5 | 22.673 | 0.82 | 0.01 |
| 995 | 232.2 | 22.829 | 0.81 | 0.02 |
| 1035 | 254.3 | 22.816 | 0.81 | 0.01 |
| 1074 | 262.5 | 23.022 | 0.79 | 0.02 |
| 1114 | 270.9 | 22.901 | 0.79 | 0.01 |
| 1154 | 286.7 | 23.014 | 0.76 | 0.03 |
| 1194 | 299.0 | 23.011 | 0.76 | 0.03 |
| 1234 | 307.0 | 22.961 | 0.76 | 0.01 |
| 1273 | 320.8 | 23.239 | 0.76 | 0.01 |
| 1313 | 326.9 | 23.200 | 0.74 | 0.04 |
| 1353 | 349.6 | 23.289 | 0.74 | 0.01 |
| 1393 | 353.0 | 23.269 | 0.74 | 0.04 |
| 1433 | 373.9 | 23.467 | 0.54 | 0.37 |
| 1472 | 395.7 | 23.558 | 0.45 | 0.34 |
| 1512 | 404.8 | 23.972 | 0.50 | 0.01 |
| 1552 | 420.5 | 23.965 | 0.43 | 0.02 |
| 1592 | 435.9 | 23.847 | 0.55 | 0.04 |
| 1631 | 437.2 | 23.758 | 0.46 | 0.06 |
| 1671 | 460.7 | 24.092 | 0.33 | 0.20 |
| 1711 | 489.5 | 24.262 | 0.38 | 0.10 |
| 1751 | 517.8 | 24.656 | 0.47 | 0.41 |
| 1791 | 543.3 | 24.893 | 0.47 | 0.21 |
| 1830 | 570.2 | 25.113 | 0.35 | 0.24 |
| 1870 | 637.1 | 25.910 | 0.25 | 0.82 |
| 1910 | 693.3 | 26.763 | 0.11 | 2.67 |
| 1950 | 745.6 | 27.423 | 0.03 | 5.60 |
| 1989 | 792.3 | 27.342 | 0.01 | 10.39 |
| 2029 | 814.2 | 28.077 | 0.00 | 14.89 |
| 2069 | 825.2 | 28.846 | -0.01 | 19.25 |

Read in the same way, the runs give:

| Run | Order lost (K) | Flows (K) |
| --- | --- | --- |
| 1 | 1830 | 1830 |
| 2 | 1751 | 1910 |
| 3 | 1870 | 1910 |

Over 3 independent heating runs the order was lost at 1817 ± 35 K. That error is the runs' scatter, and leaves out the potential's own. It is the standard error of the mean, or half the step between rows if that is larger.

#### The crystal beside its own melt

A second copy of the box was melted, and cooled to 1310 K. That melt and the crystal were each followed there for 8 ps at zero pressure. The enthalpy is from the crystal at rest. Errors are from five blocks, and are doubled, since blocks so short are correlated.

|  | Enthalpy (meV/atom) | V (Å³/atom) |
| --- | --- | --- |
| Crystal | 362.6 ± 2.6 | 23.264 ± 0.093 |
| Melt | 551.6 ± 7.0 | 25.680 ± 0.148 |

So the heat of melting at that temperature is 551.6 − 362.6 = 189 ± 7 meV per atom, and the volume changes by 25.680/23.264 − 1 = 10%. A melt that is thick at that temperature may not have had time to settle, which those errors leave out.

A surface takes away the barrier to melting, so such a melt was stacked on a slab of the crystal 28.9 Å thick, cut across the a axis where that leaves the least dipole. That gave 1440 atoms, 46.1 Å long, with two interfaces of 772 Å². Copies settled for 4 ps at each temperature and then ran for 40 ps at zero pressure. Melting takes up heat and freezing gives it out, so the enthalpy shows which side grows. The table has it in meV per atom, from the mean of each run's first three values.

| Time (ps) | 1050 K | 1180 K | 1310 K | 1440 K | 1570 K | 1700 K |
| --- | --- | --- | --- | --- | --- | --- |
| 1 | 5.1 | 1.1 | 3.2 | -6.0 | -4.9 | -17.7 |
| 3 | -0.5 | -2.1 | -0.6 | 1.2 | 0.1 | 3.8 |
| 5 | -4.6 | 1.0 | -2.6 | 4.8 | 4.8 | 13.9 |
| 7 | -2.4 | -5.4 | -3.9 | 0.7 | 8.0 | 39.5 |
| 9 | -4.6 | 2.0 | 0.6 | 7.5 | 20.1 | 46.3 |
| 11 | -4.5 | -0.4 | 2.4 | 6.6 | 31.4 | 56.0 |
| 13 | -4.9 | -5.9 | 3.8 | 1.7 | 32.5 | 65.7 |
| 15 | -10.5 | -7.1 | 4.4 | 13.3 | 32.8 | 66.5 |
| 17 | -9.2 | -8.3 | -3.1 | 6.7 | 47.3 | 63.2 |
| 19 | -11.1 | -10.0 | -1.8 | 20.0 | 56.3 | 65.7 |
| 21 | -14.7 | -4.2 | 3.0 | 21.7 | 63.1 | 57.7 |
| 23 | -8.6 | -2.1 | 1.8 | 20.1 | 76.0 | 57.6 |
| 25 | -20.0 | -2.1 | -4.9 | 24.6 | 81.8 | 57.6 |
| 27 | -7.5 | -4.9 | -9.2 | 22.8 | 73.7 | 62.7 |
| 29 | -14.0 | -9.2 | 1.7 | 33.9 | 86.3 | 66.7 |
| 31 | -20.5 | -11.3 | 6.7 | 37.9 | 85.0 | 61.6 |
| 33 | -18.4 | -14.6 | 1.3 | 44.3 | 94.0 | 58.1 |
| 35 | -16.0 | -12.6 | -0.1 | 45.9 | 88.7 | 55.1 |
| 37 | -16.2 | -8.7 | 5.0 | 49.8 | 95.0 | 50.8 |
| 39 | -18.0 | -11.3 | 7.3 | 55.3 | 85.0 | 40.3 |

The mean of the last three values, over the heat of melting of 189 meV per atom, is the run's rise, which is about the share of the box that melted between those times. It misses what melted sooner, so it can be small in a hot run whose slab has gone. Its error is from the scatter between successive values, taken 1.6 times since they are correlated. The table also gives the share of each element's atoms in the slab that ended within 1.5 Å of where they began, and the share of the melt's atoms within 0.7 Å of the crystal's lattice, carried on beyond its faces, at the start and at the end. A run melts if its rise is over 6% and over twice its error. If instead no element kept 30% of its places, its slab counts as gone, by melting while it settled, provided that a colder run melted. Otherwise it has only left its places, as sliding would do too. It grows if half the melt ends on the lattice, or if the enthalpy fell by 6% and the share on the lattice rose by 10 points, since a cold melt also gives out heat by relaxing.

| T (K) | Rise (%) | Se kept (%) | Na kept (%) | As kept (%) | Zn kept (%) | Melt on the lattice (%) | Verdict |
| --- | --- | --- | --- | --- | --- | --- | --- |
| 1050 | -9 ± 3 | 99 | 89 | 99 | 95 | 4 to 12 | steady |
| 1180 | -6 ± 2 | 95 | 73 | 100 | 88 | 4 to 13 | steady |
| 1310 | 2 ± 2 | 88 | 54 | 94 | 68 | 4 to 6 | steady |
| 1440 | 27 ± 3 | 40 | 14 | 48 | 22 | 3 to 3 | melts |
| 1570 | 47 ± 3 | 2 | 1 | 2 | 1 | 2 to 2 | melts |
| 1700 | 26 ± 4 | 1 | 0 | 1 | 0 | 2 to 2 | melts |

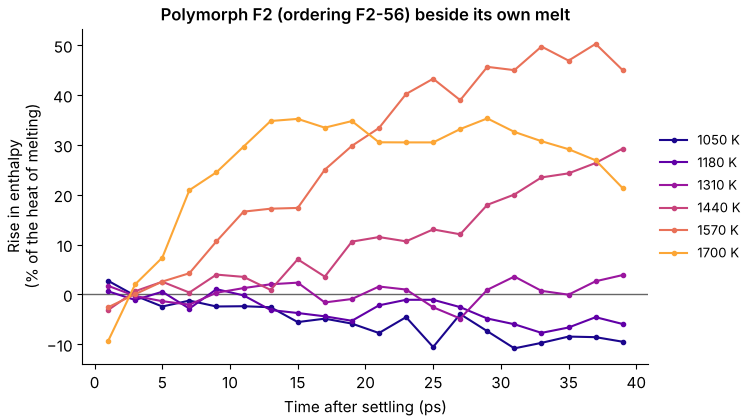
The enthalpy of a box of polymorph F2 (ordering F2-56) and its melt against time, at 6 temperatures, from each run's start and as a share of the heat of melting. A rising line is melting, and a falling one is growth or a relaxing melt. A level line is a slab that neither melts nor grows, or one that has already gone.

Beside its own melt it melted from 1440 K, and at 1310 K did not clearly melt in 40 ps. It was never seen to grow, so the melting point may be well below 1440 K, and below runs in which the slab stood. A complex crystal grows far more slowly than it melts, and a slab this thin can melt a little below the bulk. This is melting to a liquid of the same composition, and a real sample may first split into other compounds, which takes longer than any of these runs.

#### Runs at fixed temperatures

Independent runs began from the crystal at rest. Each settled for 10 ps and was measured for 20 ps at zero pressure, and then ran for 20 ps in its mean cell with a weak thermostat, so that the vibrations are undisturbed. The temperatures were chosen from the runs above. The enthalpy is measured from the crystal at rest, and errors are from five blocks.

| T set (K) | T found (K) | Enthalpy (meV/atom) | V (Å³/atom) | a (Å) | b (Å) | c (Å) | α (°) | β (°) | γ (°) |
| --- | --- | --- | --- | --- | --- | --- | --- | --- | --- |
| 300 | 300 | 78.4 ± 0.4 | 21.794 ± 0.018 | 4.117 ± 0.002 | 4.117 ± 0.002 | 44.628 ± 0.036 | 87.32 ± 0.04 | 92.68 ± 0.05 | 120.04 ± 0.02 |
| 550 | 556 | 147.2 ± 1.4 | 22.109 ± 0.016 | 4.128 ± 0.001 | 4.132 ± 0.002 | 44.947 ± 0.047 | 87.31 ± 0.11 | 92.70 ± 0.16 | 119.96 ± 0.03 |
| 800 | 796 | 214.2 ± 1.6 | 22.501 ± 0.025 | 4.143 ± 0.002 | 4.146 ± 0.001 | 45.401 ± 0.057 | 88.31 ± 0.24 | 92.48 ± 0.16 | 119.94 ± 0.06 |
| 1075 | 1066 | 292.0 ± 1.7 | 22.914 ± 0.035 | 4.164 ± 0.007 | 4.166 ± 0.006 | 45.829 ± 0.087 | 88.13 ± 0.33 | 92.15 ± 0.35 | 120.04 ± 0.12 |
| 1325 | 1326 | 370.3 ± 2.5 | 23.296 ± 0.047 | 4.189 ± 0.005 | 4.188 ± 0.003 | 46.062 ± 0.078 | 88.07 ± 0.30 | 92.28 ± 0.30 | 120.04 ± 0.13 |

A run that is still changing shows a drift. These are successive tenths of each measured stretch, as the enthalpy in meV per atom and V in Å³ per atom.

| Tenth | 300 K | 550 K | 800 K | 1075 K | 1325 K |
| --- | --- | --- | --- | --- | --- |
| 1 | 79.4, 21.784 | 147.1, 22.101 | 210.3, 22.498 | 283.8, 22.873 | 371.1, 23.412 |
| 2 | 78.9, 21.877 | 148.3, 22.093 | 210.2, 22.528 | 289.0, 22.874 | 372.7, 23.310 |
| 3 | 76.6, 21.743 | 148.4, 22.145 | 211.7, 22.442 | 289.8, 22.962 | 368.2, 23.240 |
| 4 | 77.7, 21.736 | 147.3, 22.135 | 215.3, 22.517 | 301.9, 23.011 | 364.4, 23.107 |
| 5 | 80.4, 21.782 | 146.9, 22.160 | 214.9, 22.458 | 296.2, 22.923 | 361.8, 23.415 |
| 6 | 78.3, 21.742 | 147.5, 22.145 | 210.5, 22.387 | 289.8, 22.749 | 371.8, 23.291 |
| 7 | 78.4, 21.814 | 155.5, 22.133 | 221.8, 22.563 | 289.4, 22.876 | 371.2, 23.461 |
| 8 | 77.6, 21.824 | 146.5, 22.038 | 218.5, 22.476 | 290.2, 22.852 | 387.7, 23.347 |
| 9 | 77.8, 21.822 | 141.3, 22.091 | 212.3, 22.569 | 296.8, 23.000 | 373.3, 23.228 |
| 10 | 79.2, 21.818 | 143.3, 22.054 | 216.2, 22.577 | 293.0, 23.018 | 361.0, 23.155 |

Straight lines were put through the runs at 300, 550 and 800 K. They take the two coldest runs, and further ones for as long as the framework stands, no element diffuses and the relaxed frame stays within 3 meV per atom of the coldest's (below). A line's slope is Σ (T − T̄) y / Σ (T − T̄)², where T is the temperature found and Σ (T − T̄)² = 123051 K². With y = ln V, the volume's expansion is 7.912/123051 = 64 ± 5 × 10⁻⁶/K. The same for a, b and c gives 13 ± 1, 14 ± 1 and 35 ± 4 × 10⁻⁶/K. With y the enthalpy in meV, the heat capacity is 33666/123051 = 0.2736 meV/K per atom, or 3.17 ± 0.04 k. The errors are from the blocks' errors, or from the points' scatter about the line where that is larger. These are means over that range with classical nuclei, and a classical harmonic crystal has exactly 3 k.

#### Whether it survives

The last frame of each run was relaxed at 0 K, cell and all. A crystal that only vibrated returns to its starting energy, one that gathered defects ends above it, and an end below it is a lower structure or distortion that this box can hold. The framework counts as standing if the order's mean over the atoms is over 0.2 and some element's is over 0.3.

| T (K) | Se order | Na order | As order | Zn order | Mean order | Relaxed energy (meV/atom) | Relaxed V (Å³/atom) | Atoms off their sites |
| --- | --- | --- | --- | --- | --- | --- | --- | --- |
| 300 | 0.97 | 0.94 | 0.97 | 0.93 | 0.95 | 0.0 | 21.458 | 0 |
| 550 | 0.93 | 0.88 | 0.95 | 0.87 | 0.90 | 0.0 | 21.458 | 0 |
| 800 | 0.88 | 0.82 | 0.91 | 0.79 | 0.84 | 0.0 | 21.457 | 0 |
| 1075 | 0.83 | 0.75 | 0.87 | 0.73 | 0.78 | 0.0 | 21.458 | 0 |
| 1325 | 0.79 | 0.67 | 0.84 | 0.65 | 0.72 | 0.0 | 21.456 | 0 |

The framework stood for 50 ps at 300, 550, 800, 1075 and 1325 K. Relaxed at 0 K, the last frame from 300, 550, 800, 1075 and 1325 K returned to the starting structure. Na diffused through the standing framework at 1075 K, with D = 2.6 × 10⁻⁶ cm²/s at 1075 K.

#### Thermal motion

The atoms' paths were followed over the last 40 ps of each run.

The mean squared displacement of Se, in Å²:

| Time (ps) | 300 K | 550 K | 800 K | 1075 K | 1325 K |
| --- | --- | --- | --- | --- | --- |
| 0.05 | 0.021 | 0.040 | 0.058 | 0.078 | 0.096 |
| 0.10 | 0.058 | 0.109 | 0.159 | 0.220 | 0.274 |
| 0.15 | 0.074 | 0.145 | 0.216 | 0.312 | 0.400 |
| 0.26 | 0.083 | 0.164 | 0.242 | 0.369 | 0.490 |
| 0.46 | 0.066 | 0.143 | 0.218 | 0.350 | 0.459 |
| 0.77 | 0.075 | 0.160 | 0.236 | 0.385 | 0.479 |
| 1.33 | 0.078 | 0.173 | 0.269 | 0.481 | 0.588 |
| 2.29 | 0.066 | 0.135 | 0.279 | 0.507 | 0.546 |
| 3.98 | 0.087 | 0.182 | 0.284 | 0.560 | 0.535 |
| 6.02 | 0.078 | 0.163 | 0.334 | 0.580 | 0.493 |
| 8.01 | 0.067 | 0.156 | 0.354 | 0.595 | 0.524 |
| 10.00 | 0.075 | 0.148 | 0.369 | 0.558 | 0.540 |
| 11.98 | 0.080 | 0.152 | 0.394 | 0.613 | 0.534 |
| 13.97 | 0.078 | 0.157 | 0.381 | 0.617 | 0.495 |
| 16.01 | 0.072 | 0.166 | 0.414 | 0.592 | 0.512 |

The mean squared displacement of Na, in Å²:

| Time (ps) | 300 K | 550 K | 800 K | 1075 K | 1325 K |
| --- | --- | --- | --- | --- | --- |
| 0.05 | 0.071 | 0.132 | 0.191 | 0.256 | 0.316 |
| 0.10 | 0.175 | 0.327 | 0.483 | 0.654 | 0.812 |
| 0.15 | 0.180 | 0.349 | 0.538 | 0.768 | 0.972 |
| 0.26 | 0.102 | 0.217 | 0.356 | 0.578 | 0.774 |
| 0.46 | 0.133 | 0.277 | 0.441 | 0.686 | 0.873 |
| 0.77 | 0.123 | 0.264 | 0.429 | 0.690 | 0.847 |
| 1.33 | 0.140 | 0.296 | 0.481 | 0.810 | 0.950 |
| 2.29 | 0.130 | 0.258 | 0.478 | 0.863 | 0.911 |
| 3.98 | 0.151 | 0.297 | 0.484 | 1.055 | 0.889 |
| 6.02 | 0.138 | 0.280 | 0.546 | 1.296 | 0.853 |
| 8.01 | 0.128 | 0.264 | 0.555 | 1.543 | 0.900 |
| 10.00 | 0.140 | 0.277 | 0.596 | 1.844 | 0.869 |
| 11.98 | 0.143 | 0.269 | 0.572 | 2.210 | 0.927 |
| 13.97 | 0.141 | 0.287 | 0.592 | 2.557 | 0.885 |
| 16.01 | 0.138 | 0.293 | 0.656 | 2.897 | 0.892 |

The mean squared displacement of As, in Å²:

| Time (ps) | 300 K | 550 K | 800 K | 1075 K | 1325 K |
| --- | --- | --- | --- | --- | --- |
| 0.05 | 0.020 | 0.037 | 0.054 | 0.074 | 0.092 |
| 0.10 | 0.043 | 0.081 | 0.118 | 0.168 | 0.215 |
| 0.15 | 0.060 | 0.112 | 0.161 | 0.230 | 0.289 |
| 0.26 | 0.084 | 0.160 | 0.229 | 0.336 | 0.421 |
| 0.46 | 0.064 | 0.134 | 0.197 | 0.308 | 0.391 |
| 0.77 | 0.073 | 0.144 | 0.211 | 0.333 | 0.400 |
| 1.33 | 0.074 | 0.151 | 0.238 | 0.420 | 0.505 |
| 2.29 | 0.061 | 0.122 | 0.246 | 0.435 | 0.464 |
| 3.98 | 0.087 | 0.164 | 0.239 | 0.461 | 0.437 |
| 6.02 | 0.073 | 0.143 | 0.282 | 0.476 | 0.410 |
| 8.01 | 0.060 | 0.143 | 0.285 | 0.489 | 0.436 |
| 10.00 | 0.071 | 0.136 | 0.299 | 0.465 | 0.435 |
| 11.98 | 0.075 | 0.132 | 0.317 | 0.512 | 0.471 |
| 13.97 | 0.073 | 0.140 | 0.310 | 0.505 | 0.425 |
| 16.01 | 0.069 | 0.151 | 0.345 | 0.506 | 0.420 |

The mean squared displacement of Zn, in Å²:

| Time (ps) | 300 K | 550 K | 800 K | 1075 K | 1325 K |
| --- | --- | --- | --- | --- | --- |
| 0.05 | 0.025 | 0.046 | 0.067 | 0.091 | 0.113 |
| 0.10 | 0.067 | 0.125 | 0.182 | 0.252 | 0.318 |
| 0.15 | 0.102 | 0.191 | 0.279 | 0.393 | 0.501 |
| 0.26 | 0.141 | 0.266 | 0.387 | 0.563 | 0.734 |
| 0.46 | 0.104 | 0.206 | 0.313 | 0.495 | 0.690 |
| 0.77 | 0.097 | 0.202 | 0.306 | 0.486 | 0.638 |
| 1.33 | 0.098 | 0.210 | 0.340 | 0.594 | 0.791 |
| 2.29 | 0.099 | 0.190 | 0.354 | 0.613 | 0.743 |
| 3.98 | 0.125 | 0.242 | 0.354 | 0.653 | 0.726 |
| 6.02 | 0.109 | 0.215 | 0.405 | 0.674 | 0.705 |
| 8.01 | 0.094 | 0.209 | 0.409 | 0.680 | 0.736 |
| 10.00 | 0.107 | 0.205 | 0.426 | 0.654 | 0.758 |
| 11.98 | 0.112 | 0.202 | 0.455 | 0.700 | 0.768 |
| 13.97 | 0.110 | 0.214 | 0.436 | 0.708 | 0.746 |
| 16.01 | 0.107 | 0.224 | 0.479 | 0.689 | 0.764 |

U is the variance of an atom's position along one direction, for the atoms that kept to one site, with their mean position over each picosecond within 1 Å of it, and B = 8π²U is the thermal factor that diffraction would measure. Their errors are from the scatter among copies of one site, and from how far the run was off its temperature, and are doubled, since the copies don't move independently. The counts and the furthest move compare an atom's mean position in the last picosecond with that in the first, so they leave out vibration and fast turning. D is a sixth of the slope of the mean squared displacement, between a tenth and four tenths of the run. It is resolved if it's over three times its error, from resampling the atoms, and ten atoms went beyond 2 Å, or if it's over twice its error and five went beyond 6 Å. The element then diffuses if two went beyond 6 Å, and otherwise D is an upper limit. Short of that, it changes place if any atom went beyond 2 Å, and strays if over a quarter of its atoms didn't keep to one site. Otherwise it vibrates, off its site if half its atoms ended over 0.5 Å from any.

| T (K) | Element | Atoms | Kept one site | Median from a site (Å) | U (Å²) | B (Å²) | Over 2 Å | Over 6 Å | Furthest (Å) | D (cm²/s) | Verdict |
| --- | --- | --- | --- | --- | --- | --- | --- | --- | --- | --- | --- |
| 300 | Se | 96 | 96 | 0.04 | 0.0126 ± 0.0001 | 0.99 ± 0.01 | 0 | 0 | 0.3 | not resolved | vibrates |
| 300 | Na | 96 | 96 | 0.04 | 0.0231 ± 0.0003 | 1.82 ± 0.02 | 0 | 0 | 0.2 | not resolved | vibrates |
| 300 | As | 96 | 96 | 0.04 | 0.0118 ± 0.0001 | 0.93 ± 0.01 | 0 | 0 | 0.2 | not resolved | vibrates |
| 300 | Zn | 192 | 192 | 0.04 | 0.0179 ± 0.0002 | 1.42 ± 0.02 | 0 | 0 | 0.3 | not resolved | vibrates |
| 550 | Se | 96 | 96 | 0.09 | 0.0264 ± 0.0007 | 2.08 ± 0.05 | 0 | 0 | 0.4 | not resolved | vibrates |
| 550 | Na | 96 | 96 | 0.09 | 0.0464 ± 0.0012 | 3.66 ± 0.10 | 0 | 0 | 0.4 | not resolved | vibrates |
| 550 | As | 96 | 96 | 0.10 | 0.0236 ± 0.0006 | 1.87 ± 0.05 | 0 | 0 | 0.3 | not resolved | vibrates |
| 550 | Zn | 192 | 192 | 0.10 | 0.0356 ± 0.0009 | 2.81 ± 0.07 | 0 | 0 | 0.4 | not resolved | vibrates |
| 800 | Se | 96 | 64 | 0.09 | 0.0450 ± 0.0006 | 3.55 ± 0.05 | 0 | 0 | 0.3 | not resolved | strays |
| 800 | Na | 96 | 80 | 0.09 | 0.0767 ± 0.0011 | 6.05 ± 0.09 | 0 | 0 | 0.3 | not resolved | vibrates |
| 800 | As | 96 | 96 | 0.09 | 0.0451 ± 0.0005 | 3.56 ± 0.04 | 0 | 0 | 0.3 | not resolved | vibrates |
| 800 | Zn | 192 | 163 | 0.11 | 0.0620 ± 0.0008 | 4.90 ± 0.07 | 0 | 0 | 0.4 | not resolved | vibrates |
| 1075 | Se | 96 | 64 | 0.16 | 0.0717 ± 0.0014 | 5.66 ± 0.11 | 0 | 0 | 0.4 | not resolved | strays |
| 1075 | Na | 96 | 77 | 0.15 | 0.1177 ± 0.0023 | 9.29 ± 0.18 | 16 | 4 | 8.4 | 2.59e-6 ± 7.05e-7 | diffuses |
| 1075 | As | 96 | 90 | 0.17 | 0.0738 ± 0.0014 | 5.83 ± 0.11 | 0 | 0 | 0.3 | not resolved | vibrates |
| 1075 | Zn | 192 | 143 | 0.17 | 0.0947 ± 0.0018 | 7.48 ± 0.14 | 0 | 0 | 0.6 | not resolved | strays |
| 1325 | Se | 96 | 96 | 0.28 | 0.0869 ± 0.0009 | 6.86 ± 0.07 | 0 | 0 | 1.0 | not resolved | vibrates |
| 1325 | Na | 96 | 90 | 0.32 | 0.1435 ± 0.0016 | 11.33 ± 0.13 | 0 | 0 | 1.1 | not resolved | vibrates |
| 1325 | As | 96 | 96 | 0.33 | 0.0727 ± 0.0006 | 5.74 ± 0.05 | 0 | 0 | 0.8 | not resolved | vibrates |
| 1325 | Zn | 192 | 184 | 0.36 | 0.1169 ± 0.0012 | 9.23 ± 0.09 | 2 | 0 | 3.4 | not resolved | changes place |

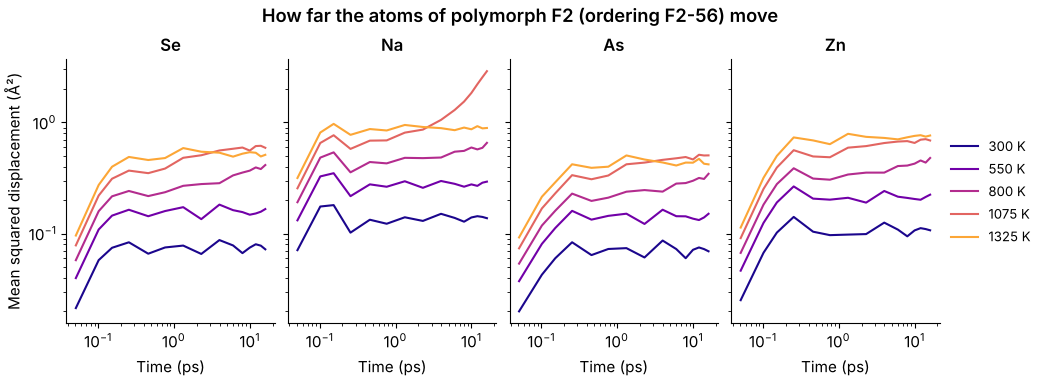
Each element's mean squared displacement against time in polymorph F2 (ordering F2-56), with no defects put in. A level line is bounded motion, such as vibration or a group's turning, and one that keeps rising is hopping, diffusion or the sliding of layers or chains.

#### Radial distributions

g(r) is the density of one element's atoms at a distance r from another's, over their mean density. It was gathered in the mean cell in steps of 0.05 Å, and is printed in steps of 0.1 Å from the first that isn't empty.

At 300 K:

| r (Å) | Se–Se | Se–Na | Se–As | Se–Zn | Na–Na | Na–As | Na–Zn | As–As | As–Zn | Zn–Zn |
| --- | --- | --- | --- | --- | --- | --- | --- | --- | --- | --- |
| 2.25 | 0 | 0 | 0 | 0.01 | 0 | 0 | 0 | 0 | 0.92 | 0 |
| 2.35 | 0 | 0 | 0 | 0.46 | 0 | 0 | 0 | 0 | 10.57 | 0 |
| 2.45 | 0 | 0 | 0 | 4.40 | 0 | 0 | 0 | 0 | 13.05 | 0 |
| 2.55 | 0 | 0 | 0 | 7.85 | 0 | 0 | 0 | 0 | 4.25 | 0 |
| 2.65 | 0 | 0.05 | 0 | 5.03 | 0 | 0.02 | 0 | 0 | 0.56 | 0 |
| 2.75 | 0 | 0.66 | 0 | 1.87 | 0 | 0.31 | 0.01 | 0 | 0.06 | 0.05 |
| 2.85 | 0 | 3.04 | 0 | 0.76 | 0 | 1.75 | 0.12 | 0 | 0 | 0.27 |
| 2.95 | 0 | 6.09 | 0 | 0.65 | 0 | 4.27 | 0.39 | 0 | 0 | 0.96 |
| 3.05 | 0 | 7.19 | 0 | 0.68 | 0 | 6.83 | 1.00 | 0 | 0 | 2.07 |
| 3.15 | 0 | 5.55 | 0 | 0.62 | 0 | 6.47 | 1.83 | 0 | 0 | 3.02 |
| 3.25 | 0 | 3.16 | 0 | 0.52 | 0 | 4.30 | 2.53 | 0 | 0 | 2.91 |
| 3.35 | 0 | 1.30 | 0 | 0.36 | 0 | 2.01 | 2.77 | 0 | 0 | 2.02 |
| 3.45 | 0 | 0.45 | 0 | 0.16 | 0.03 | 0.70 | 2.36 | 0 | 0 | 0.97 |
| 3.55 | 0 | 0.11 | 0 | 0.06 | 0.13 | 0.14 | 2.11 | 0 | 0 | 0.31 |
| 3.65 | 0.01 | 0.02 | 0 | 0.03 | 0.49 | 0.03 | 2.13 | 0 | 0 | 0.12 |
| 3.75 | 0.08 | 0.01 | 0 | 0.06 | 1.32 | 0 | 2.00 | 0.02 | 0.01 | 0.23 |
| 3.85 | 0.83 | 0 | 0.09 | 0.18 | 2.79 | 0 | 1.55 | 0.48 | 0.02 | 0.76 |
| 3.95 | 3.94 | 0 | 0.60 | 0.35 | 4.54 | 0 | 0.86 | 3.36 | 0.03 | 2.11 |
| 4.05 | 8.90 | 0 | 2.24 | 0.54 | 5.89 | 0 | 0.35 | 9.60 | 0.06 | 3.86 |
| 4.15 | 10.05 | 0 | 4.33 | 0.58 | 5.91 | 0 | 0.12 | 11.24 | 0.10 | 4.29 |
| 4.25 | 5.29 | 0 | 4.61 | 0.47 | 4.41 | 0 | 0.03 | 4.93 | 0.13 | 2.67 |
| 4.35 | 1.63 | 0 | 2.82 | 0.33 | 3.10 | 0 | 0 | 1.18 | 0.21 | 1.00 |
| 4.45 | 0.70 | 0 | 1.97 | 0.26 | 1.43 | 0 | 0 | 0.57 | 0.44 | 0.30 |
| 4.55 | 0.89 | 0.02 | 2.18 | 0.34 | 0.53 | 0 | 0.01 | 0.96 | 1.28 | 0.08 |
| 4.65 | 1.02 | 0.07 | 2.05 | 0.69 | 0.16 | 0.03 | 0.05 | 1.20 | 3.01 | 0.03 |
| 4.75 | 0.83 | 0.25 | 1.32 | 1.28 | 0.06 | 0.12 | 0.20 | 0.73 | 4.67 | 0.05 |
| 4.85 | 0.41 | 0.67 | 0.54 | 1.82 | 0.01 | 0.44 | 0.63 | 0.34 | 4.59 | 0.16 |
| 4.95 | 0.12 | 1.30 | 0.15 | 2.17 | 0 | 1.07 | 1.28 | 0.10 | 2.83 | 0.43 |
| 5.05 | 0.03 | 2.01 | 0.03 | 2.38 | 0 | 1.92 | 2.00 | 0.02 | 1.17 | 0.74 |
| 5.15 | 0.01 | 2.15 | 0 | 2.29 | 0 | 2.31 | 2.37 | 0 | 0.33 | 1.11 |
| 5.25 | 0 | 1.79 | 0 | 1.81 | 0 | 2.00 | 2.44 | 0 | 0.08 | 1.23 |
| 5.35 | 0 | 1.05 | 0 | 1.04 | 0 | 1.29 | 2.27 | 0 | 0.01 | 1.03 |
| 5.45 | 0 | 0.56 | 0.02 | 0.56 | 0 | 0.66 | 2.14 | 0 | 0.01 | 0.74 |
| 5.55 | 0 | 0.35 | 0.15 | 0.42 | 0 | 0.46 | 1.90 | 0 | 0.03 | 0.55 |
| 5.65 | 0 | 0.40 | 0.56 | 0.61 | 0 | 0.67 | 1.51 | 0 | 0.10 | 0.57 |
| 5.75 | 0.01 | 0.74 | 1.38 | 1.01 | 0 | 1.10 | 1.04 | 0 | 0.23 | 0.56 |
| 5.85 | 0.03 | 1.21 | 2.13 | 1.25 | 0 | 1.54 | 0.60 | 0.03 | 0.41 | 0.43 |
| 5.95 | 0.16 | 1.46 | 2.30 | 1.20 | 0 | 1.41 | 0.31 | 0.12 | 0.58 | 0.30 |

At 550 K:

| r (Å) | Se–Se | Se–Na | Se–As | Se–Zn | Na–Na | Na–As | Na–Zn | As–As | As–Zn | Zn–Zn |
| --- | --- | --- | --- | --- | --- | --- | --- | --- | --- | --- |
| 2.15 | 0 | 0 | 0 | 0 | 0 | 0 | 0 | 0 | 0.06 | 0 |
| 2.25 | 0 | 0 | 0 | 0.13 | 0 | 0 | 0 | 0 | 1.90 | 0 |
| 2.35 | 0 | 0 | 0 | 1.39 | 0 | 0 | 0 | 0 | 9.14 | 0 |
| 2.45 | 0 | 0.01 | 0 | 4.55 | 0 | 0 | 0 | 0 | 11.25 | 0 |
| 2.55 | 0 | 0.08 | 0 | 6.07 | 0 | 0.03 | 0 | 0 | 5.48 | 0.01 |
| 2.65 | 0 | 0.47 | 0 | 4.38 | 0 | 0.16 | 0 | 0 | 1.42 | 0.04 |
| 2.75 | 0 | 1.74 | 0 | 2.48 | 0 | 0.98 | 0.06 | 0 | 0.28 | 0.20 |
| 2.85 | 0 | 3.55 | 0 | 1.28 | 0 | 2.26 | 0.21 | 0 | 0.04 | 0.55 |
| 2.95 | 0 | 4.88 | 0 | 0.80 | 0 | 4.18 | 0.60 | 0 | 0.01 | 1.21 |
| 3.05 | 0 | 5.11 | 0 | 0.64 | 0 | 5.23 | 1.16 | 0 | 0 | 1.96 |
| 3.15 | 0 | 4.46 | 0 | 0.51 | 0 | 4.93 | 1.77 | 0 | 0 | 2.33 |
| 3.25 | 0 | 3.11 | 0 | 0.46 | 0.05 | 3.91 | 2.19 | 0 | 0 | 2.33 |
| 3.35 | 0 | 2.07 | 0 | 0.38 | 0.12 | 2.55 | 2.29 | 0 | 0 | 1.90 |
| 3.45 | 0 | 1.12 | 0 | 0.26 | 0.24 | 1.48 | 2.28 | 0 | 0 | 1.28 |
| 3.55 | 0.01 | 0.62 | 0 | 0.19 | 0.65 | 0.73 | 2.10 | 0 | 0 | 0.70 |
| 3.65 | 0.11 | 0.30 | 0.02 | 0.13 | 1.05 | 0.30 | 1.99 | 0.03 | 0 | 0.46 |
| 3.75 | 0.49 | 0.11 | 0.08 | 0.18 | 1.97 | 0.10 | 1.80 | 0.21 | 0.01 | 0.54 |
| 3.85 | 1.74 | 0.06 | 0.38 | 0.24 | 2.95 | 0.04 | 1.39 | 1.18 | 0.02 | 1.07 |
| 3.95 | 4.38 | 0.01 | 1.05 | 0.35 | 3.75 | 0.01 | 1.03 | 3.73 | 0.04 | 2.05 |
| 4.05 | 6.70 | 0 | 2.30 | 0.40 | 4.41 | 0 | 0.66 | 7.45 | 0.08 | 2.97 |
| 4.15 | 7.42 | 0.01 | 3.40 | 0.45 | 4.44 | 0 | 0.38 | 8.83 | 0.11 | 3.24 |
| 4.25 | 5.78 | 0.01 | 3.65 | 0.40 | 3.78 | 0 | 0.18 | 6.39 | 0.17 | 2.62 |
| 4.35 | 3.15 | 0.01 | 3.12 | 0.38 | 2.93 | 0 | 0.07 | 2.75 | 0.37 | 1.62 |
| 4.45 | 1.50 | 0.05 | 2.34 | 0.42 | 2.16 | 0.01 | 0.04 | 0.99 | 0.80 | 0.71 |
| 4.55 | 0.90 | 0.10 | 1.94 | 0.55 | 1.31 | 0.06 | 0.07 | 0.75 | 1.62 | 0.32 |
| 4.65 | 0.80 | 0.23 | 1.71 | 0.78 | 0.69 | 0.10 | 0.17 | 0.82 | 2.70 | 0.17 |
| 4.75 | 0.76 | 0.50 | 1.36 | 1.18 | 0.31 | 0.28 | 0.39 | 0.75 | 3.57 | 0.17 |
| 4.85 | 0.55 | 0.77 | 0.88 | 1.60 | 0.17 | 0.65 | 0.78 | 0.53 | 3.56 | 0.28 |
| 4.95 | 0.35 | 1.11 | 0.49 | 1.95 | 0.07 | 1.03 | 1.24 | 0.31 | 2.81 | 0.46 |
| 5.05 | 0.17 | 1.49 | 0.23 | 2.11 | 0.03 | 1.50 | 1.68 | 0.14 | 1.79 | 0.70 |
| 5.15 | 0.06 | 1.57 | 0.07 | 2.01 | 0.01 | 1.71 | 1.99 | 0.04 | 0.87 | 0.87 |
| 5.25 | 0.02 | 1.45 | 0.03 | 1.72 | 0 | 1.68 | 2.17 | 0.01 | 0.38 | 0.96 |
| 5.35 | 0.01 | 1.21 | 0.04 | 1.28 | 0 | 1.38 | 2.15 | 0.01 | 0.14 | 0.92 |
| 5.45 | 0 | 0.92 | 0.12 | 0.92 | 0 | 1.02 | 2.01 | 0 | 0.07 | 0.80 |
| 5.55 | 0 | 0.71 | 0.34 | 0.73 | 0 | 0.90 | 1.77 | 0 | 0.06 | 0.67 |
| 5.65 | 0 | 0.67 | 0.70 | 0.72 | 0 | 0.88 | 1.48 | 0 | 0.14 | 0.54 |
| 5.75 | 0.02 | 0.77 | 1.25 | 0.86 | 0 | 0.98 | 1.14 | 0.02 | 0.25 | 0.47 |
| 5.85 | 0.08 | 1.02 | 1.69 | 1.00 | 0 | 1.13 | 0.81 | 0.06 | 0.36 | 0.43 |
| 5.95 | 0.18 | 1.11 | 1.86 | 1.09 | 0 | 1.10 | 0.56 | 0.16 | 0.55 | 0.35 |

At 800 K:

| r (Å) | Se–Se | Se–Na | Se–As | Se–Zn | Na–Na | Na–As | Na–Zn | As–As | As–Zn | Zn–Zn |
| --- | --- | --- | --- | --- | --- | --- | --- | --- | --- | --- |
| 2.15 | 0 | 0 | 0 | 0.03 | 0 | 0 | 0 | 0 | 0.19 | 0 |
| 2.25 | 0 | 0 | 0 | 0.30 | 0 | 0 | 0 | 0 | 2.42 | 0 |
| 2.35 | 0 | 0 | 0 | 2.16 | 0 | 0 | 0 | 0 | 8.09 | 0 |
| 2.45 | 0 | 0.03 | 0 | 4.58 | 0 | 0.01 | 0 | 0 | 9.90 | 0 |
| 2.55 | 0 | 0.23 | 0 | 4.88 | 0 | 0.13 | 0.01 | 0 | 5.98 | 0.03 |
| 2.65 | 0 | 1.10 | 0 | 3.99 | 0 | 0.54 | 0.03 | 0 | 2.28 | 0.15 |
| 2.75 | 0 | 2.16 | 0 | 2.47 | 0 | 1.31 | 0.10 | 0 | 0.67 | 0.39 |
| 2.85 | 0 | 3.22 | 0 | 1.60 | 0 | 2.51 | 0.35 | 0 | 0.18 | 0.87 |
| 2.95 | 0 | 4.05 | 0 | 1.01 | 0.01 | 3.64 | 0.65 | 0 | 0.05 | 1.28 |
| 3.05 | 0 | 4.17 | 0 | 0.73 | 0.03 | 4.16 | 1.11 | 0 | 0.01 | 1.80 |
| 3.15 | 0 | 3.72 | 0 | 0.59 | 0.09 | 4.09 | 1.49 | 0 | 0 | 2.04 |
| 3.25 | 0 | 3.01 | 0 | 0.46 | 0.14 | 3.50 | 1.81 | 0 | 0 | 1.99 |
| 3.35 | 0.01 | 2.12 | 0 | 0.39 | 0.32 | 2.61 | 2.04 | 0 | 0 | 1.69 |
| 3.45 | 0.02 | 1.52 | 0.01 | 0.29 | 0.68 | 1.90 | 2.12 | 0.01 | 0 | 1.32 |
| 3.55 | 0.07 | 0.98 | 0.01 | 0.22 | 1.01 | 1.12 | 2.03 | 0.03 | 0 | 0.97 |
| 3.65 | 0.32 | 0.61 | 0.05 | 0.21 | 1.44 | 0.75 | 1.91 | 0.12 | 0.01 | 0.79 |
| 3.75 | 0.95 | 0.33 | 0.20 | 0.19 | 2.19 | 0.34 | 1.68 | 0.57 | 0.02 | 0.94 |
| 3.85 | 2.14 | 0.18 | 0.56 | 0.25 | 2.78 | 0.18 | 1.48 | 1.73 | 0.02 | 1.28 |
| 3.95 | 4.11 | 0.13 | 1.25 | 0.32 | 3.19 | 0.09 | 1.14 | 3.67 | 0.05 | 1.88 |
| 4.05 | 5.83 | 0.07 | 2.11 | 0.35 | 3.64 | 0.03 | 0.85 | 6.12 | 0.08 | 2.42 |
| 4.15 | 6.29 | 0.06 | 2.87 | 0.38 | 3.51 | 0.02 | 0.59 | 7.35 | 0.17 | 2.62 |
| 4.25 | 5.26 | 0.05 | 3.25 | 0.40 | 3.21 | 0.01 | 0.39 | 6.17 | 0.28 | 2.35 |
| 4.35 | 3.69 | 0.09 | 2.93 | 0.42 | 2.70 | 0.02 | 0.24 | 3.81 | 0.55 | 1.70 |
| 4.45 | 2.20 | 0.12 | 2.36 | 0.51 | 2.16 | 0.05 | 0.16 | 1.94 | 1.00 | 1.11 |
| 4.55 | 1.25 | 0.20 | 1.83 | 0.68 | 1.62 | 0.09 | 0.20 | 0.85 | 1.67 | 0.61 |
| 4.65 | 0.70 | 0.37 | 1.61 | 0.87 | 1.15 | 0.22 | 0.30 | 0.72 | 2.34 | 0.38 |
| 4.75 | 0.52 | 0.50 | 1.39 | 1.16 | 0.70 | 0.41 | 0.50 | 0.67 | 2.89 | 0.33 |
| 4.85 | 0.44 | 0.73 | 1.05 | 1.51 | 0.41 | 0.65 | 0.76 | 0.51 | 2.97 | 0.37 |
| 4.95 | 0.37 | 0.98 | 0.76 | 1.78 | 0.26 | 0.93 | 1.11 | 0.41 | 2.70 | 0.47 |
| 5.05 | 0.30 | 1.18 | 0.46 | 1.88 | 0.13 | 1.24 | 1.45 | 0.28 | 1.96 | 0.62 |
| 5.15 | 0.23 | 1.19 | 0.27 | 1.85 | 0.06 | 1.38 | 1.79 | 0.16 | 1.28 | 0.74 |
| 5.25 | 0.16 | 1.27 | 0.15 | 1.67 | 0.02 | 1.45 | 1.86 | 0.07 | 0.71 | 0.80 |
| 5.35 | 0.10 | 1.15 | 0.12 | 1.36 | 0.01 | 1.35 | 1.93 | 0.03 | 0.36 | 0.82 |
| 5.45 | 0.09 | 0.99 | 0.21 | 1.06 | 0.01 | 1.16 | 1.89 | 0.02 | 0.17 | 0.71 |
| 5.55 | 0.08 | 0.87 | 0.44 | 0.87 | 0 | 0.99 | 1.71 | 0.01 | 0.12 | 0.68 |
| 5.65 | 0.08 | 0.91 | 0.69 | 0.79 | 0 | 0.98 | 1.45 | 0.01 | 0.14 | 0.55 |
| 5.75 | 0.11 | 0.89 | 1.09 | 0.82 | 0.01 | 1.01 | 1.19 | 0.03 | 0.22 | 0.50 |
| 5.85 | 0.15 | 0.99 | 1.42 | 0.93 | 0 | 1.00 | 0.96 | 0.07 | 0.32 | 0.44 |
| 5.95 | 0.22 | 1.12 | 1.67 | 1.09 | 0.01 | 1.05 | 0.75 | 0.12 | 0.57 | 0.39 |

At 1075 K:

| r (Å) | Se–Se | Se–Na | Se–As | Se–Zn | Na–Na | Na–As | Na–Zn | As–As | As–Zn | Zn–Zn |
| --- | --- | --- | --- | --- | --- | --- | --- | --- | --- | --- |
| 2.15 | 0 | 0 | 0 | 0.06 | 0 | 0 | 0 | 0 | 0.34 | 0 |
| 2.25 | 0 | 0 | 0 | 0.76 | 0 | 0 | 0 | 0 | 2.81 | 0 |
| 2.35 | 0 | 0.03 | 0 | 2.51 | 0 | 0.01 | 0 | 0 | 7.24 | 0.01 |
| 2.45 | 0 | 0.14 | 0 | 4.19 | 0 | 0.05 | 0 | 0 | 8.84 | 0.04 |
| 2.55 | 0 | 0.57 | 0 | 4.44 | 0 | 0.24 | 0.03 | 0 | 5.97 | 0.11 |
| 2.65 | 0 | 1.30 | 0 | 3.54 | 0.01 | 0.73 | 0.07 | 0 | 2.85 | 0.26 |
| 2.75 | 0 | 2.36 | 0 | 2.48 | 0 | 1.59 | 0.17 | 0 | 1.22 | 0.55 |
| 2.85 | 0 | 3.30 | 0 | 1.55 | 0.01 | 2.45 | 0.39 | 0 | 0.43 | 0.93 |
| 2.95 | 0 | 3.62 | 0 | 1.12 | 0.04 | 3.12 | 0.74 | 0 | 0.15 | 1.30 |
| 3.05 | 0 | 3.71 | 0 | 0.82 | 0.15 | 3.58 | 1.03 | 0 | 0.05 | 1.61 |
| 3.15 | 0 | 3.17 | 0 | 0.62 | 0.18 | 3.60 | 1.41 | 0 | 0.02 | 1.76 |
| 3.25 | 0 | 2.64 | 0 | 0.53 | 0.40 | 3.01 | 1.68 | 0 | 0.01 | 1.69 |
| 3.35 | 0.03 | 1.98 | 0 | 0.44 | 0.51 | 2.52 | 1.87 | 0 | 0 | 1.62 |
| 3.45 | 0.07 | 1.53 | 0.01 | 0.37 | 0.87 | 1.99 | 1.88 | 0.04 | 0 | 1.42 |
| 3.55 | 0.25 | 1.15 | 0.05 | 0.33 | 1.24 | 1.49 | 1.86 | 0.09 | 0.01 | 1.19 |
| 3.65 | 0.64 | 0.78 | 0.13 | 0.28 | 1.69 | 0.98 | 1.85 | 0.28 | 0.01 | 1.09 |
| 3.75 | 1.47 | 0.56 | 0.33 | 0.27 | 2.12 | 0.63 | 1.60 | 0.88 | 0.02 | 1.15 |
| 3.85 | 2.54 | 0.39 | 0.66 | 0.27 | 2.47 | 0.42 | 1.42 | 1.83 | 0.04 | 1.41 |
| 3.95 | 3.69 | 0.25 | 1.28 | 0.30 | 2.88 | 0.24 | 1.17 | 3.41 | 0.08 | 1.75 |
| 4.05 | 4.78 | 0.19 | 1.99 | 0.34 | 3.18 | 0.14 | 0.96 | 5.31 | 0.16 | 2.10 |
| 4.15 | 5.19 | 0.17 | 2.60 | 0.37 | 3.01 | 0.07 | 0.76 | 6.16 | 0.25 | 2.18 |
| 4.25 | 4.72 | 0.16 | 2.72 | 0.44 | 2.90 | 0.06 | 0.56 | 5.87 | 0.45 | 2.05 |
| 4.35 | 3.73 | 0.17 | 2.73 | 0.49 | 2.41 | 0.06 | 0.41 | 4.25 | 0.72 | 1.72 |
| 4.45 | 2.67 | 0.21 | 2.36 | 0.59 | 2.04 | 0.10 | 0.33 | 2.57 | 1.10 | 1.28 |
| 4.55 | 1.71 | 0.32 | 1.93 | 0.70 | 1.68 | 0.15 | 0.34 | 1.41 | 1.60 | 0.86 |
| 4.65 | 1.05 | 0.45 | 1.58 | 0.89 | 1.30 | 0.28 | 0.41 | 0.87 | 2.01 | 0.63 |
| 4.75 | 0.65 | 0.52 | 1.30 | 1.09 | 0.97 | 0.43 | 0.54 | 0.62 | 2.37 | 0.50 |
| 4.85 | 0.50 | 0.67 | 1.10 | 1.39 | 0.68 | 0.66 | 0.77 | 0.54 | 2.55 | 0.48 |
| 4.95 | 0.36 | 0.85 | 0.86 | 1.52 | 0.45 | 0.87 | 1.04 | 0.50 | 2.33 | 0.51 |
| 5.05 | 0.33 | 0.95 | 0.63 | 1.70 | 0.28 | 1.07 | 1.32 | 0.30 | 2.01 | 0.57 |
| 5.15 | 0.25 | 1.06 | 0.47 | 1.66 | 0.18 | 1.20 | 1.53 | 0.25 | 1.48 | 0.66 |
| 5.25 | 0.22 | 1.06 | 0.33 | 1.59 | 0.10 | 1.17 | 1.65 | 0.14 | 0.96 | 0.70 |
| 5.35 | 0.19 | 1.04 | 0.30 | 1.40 | 0.07 | 1.24 | 1.75 | 0.09 | 0.65 | 0.71 |
| 5.45 | 0.16 | 1.00 | 0.37 | 1.20 | 0.04 | 1.19 | 1.70 | 0.04 | 0.39 | 0.68 |
| 5.55 | 0.15 | 0.96 | 0.50 | 1.04 | 0.03 | 1.10 | 1.61 | 0.02 | 0.25 | 0.65 |
| 5.65 | 0.16 | 0.91 | 0.68 | 0.99 | 0.01 | 1.09 | 1.39 | 0.03 | 0.22 | 0.58 |
| 5.75 | 0.17 | 0.97 | 0.99 | 0.93 | 0.02 | 1.11 | 1.27 | 0.06 | 0.27 | 0.52 |
| 5.85 | 0.21 | 1.06 | 1.21 | 0.97 | 0.03 | 1.05 | 1.06 | 0.07 | 0.38 | 0.48 |
| 5.95 | 0.20 | 1.17 | 1.37 | 1.10 | 0.03 | 1.06 | 0.93 | 0.12 | 0.57 | 0.46 |

At 1325 K:

| r (Å) | Se–Se | Se–Na | Se–As | Se–Zn | Na–Na | Na–As | Na–Zn | As–As | As–Zn | Zn–Zn |
| --- | --- | --- | --- | --- | --- | --- | --- | --- | --- | --- |
| 2.05 | 0 | 0 | 0 | 0 | 0 | 0 | 0 | 0 | 0.03 | 0 |
| 2.15 | 0 | 0 | 0 | 0.19 | 0 | 0 | 0 | 0 | 0.54 | 0 |
| 2.25 | 0 | 0.01 | 0 | 1.03 | 0 | 0 | 0 | 0 | 2.99 | 0 |
| 2.35 | 0 | 0.04 | 0 | 2.68 | 0 | 0 | 0.01 | 0 | 6.70 | 0.02 |
| 2.45 | 0 | 0.17 | 0 | 4.09 | 0 | 0.11 | 0.01 | 0 | 7.86 | 0.10 |
| 2.55 | 0 | 0.70 | 0 | 4.09 | 0.01 | 0.37 | 0.04 | 0 | 5.76 | 0.17 |
| 2.65 | 0 | 1.62 | 0 | 3.27 | 0.03 | 0.92 | 0.11 | 0 | 3.36 | 0.38 |
| 2.75 | 0 | 2.58 | 0 | 2.26 | 0.03 | 1.73 | 0.26 | 0 | 1.61 | 0.71 |
| 2.85 | 0 | 3.22 | 0 | 1.61 | 0.03 | 2.32 | 0.46 | 0 | 0.67 | 1.04 |
| 2.95 | 0 | 3.28 | 0 | 1.12 | 0.11 | 3.02 | 0.77 | 0 | 0.29 | 1.29 |
| 3.05 | 0 | 3.10 | 0 | 0.83 | 0.21 | 3.15 | 1.07 | 0 | 0.14 | 1.47 |
| 3.15 | 0 | 2.94 | 0 | 0.72 | 0.31 | 3.08 | 1.32 | 0 | 0.06 | 1.64 |
| 3.25 | 0.01 | 2.57 | 0 | 0.60 | 0.54 | 2.84 | 1.60 | 0 | 0.04 | 1.64 |
| 3.35 | 0.08 | 1.90 | 0.01 | 0.50 | 0.74 | 2.30 | 1.69 | 0.02 | 0.02 | 1.51 |
| 3.45 | 0.16 | 1.55 | 0.03 | 0.39 | 0.97 | 2.06 | 1.76 | 0.06 | 0.03 | 1.46 |
| 3.55 | 0.42 | 1.16 | 0.10 | 0.39 | 1.36 | 1.53 | 1.70 | 0.13 | 0.02 | 1.27 |
| 3.65 | 0.93 | 0.91 | 0.20 | 0.32 | 1.61 | 1.12 | 1.65 | 0.42 | 0.05 | 1.20 |
| 3.75 | 1.44 | 0.73 | 0.47 | 0.31 | 2.09 | 0.78 | 1.51 | 0.93 | 0.05 | 1.27 |
| 3.85 | 2.52 | 0.54 | 0.85 | 0.33 | 2.27 | 0.58 | 1.38 | 1.90 | 0.09 | 1.45 |
| 3.95 | 3.46 | 0.38 | 1.36 | 0.36 | 2.70 | 0.36 | 1.16 | 3.14 | 0.13 | 1.60 |
| 4.05 | 4.07 | 0.33 | 1.90 | 0.39 | 2.64 | 0.30 | 0.95 | 4.64 | 0.22 | 1.81 |
| 4.15 | 4.43 | 0.25 | 2.28 | 0.40 | 2.62 | 0.18 | 0.80 | 5.34 | 0.36 | 1.95 |
| 4.25 | 4.34 | 0.22 | 2.56 | 0.44 | 2.54 | 0.11 | 0.70 | 5.39 | 0.55 | 1.83 |
| 4.35 | 3.60 | 0.23 | 2.49 | 0.52 | 2.31 | 0.13 | 0.52 | 4.38 | 0.76 | 1.67 |
| 4.45 | 2.78 | 0.30 | 2.22 | 0.56 | 2.09 | 0.16 | 0.49 | 3.22 | 1.08 | 1.37 |
| 4.55 | 2.09 | 0.35 | 1.94 | 0.72 | 1.68 | 0.19 | 0.46 | 1.90 | 1.45 | 1.06 |
| 4.65 | 1.52 | 0.41 | 1.65 | 0.91 | 1.34 | 0.31 | 0.53 | 1.13 | 1.81 | 0.78 |
| 4.75 | 1.00 | 0.53 | 1.34 | 1.05 | 1.12 | 0.41 | 0.67 | 0.72 | 2.08 | 0.63 |
| 4.85 | 0.70 | 0.63 | 1.13 | 1.27 | 0.86 | 0.63 | 0.86 | 0.56 | 2.15 | 0.59 |
| 4.95 | 0.54 | 0.75 | 0.88 | 1.39 | 0.61 | 0.77 | 1.03 | 0.48 | 2.17 | 0.55 |
| 5.05 | 0.44 | 0.83 | 0.66 | 1.48 | 0.42 | 0.93 | 1.27 | 0.40 | 1.91 | 0.57 |
| 5.15 | 0.30 | 0.93 | 0.58 | 1.54 | 0.28 | 1.10 | 1.48 | 0.30 | 1.50 | 0.61 |
| 5.25 | 0.23 | 0.96 | 0.47 | 1.53 | 0.20 | 1.16 | 1.62 | 0.23 | 1.19 | 0.62 |
| 5.35 | 0.24 | 0.99 | 0.39 | 1.39 | 0.15 | 1.23 | 1.60 | 0.14 | 0.82 | 0.66 |
| 5.45 | 0.17 | 1.00 | 0.50 | 1.30 | 0.10 | 1.25 | 1.57 | 0.08 | 0.56 | 0.64 |
| 5.55 | 0.13 | 1.02 | 0.60 | 1.15 | 0.08 | 1.19 | 1.52 | 0.06 | 0.41 | 0.62 |
| 5.65 | 0.10 | 1.06 | 0.73 | 1.09 | 0.07 | 1.09 | 1.40 | 0.04 | 0.34 | 0.61 |
| 5.75 | 0.11 | 1.06 | 0.92 | 1.03 | 0.05 | 1.08 | 1.27 | 0.05 | 0.34 | 0.55 |
| 5.85 | 0.14 | 1.10 | 1.06 | 1.06 | 0.06 | 1.05 | 1.10 | 0.08 | 0.42 | 0.52 |
| 5.95 | 0.18 | 1.15 | 1.24 | 1.09 | 0.06 | 1.06 | 1.01 | 0.09 | 0.59 | 0.52 |

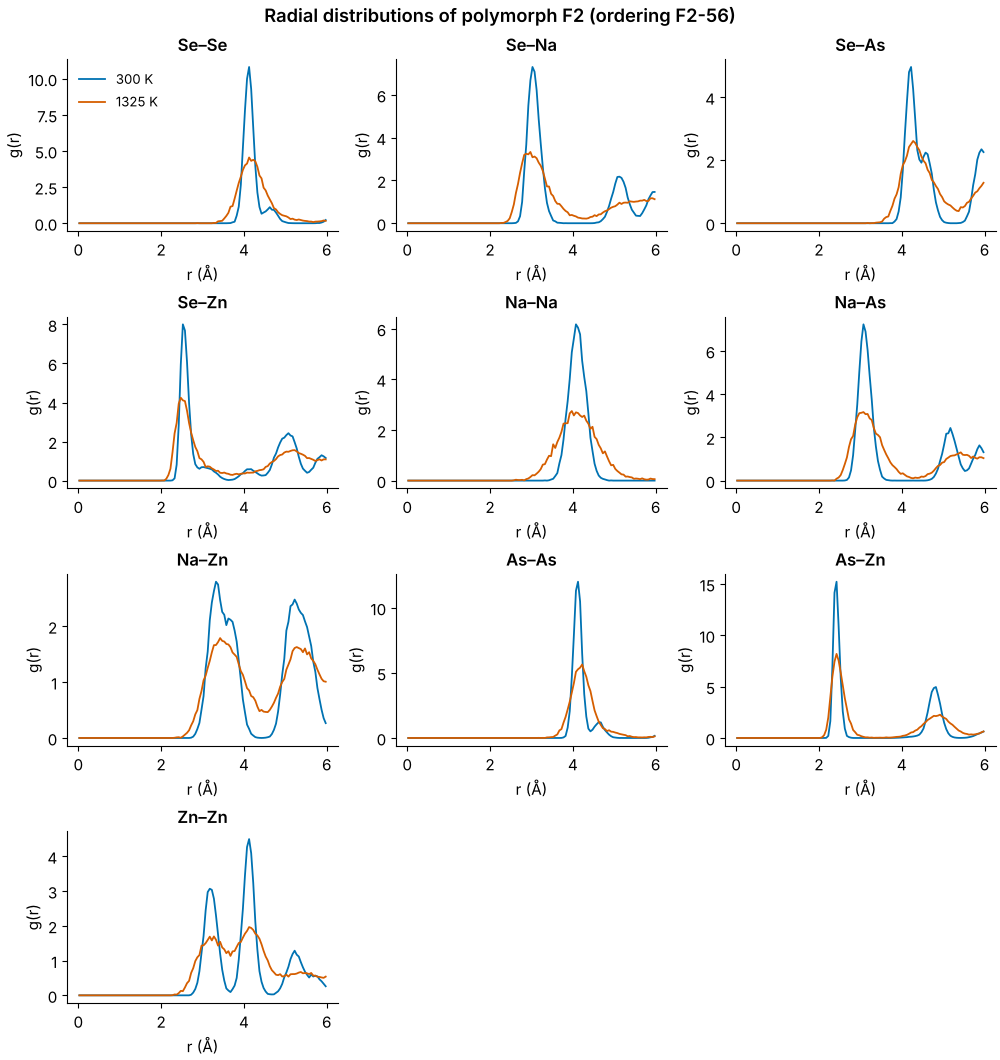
The radial distribution of each pair of elements in polymorph F2 (ordering F2-56), at 300 and 1325 K.

The number of neighbours is the integral of 4πr²ρ g(r) out to the minimum after the first peak, on the finer steps. A peak under 0.8 doesn't count, and a pair is left out unless g(r), smoothed, then falls to under 1 and under 0.6 of the peak within the range gathered.

| T (K) | Pair | Peak (Å) | Height | Minimum (Å) | Of the second round the first | Of the first round the second |
| --- | --- | --- | --- | --- | --- | --- |
| 300 | Se–Se | 4.12 | 10.8 | 5.35 | 7.00 | 7.00 |
| 550 | Se–Se | 4.12 | 7.7 | 5.55 | 7.00 | 7.00 |
| 800 | Se–Se | 4.17 | 6.3 | 5.60 | 6.98 | 6.98 |
| 1075 | Se–Se | 4.12 | 5.3 | 5.60 | 6.96 | 6.96 |
| 1325 | Se–Se | 4.12 | 4.5 | 5.70 | 7.01 | 7.01 |
| 300 | Se–Na | 3.03 | 7.3 | 4.00 | 3.00 | 3.00 |
| 550 | Se–Na | 3.03 | 5.4 | 4.15 | 3.00 | 3.00 |
| 800 | Se–Na | 3.03 | 4.3 | 4.20 | 3.00 | 3.00 |
| 1075 | Se–Na | 3.03 | 3.9 | 4.25 | 3.00 | 3.00 |
| 1325 | Se–Na | 2.98 | 3.3 | 4.30 | 3.03 | 3.03 |
| 300 | Se–As | 4.23 | 5.0 | 5.30 | 5.00 | 5.00 |
| 550 | Se–As | 4.28 | 3.7 | 5.30 | 5.00 | 5.00 |
| 800 | Se–As | 4.28 | 3.3 | 5.35 | 5.01 | 5.01 |
| 1075 | Se–As | 4.28 | 2.8 | 5.35 | 4.98 | 4.98 |
| 1325 | Se–As | 4.28 | 2.6 | 5.35 | 4.94 | 4.94 |
| 300 | Se–Zn | 2.53 | 8.0 | 3.65 | 3.83 | 1.92 |
| 550 | Se–Zn | 2.58 | 6.1 | 3.70 | 3.85 | 1.92 |
| 800 | Se–Zn | 2.48 | 5.1 | 3.70 | 3.85 | 1.92 |
| 1075 | Se–Zn | 2.53 | 4.5 | 3.80 | 3.91 | 1.96 |
| 1325 | Se–Zn | 2.48 | 4.2 | 3.75 | 3.83 | 1.92 |
| 300 | Na–Na | 4.08 | 6.2 | 5.10 | 6.00 | 6.00 |
| 550 | Na–Na | 4.12 | 4.5 | 5.60 | 6.00 | 6.00 |
| 1075 | Na–Na | 4.08 | 3.2 | 5.70 | 6.00 | 6.00 |
| 1325 | Na–Na | 3.98 | 2.7 | 5.80 | 6.01 | 6.01 |
| 300 | Na–As | 3.08 | 7.2 | 4.00 | 3.00 | 3.00 |
| 550 | Na–As | 3.08 | 5.4 | 4.20 | 3.00 | 3.00 |
| 800 | Na–As | 3.08 | 4.3 | 4.30 | 3.00 | 3.00 |
| 1075 | Na–As | 3.12 | 3.7 | 4.30 | 3.01 | 3.01 |
| 1325 | Na–As | 3.08 | 3.2 | 4.35 | 3.01 | 3.01 |
| 300 | Na–Zn | 3.33 | 2.8 | 4.45 | 5.67 | 2.83 |
| 550 | Na–Zn | 3.38 | 2.4 | 4.50 | 5.68 | 2.84 |
| 800 | Na–Zn | 3.43 | 2.1 | 4.50 | 5.70 | 2.85 |
| 1075 | Na–Zn | 3.48 | 1.9 | 4.55 | 5.77 | 2.88 |
| 1325 | Na–Zn | 3.43 | 1.8 | 4.55 | 5.68 | 2.84 |
| 300 | As–As | 4.12 | 12.0 | 5.35 | 7.00 | 7.00 |
| 550 | As–As | 4.17 | 8.8 | 5.55 | 7.00 | 7.00 |
| 800 | As–As | 4.12 | 7.7 | 5.60 | 7.00 | 7.00 |
| 1075 | As–As | 4.23 | 6.2 | 5.60 | 7.00 | 7.00 |
| 1325 | As–As | 4.23 | 5.6 | 5.70 | 7.00 | 7.00 |
| 300 | As–Zn | 2.43 | 15.2 | 3.00 | 4.00 | 2.00 |
| 550 | As–Zn | 2.43 | 12.4 | 3.25 | 4.00 | 2.00 |
| 800 | As–Zn | 2.43 | 10.5 | 3.35 | 4.00 | 2.00 |
| 1075 | As–Zn | 2.43 | 9.5 | 3.40 | 4.00 | 2.00 |
| 1325 | As–Zn | 2.43 | 8.2 | 3.45 | 4.01 | 2.00 |
| 300 | Zn–Zn | 3.18 | 3.1 | 3.70 | 3.01 | 3.01 |
| 550 | Zn–Zn | 3.18 | 2.4 | 3.70 | 3.05 | 3.05 |
| 800 | Zn–Zn | 3.23 | 2.1 | 3.70 | 3.08 | 3.08 |

#### Vibrational spectra

Each element's spectrum is the power of the Fourier transform of its velocities, in overlapping windows of 4 ps, with the frequencies corrected for the time step. For comparison the 1440 harmonic modes of the same box were found at 0 K by finite displacements, up to 8.7 THz, and none is imaginary beyond 0.3i THz. The difference between the two is from expansion and anharmonic motion.

The spectrum of Se in 1/THz, smoothed by a Gaussian of σ = 0.15 THz, up to 9.9 THz and without the empty rows:

| THz | Harmonic | 300 K | 550 K | 800 K | 1075 K | 1325 K |
| --- | --- | --- | --- | --- | --- | --- |
| 0.12 | 0.007 | 0.002 | 0.006 | 0.006 | 0.011 | 0.009 |
| 0.38 | 0.010 | 0.004 | 0.013 | 0.010 | 0.016 | 0.018 |
| 0.62 | 0.011 | 0.008 | 0.018 | 0.017 | 0.023 | 0.028 |
| 0.88 | 0.016 | 0.014 | 0.024 | 0.029 | 0.038 | 0.049 |
| 1.12 | 0.044 | 0.053 | 0.072 | 0.072 | 0.088 | 0.104 |
| 1.38 | 0.155 | 0.135 | 0.143 | 0.129 | 0.143 | 0.155 |
| 1.62 | 0.197 | 0.180 | 0.167 | 0.157 | 0.170 | 0.182 |
| 1.88 | 0.150 | 0.181 | 0.176 | 0.184 | 0.202 | 0.215 |
| 2.12 | 0.165 | 0.178 | 0.187 | 0.199 | 0.219 | 0.231 |
| 2.38 | 0.162 | 0.172 | 0.176 | 0.186 | 0.216 | 0.235 |
| 2.62 | 0.189 | 0.185 | 0.184 | 0.200 | 0.229 | 0.251 |
| 2.88 | 0.192 | 0.196 | 0.197 | 0.215 | 0.234 | 0.242 |
| 3.12 | 0.127 | 0.145 | 0.167 | 0.188 | 0.205 | 0.208 |
| 3.38 | 0.046 | 0.096 | 0.143 | 0.175 | 0.185 | 0.187 |
| 3.62 | 0.065 | 0.128 | 0.182 | 0.210 | 0.199 | 0.188 |
| 3.88 | 0.133 | 0.226 | 0.270 | 0.266 | 0.223 | 0.198 |
| 4.12 | 0.214 | 0.368 | 0.347 | 0.298 | 0.237 | 0.204 |
| 4.38 | 0.497 | 0.419 | 0.337 | 0.283 | 0.237 | 0.203 |
| 4.62 | 0.549 | 0.328 | 0.271 | 0.250 | 0.215 | 0.189 |
| 4.88 | 0.286 | 0.251 | 0.225 | 0.215 | 0.180 | 0.163 |
| 5.12 | 0.212 | 0.233 | 0.187 | 0.169 | 0.144 | 0.133 |
| 5.38 | 0.288 | 0.176 | 0.133 | 0.120 | 0.109 | 0.104 |
| 5.62 | 0.170 | 0.095 | 0.084 | 0.082 | 0.084 | 0.082 |
| 5.88 | 0.029 | 0.052 | 0.057 | 0.061 | 0.067 | 0.066 |
| 6.12 | 0.022 | 0.039 | 0.045 | 0.048 | 0.054 | 0.054 |
| 6.38 | 0.031 | 0.031 | 0.035 | 0.038 | 0.043 | 0.045 |
| 6.62 | 0.013 | 0.020 | 0.025 | 0.029 | 0.035 | 0.038 |
| 6.88 | 0.003 | 0.014 | 0.019 | 0.023 | 0.028 | 0.031 |
| 7.12 | 0.003 | 0.010 | 0.015 | 0.019 | 0.023 | 0.025 |
| 7.38 | 0.003 | 0.007 | 0.012 | 0.017 | 0.020 | 0.021 |
| 7.62 | 0.001 | 0.006 | 0.012 | 0.015 | 0.016 | 0.018 |
| 7.88 | 0.000 | 0.007 | 0.011 | 0.012 | 0.013 | 0.015 |
| 8.12 | 0.001 | 0.007 | 0.009 | 0.010 | 0.011 | 0.013 |
| 8.38 | 0.002 | 0.006 | 0.008 | 0.009 | 0.010 | 0.011 |
| 8.62 | 0.001 | 0.005 | 0.006 | 0.007 | 0.008 | 0.010 |
| 8.88 | 0.000 | 0.004 | 0.005 | 0.006 | 0.007 | 0.008 |
| 9.12 | 0.000 | 0.003 | 0.004 | 0.005 | 0.006 | 0.007 |
| 9.38 | 0.000 | 0.002 | 0.003 | 0.005 | 0.006 | 0.006 |
| 9.62 | 0.000 | 0.002 | 0.003 | 0.004 | 0.005 | 0.005 |
| 9.88 | 0.000 | 0.001 | 0.002 | 0.003 | 0.004 | 0.005 |

The spectrum of Na in 1/THz, smoothed by a Gaussian of σ = 0.15 THz, up to 9.9 THz and without the empty rows:

| THz | Harmonic | 300 K | 550 K | 800 K | 1075 K | 1325 K |
| --- | --- | --- | --- | --- | --- | --- |
| 0.12 | 0.002 | 0.000 | 0.001 | 0.002 | 0.004 | 0.003 |
| 0.38 | 0.003 | 0.001 | 0.003 | 0.003 | 0.006 | 0.006 |
| 0.62 | 0.003 | 0.002 | 0.005 | 0.005 | 0.008 | 0.010 |
| 0.88 | 0.003 | 0.004 | 0.007 | 0.008 | 0.015 | 0.018 |
| 1.12 | 0.015 | 0.016 | 0.022 | 0.022 | 0.030 | 0.034 |
| 1.38 | 0.040 | 0.035 | 0.040 | 0.036 | 0.047 | 0.050 |
| 1.62 | 0.029 | 0.039 | 0.043 | 0.045 | 0.060 | 0.066 |
| 1.88 | 0.028 | 0.040 | 0.047 | 0.057 | 0.074 | 0.082 |
| 2.12 | 0.036 | 0.043 | 0.053 | 0.068 | 0.084 | 0.098 |
| 2.38 | 0.026 | 0.049 | 0.064 | 0.081 | 0.105 | 0.126 |
| 2.62 | 0.047 | 0.080 | 0.098 | 0.111 | 0.144 | 0.163 |
| 2.88 | 0.108 | 0.113 | 0.132 | 0.157 | 0.194 | 0.208 |
| 3.12 | 0.097 | 0.132 | 0.179 | 0.231 | 0.259 | 0.264 |
| 3.38 | 0.109 | 0.232 | 0.289 | 0.332 | 0.326 | 0.310 |
| 3.62 | 0.380 | 0.424 | 0.415 | 0.403 | 0.360 | 0.327 |
| 3.88 | 0.682 | 0.534 | 0.459 | 0.408 | 0.346 | 0.319 |
| 4.12 | 0.559 | 0.497 | 0.415 | 0.365 | 0.310 | 0.291 |
| 4.38 | 0.493 | 0.389 | 0.344 | 0.308 | 0.270 | 0.254 |
| 4.62 | 0.330 | 0.299 | 0.280 | 0.262 | 0.231 | 0.224 |
| 4.88 | 0.277 | 0.266 | 0.239 | 0.228 | 0.204 | 0.199 |
| 5.12 | 0.310 | 0.231 | 0.203 | 0.190 | 0.178 | 0.168 |
| 5.38 | 0.158 | 0.163 | 0.154 | 0.146 | 0.143 | 0.137 |
| 5.62 | 0.071 | 0.098 | 0.111 | 0.111 | 0.112 | 0.115 |
| 5.88 | 0.022 | 0.067 | 0.089 | 0.088 | 0.092 | 0.094 |
| 6.12 | 0.052 | 0.063 | 0.073 | 0.069 | 0.075 | 0.076 |
| 6.38 | 0.053 | 0.052 | 0.056 | 0.053 | 0.061 | 0.063 |
| 6.62 | 0.020 | 0.032 | 0.039 | 0.041 | 0.049 | 0.051 |
| 6.88 | 0.009 | 0.020 | 0.031 | 0.033 | 0.040 | 0.042 |
| 7.12 | 0.009 | 0.016 | 0.024 | 0.027 | 0.032 | 0.034 |
| 7.38 | 0.008 | 0.012 | 0.016 | 0.022 | 0.026 | 0.027 |
| 7.62 | 0.004 | 0.009 | 0.014 | 0.017 | 0.020 | 0.021 |
| 7.88 | 0.001 | 0.009 | 0.012 | 0.013 | 0.015 | 0.016 |
| 8.12 | 0.004 | 0.008 | 0.008 | 0.009 | 0.011 | 0.013 |
| 8.38 | 0.006 | 0.005 | 0.005 | 0.007 | 0.009 | 0.011 |
| 8.62 | 0.002 | 0.003 | 0.004 | 0.005 | 0.007 | 0.009 |
| 8.88 | 0.000 | 0.002 | 0.003 | 0.004 | 0.006 | 0.008 |
| 9.12 | 0.000 | 0.001 | 0.002 | 0.004 | 0.005 | 0.007 |
| 9.38 | 0.000 | 0.001 | 0.002 | 0.003 | 0.004 | 0.006 |
| 9.62 | 0.000 | 0.001 | 0.002 | 0.003 | 0.004 | 0.005 |
| 9.88 | 0.000 | 0.001 | 0.001 | 0.002 | 0.003 | 0.004 |

The spectrum of As in 1/THz, smoothed by a Gaussian of σ = 0.15 THz, up to 9.9 THz and without the empty rows:

| THz | Harmonic | 300 K | 550 K | 800 K | 1075 K | 1325 K |
| --- | --- | --- | --- | --- | --- | --- |
| 0.12 | 0.006 | 0.002 | 0.005 | 0.005 | 0.010 | 0.008 |
| 0.38 | 0.009 | 0.005 | 0.012 | 0.009 | 0.014 | 0.016 |
| 0.62 | 0.011 | 0.009 | 0.016 | 0.015 | 0.019 | 0.023 |
| 0.88 | 0.014 | 0.014 | 0.023 | 0.026 | 0.033 | 0.042 |
| 1.12 | 0.033 | 0.053 | 0.073 | 0.071 | 0.083 | 0.092 |
| 1.38 | 0.129 | 0.132 | 0.144 | 0.127 | 0.137 | 0.133 |
| 1.62 | 0.199 | 0.174 | 0.159 | 0.147 | 0.154 | 0.149 |
| 1.88 | 0.184 | 0.183 | 0.171 | 0.170 | 0.175 | 0.169 |
| 2.12 | 0.205 | 0.185 | 0.187 | 0.179 | 0.178 | 0.163 |
| 2.38 | 0.157 | 0.147 | 0.146 | 0.140 | 0.144 | 0.140 |
| 2.62 | 0.104 | 0.113 | 0.111 | 0.119 | 0.127 | 0.135 |
| 2.88 | 0.098 | 0.109 | 0.104 | 0.115 | 0.113 | 0.122 |
| 3.12 | 0.079 | 0.084 | 0.081 | 0.093 | 0.095 | 0.100 |
| 3.38 | 0.028 | 0.064 | 0.075 | 0.085 | 0.090 | 0.090 |
| 3.62 | 0.076 | 0.085 | 0.086 | 0.087 | 0.088 | 0.092 |
| 3.88 | 0.103 | 0.092 | 0.083 | 0.085 | 0.089 | 0.097 |
| 4.12 | 0.082 | 0.080 | 0.080 | 0.088 | 0.096 | 0.104 |
| 4.38 | 0.071 | 0.075 | 0.082 | 0.096 | 0.106 | 0.113 |
| 4.62 | 0.067 | 0.084 | 0.090 | 0.105 | 0.114 | 0.122 |
| 4.88 | 0.092 | 0.108 | 0.101 | 0.109 | 0.115 | 0.125 |
| 5.12 | 0.141 | 0.113 | 0.099 | 0.106 | 0.117 | 0.130 |
| 5.38 | 0.102 | 0.091 | 0.090 | 0.111 | 0.126 | 0.140 |
| 5.62 | 0.066 | 0.083 | 0.107 | 0.131 | 0.136 | 0.153 |
| 5.88 | 0.050 | 0.119 | 0.143 | 0.141 | 0.147 | 0.169 |
| 6.12 | 0.202 | 0.154 | 0.148 | 0.136 | 0.158 | 0.183 |
| 6.38 | 0.172 | 0.138 | 0.124 | 0.138 | 0.174 | 0.188 |
| 6.62 | 0.099 | 0.097 | 0.119 | 0.162 | 0.188 | 0.190 |
| 6.88 | 0.032 | 0.109 | 0.154 | 0.189 | 0.194 | 0.182 |
| 7.12 | 0.069 | 0.156 | 0.183 | 0.210 | 0.189 | 0.152 |
| 7.38 | 0.208 | 0.174 | 0.217 | 0.228 | 0.162 | 0.110 |
| 7.62 | 0.100 | 0.231 | 0.261 | 0.199 | 0.114 | 0.073 |
| 7.88 | 0.166 | 0.290 | 0.222 | 0.126 | 0.069 | 0.050 |
| 8.12 | 0.365 | 0.230 | 0.125 | 0.064 | 0.044 | 0.037 |
| 8.38 | 0.345 | 0.109 | 0.054 | 0.035 | 0.031 | 0.029 |
| 8.62 | 0.115 | 0.036 | 0.024 | 0.023 | 0.023 | 0.024 |
| 8.88 | 0.016 | 0.013 | 0.015 | 0.018 | 0.018 | 0.019 |
| 9.12 | 0.000 | 0.009 | 0.012 | 0.014 | 0.015 | 0.016 |
| 9.38 | 0.000 | 0.007 | 0.010 | 0.012 | 0.012 | 0.013 |
| 9.62 | 0.000 | 0.005 | 0.007 | 0.009 | 0.011 | 0.012 |
| 9.88 | 0.000 | 0.004 | 0.006 | 0.007 | 0.009 | 0.010 |

The spectrum of Zn in 1/THz, smoothed by a Gaussian of σ = 0.15 THz, up to 9.9 THz and without the empty rows:

| THz | Harmonic | 300 K | 550 K | 800 K | 1075 K | 1325 K |
| --- | --- | --- | --- | --- | --- | --- |
| 0.12 | 0.006 | 0.002 | 0.005 | 0.005 | 0.010 | 0.010 |
| 0.38 | 0.008 | 0.004 | 0.012 | 0.010 | 0.016 | 0.022 |
| 0.62 | 0.010 | 0.009 | 0.018 | 0.019 | 0.027 | 0.037 |
| 0.88 | 0.018 | 0.019 | 0.031 | 0.039 | 0.053 | 0.073 |
| 1.12 | 0.109 | 0.087 | 0.106 | 0.109 | 0.131 | 0.153 |
| 1.38 | 0.309 | 0.234 | 0.229 | 0.207 | 0.218 | 0.224 |
| 1.62 | 0.287 | 0.298 | 0.271 | 0.248 | 0.249 | 0.246 |
| 1.88 | 0.157 | 0.242 | 0.246 | 0.256 | 0.263 | 0.257 |
| 2.12 | 0.197 | 0.226 | 0.248 | 0.262 | 0.263 | 0.248 |
| 2.38 | 0.242 | 0.235 | 0.230 | 0.232 | 0.237 | 0.234 |
| 2.62 | 0.217 | 0.217 | 0.204 | 0.214 | 0.223 | 0.235 |
| 2.88 | 0.189 | 0.199 | 0.184 | 0.199 | 0.196 | 0.205 |
| 3.12 | 0.129 | 0.137 | 0.131 | 0.147 | 0.151 | 0.152 |
| 3.38 | 0.030 | 0.082 | 0.100 | 0.117 | 0.125 | 0.122 |
| 3.62 | 0.070 | 0.092 | 0.107 | 0.113 | 0.113 | 0.109 |
| 3.88 | 0.093 | 0.106 | 0.113 | 0.113 | 0.106 | 0.102 |
| 4.12 | 0.076 | 0.121 | 0.121 | 0.114 | 0.106 | 0.097 |
| 4.38 | 0.156 | 0.131 | 0.122 | 0.115 | 0.108 | 0.096 |
| 4.62 | 0.173 | 0.123 | 0.119 | 0.118 | 0.106 | 0.095 |
| 4.88 | 0.123 | 0.131 | 0.122 | 0.117 | 0.100 | 0.094 |
| 5.12 | 0.156 | 0.137 | 0.114 | 0.103 | 0.094 | 0.091 |
| 5.38 | 0.168 | 0.107 | 0.090 | 0.090 | 0.090 | 0.090 |
| 5.62 | 0.101 | 0.073 | 0.080 | 0.087 | 0.089 | 0.090 |
| 5.88 | 0.037 | 0.075 | 0.088 | 0.086 | 0.089 | 0.093 |
| 6.12 | 0.107 | 0.090 | 0.089 | 0.082 | 0.090 | 0.100 |
| 6.38 | 0.111 | 0.081 | 0.075 | 0.080 | 0.096 | 0.105 |
| 6.62 | 0.057 | 0.056 | 0.070 | 0.089 | 0.102 | 0.106 |
| 6.88 | 0.018 | 0.061 | 0.087 | 0.100 | 0.102 | 0.098 |
| 7.12 | 0.040 | 0.085 | 0.097 | 0.105 | 0.095 | 0.083 |
| 7.38 | 0.109 | 0.089 | 0.105 | 0.107 | 0.080 | 0.063 |
| 7.62 | 0.051 | 0.108 | 0.116 | 0.092 | 0.059 | 0.045 |
| 7.88 | 0.078 | 0.128 | 0.098 | 0.061 | 0.039 | 0.033 |
| 8.12 | 0.164 | 0.100 | 0.057 | 0.034 | 0.027 | 0.026 |
| 8.38 | 0.145 | 0.049 | 0.027 | 0.021 | 0.021 | 0.022 |
| 8.62 | 0.049 | 0.018 | 0.014 | 0.015 | 0.016 | 0.018 |
| 8.88 | 0.006 | 0.008 | 0.010 | 0.012 | 0.014 | 0.015 |
| 9.12 | 0.000 | 0.006 | 0.008 | 0.010 | 0.011 | 0.013 |
| 9.38 | 0.000 | 0.005 | 0.007 | 0.009 | 0.010 | 0.011 |
| 9.62 | 0.000 | 0.004 | 0.006 | 0.007 | 0.008 | 0.009 |
| 9.88 | 0.000 | 0.003 | 0.005 | 0.006 | 0.007 | 0.008 |

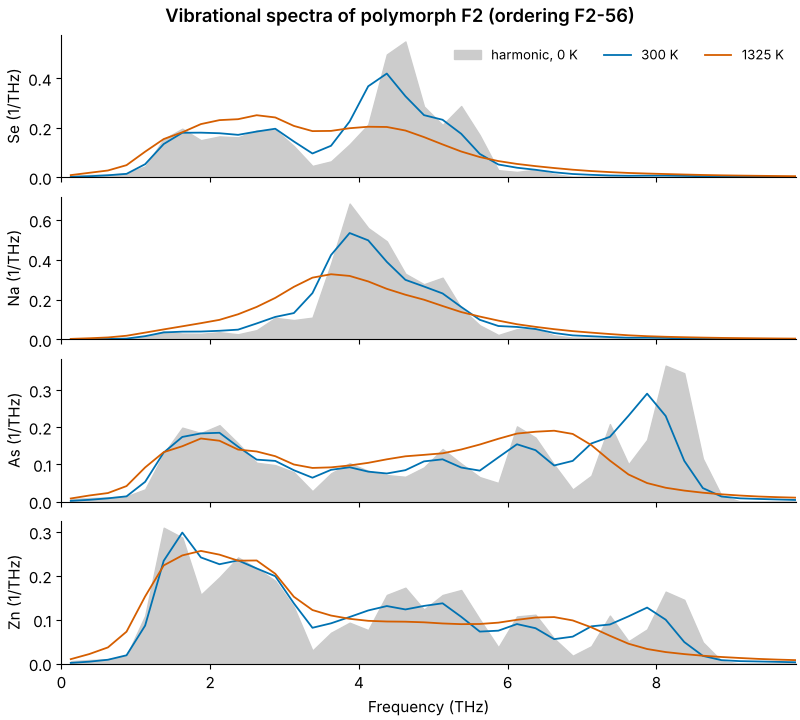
Each element's vibrational spectrum in polymorph F2 (ordering F2-56), from its velocities at 300 and 1325 K, over the harmonic spectrum of the same box at 0 K (grey). Each curve has an area of 1.

Each element's mean frequency is the first moment of its spectrum before smoothing, from 0.2 THz to a quarter above the highest harmonic mode. Broad tails count in it, so it can rise while the peaks fall. The table has it in THz, with the error from the scatter between parts of the run, and its change from the harmonic one.

| Element | Harmonic | 300 K | 550 K | 800 K | 1075 K | 1325 K |
| --- | --- | --- | --- | --- | --- | --- |
| Se | 3.82 | 3.78 ± 0.02 (−0.9%) | 3.72 ± 0.03 (−2.6%) | 3.71 ± 0.01 (−2.8%) | 3.62 ± 0.01 (−5.2%) | 3.55 ± 0.01 (−6.9%) |
| Na | 4.22 | 4.21 ± 0.01 (−0.2%) | 4.19 ± 0.02 (−0.7%) | 4.15 ± 0.01 (−1.6%) | 4.10 ± 0.01 (−2.8%) | 4.08 ± 0.01 (−3.1%) |
| As | 5.23 | 5.13 ± 0.02 (−2.0%) | 5.01 ± 0.04 (−4.2%) | 4.93 ± 0.03 (−5.7%) | 4.75 ± 0.02 (−9.3%) | 4.65 ± 0.02 (−11.0%) |
| Zn | 4.11 | 4.03 ± 0.02 (−1.9%) | 3.97 ± 0.04 (−3.3%) | 3.92 ± 0.03 (−4.5%) | 3.80 ± 0.01 (−7.4%) | 3.73 ± 0.01 (−9.1%) |

### Ordering F2-17

#### The box

Relaxed again in the learned potential, the cell has 30 atoms, with a = 4.103, b = 4.103 and c = 44.063 Å, α = 90.0°, β = 92.7° and γ = 120.0°. Its volume is 21.385 Å³ per atom, 0.8% more than in r²SCAN+rVV10. This is the smallest cell with its shortest edges, and all directions below refer to it.

| Atom | Element | x | y | z |
| --- | --- | --- | --- | --- |
| 1 | Na | 0.8486 | 0.9243 | 0.7728 |
| 2 | Na | 0.7380 | 0.8690 | 0.6069 |
| 3 | Na | 0.4067 | 0.7033 | 0.1100 |
| 4 | Na | 0.2963 | 0.6481 | 0.9444 |
| 5 | Na | 0.6277 | 0.8139 | 0.4416 |
| 6 | Na | 0.5173 | 0.7586 | 0.2759 |
| 7 | Zn | 0.2506 | 0.6253 | 0.8759 |
| 8 | Zn | 0.5490 | 0.2745 | 0.8236 |
| 9 | Zn | 0.1387 | 0.5693 | 0.7080 |
| 10 | Zn | 0.4402 | 0.2201 | 0.6603 |
| 11 | Zn | 0.8074 | 0.4037 | 0.2111 |
| 12 | Zn | 0.1090 | 0.0545 | 0.1635 |
| 13 | Zn | 0.6970 | 0.3485 | 0.0455 |
| 14 | Zn | 0.9985 | 0.9993 | 0.9978 |
| 15 | Zn | 0.0282 | 0.5141 | 0.5423 |
| 16 | Zn | 0.3297 | 0.1649 | 0.4946 |
| 17 | Zn | 0.9257 | 0.4629 | 0.3886 |
| 18 | Zn | 0.2274 | 0.1137 | 0.3411 |
| 19 | As | 0.2127 | 0.6064 | 0.8191 |
| 20 | As | 0.1012 | 0.5506 | 0.6518 |
| 21 | As | 0.7699 | 0.3850 | 0.1549 |
| 22 | As | 0.6595 | 0.3298 | 0.9893 |
| 23 | As | 0.9907 | 0.4954 | 0.4861 |
| 24 | As | 0.2650 | 0.1325 | 0.3975 |
| 25 | Se | 0.9321 | 0.9660 | 0.8981 |
| 26 | Se | 0.4868 | 0.2434 | 0.7303 |
| 27 | Se | 0.1556 | 0.0778 | 0.2334 |
| 28 | Se | 0.0451 | 0.0226 | 0.0677 |
| 29 | Se | 0.3763 | 0.1882 | 0.5645 |
| 30 | Se | 0.8794 | 0.4397 | 0.3191 |

It was repeated 4×4×1 times, which gives 480 atoms and a box 14.2 Å wide at its narrowest. The time step was 3 fs, set by the lightest atom.

#### Heating until it flows

Three independent runs began at 100 K and were heated at 20 K/ps at zero pressure, with the cell free to change size and shape. The first run's table has every element. Each row is a mean over 2 ps. An element's order is the projection of its 20 strongest Bragg amplitudes on those of the crystal at rest, Re Σ F(hkl) F₀(hkl)* / Σ |F₀(hkl)|². Vibration lowers it gently, and melting takes it to 0. Its move is the mean squared shift, in Å², of its atoms' mean positions since two rows before. The order counts as lost from where its mean over the atoms stays under 0.25, which sliding layers or turning groups can bring about too. The box flows from where every element's move stays over 1.5 Å².

| T (K) | Enthalpy (meV/atom) | V (Å³/atom) | Na order | Zn order | As order | Se order | Mean order | Na move | Zn move | As move | Se move |
| --- | --- | --- | --- | --- | --- | --- | --- | --- | --- | --- | --- |
| 120 | 0.0 | 21.478 | 0.98 | 0.98 | 0.99 | 0.98 | 0.98 | 0.00 | 0.00 | 0.00 | 0.00 |
| 160 | 9.1 | 21.513 | 0.97 | 0.97 | 0.98 | 0.98 | 0.98 | 0.00 | 0.00 | 0.00 | 0.00 |
| 199 | 20.2 | 21.528 | 0.96 | 0.96 | 0.98 | 0.97 | 0.97 | 0.00 | 0.00 | 0.00 | 0.00 |
| 239 | 30.3 | 21.624 | 0.95 | 0.95 | 0.97 | 0.96 | 0.96 | 0.00 | 0.00 | 0.00 | 0.00 |
| 279 | 41.1 | 21.647 | 0.94 | 0.95 | 0.96 | 0.96 | 0.95 | 0.00 | 0.00 | 0.00 | 0.00 |
| 319 | 50.8 | 21.708 | 0.94 | 0.94 | 0.96 | 0.95 | 0.95 | 0.00 | 0.00 | 0.00 | 0.00 |
| 358 | 61.8 | 21.834 | 0.92 | 0.94 | 0.96 | 0.94 | 0.94 | 0.00 | 0.00 | 0.00 | 0.00 |
| 398 | 73.4 | 21.963 | 0.91 | 0.92 | 0.94 | 0.93 | 0.92 | 0.01 | 0.01 | 0.01 | 0.01 |
| 438 | 82.0 | 21.946 | 0.91 | 0.92 | 0.95 | 0.93 | 0.93 | 0.00 | 0.00 | 0.00 | 0.00 |
| 478 | 93.7 | 21.984 | 0.90 | 0.92 | 0.94 | 0.92 | 0.92 | 0.01 | 0.01 | 0.01 | 0.01 |
| 518 | 105.0 | 22.087 | 0.89 | 0.90 | 0.93 | 0.92 | 0.91 | 0.00 | 0.01 | 0.00 | 0.01 |
| 557 | 116.2 | 22.036 | 0.87 | 0.89 | 0.92 | 0.90 | 0.89 | 0.01 | 0.01 | 0.01 | 0.01 |
| 597 | 126.1 | 22.157 | 0.87 | 0.89 | 0.91 | 0.90 | 0.89 | 0.01 | 0.01 | 0.01 | 0.01 |
| 637 | 138.0 | 22.131 | 0.86 | 0.87 | 0.91 | 0.88 | 0.88 | 0.01 | 0.01 | 0.01 | 0.01 |
| 677 | 145.0 | 22.054 | 0.86 | 0.87 | 0.91 | 0.89 | 0.88 | 0.01 | 0.01 | 0.01 | 0.01 |
| 716 | 162.0 | 22.264 | 0.84 | 0.86 | 0.91 | 0.88 | 0.87 | 0.00 | 0.01 | 0.00 | 0.00 |
| 756 | 173.3 | 22.455 | 0.84 | 0.86 | 0.90 | 0.88 | 0.87 | 0.01 | 0.01 | 0.01 | 0.01 |
| 796 | 180.0 | 22.315 | 0.83 | 0.85 | 0.90 | 0.87 | 0.86 | 0.01 | 0.02 | 0.01 | 0.01 |
| 836 | 195.9 | 22.434 | 0.81 | 0.84 | 0.89 | 0.86 | 0.85 | 0.01 | 0.01 | 0.01 | 0.01 |
| 876 | 198.3 | 22.346 | 0.81 | 0.82 | 0.86 | 0.84 | 0.83 | 0.01 | 0.01 | 0.01 | 0.01 |
| 915 | 215.6 | 22.573 | 0.80 | 0.81 | 0.86 | 0.83 | 0.82 | 0.01 | 0.01 | 0.01 | 0.01 |
| 955 | 226.8 | 22.581 | 0.79 | 0.81 | 0.87 | 0.83 | 0.82 | 0.04 | 0.04 | 0.04 | 0.03 |
| 995 | 244.3 | 22.841 | 0.77 | 0.78 | 0.84 | 0.81 | 0.80 | 0.02 | 0.03 | 0.02 | 0.02 |
| 1035 | 248.3 | 22.730 | 0.75 | 0.77 | 0.83 | 0.79 | 0.78 | 0.02 | 0.03 | 0.02 | 0.02 |
| 1074 | 262.2 | 22.821 | 0.76 | 0.77 | 0.84 | 0.81 | 0.79 | 0.05 | 0.06 | 0.05 | 0.05 |
| 1114 | 265.7 | 22.690 | 0.76 | 0.79 | 0.86 | 0.82 | 0.80 | 0.04 | 0.05 | 0.04 | 0.04 |
| 1154 | 284.7 | 22.855 | 0.77 | 0.79 | 0.87 | 0.82 | 0.81 | 0.02 | 0.03 | 0.01 | 0.02 |
| 1194 | 300.2 | 23.079 | 0.75 | 0.77 | 0.84 | 0.81 | 0.79 | 0.02 | 0.03 | 0.01 | 0.02 |
| 1234 | 311.8 | 23.072 | 0.73 | 0.76 | 0.84 | 0.79 | 0.77 | 0.02 | 0.03 | 0.01 | 0.02 |
| 1273 | 311.3 | 22.890 | 0.73 | 0.76 | 0.83 | 0.80 | 0.78 | 0.02 | 0.03 | 0.01 | 0.02 |
| 1313 | 331.6 | 23.122 | 0.71 | 0.74 | 0.82 | 0.78 | 0.76 | 0.02 | 0.03 | 0.01 | 0.02 |
| 1353 | 352.2 | 23.444 | 0.65 | 0.68 | 0.74 | 0.69 | 0.69 | 0.26 | 0.08 | 0.05 | 0.06 |
| 1393 | 339.4 | 23.252 | 0.69 | 0.71 | 0.78 | 0.73 | 0.72 | 0.73 | 0.05 | 0.02 | 0.03 |
| 1433 | 373.3 | 23.358 | 0.48 | 0.47 | 0.53 | 0.42 | 0.47 | 0.84 | 0.77 | 0.73 | 0.70 |
| 1472 | 377.2 | 23.339 | 0.51 | 0.51 | 0.57 | 0.48 | 0.51 | 0.39 | 0.32 | 0.28 | 0.34 |
| 1512 | 394.8 | 23.687 | 0.40 | 0.35 | 0.40 | 0.30 | 0.36 | 0.12 | 0.12 | 0.07 | 0.11 |
| 1552 | 416.4 | 23.805 | 0.47 | 0.48 | 0.55 | 0.44 | 0.48 | 0.41 | 0.10 | 0.05 | 0.07 |
| 1592 | 421.4 | 23.901 | 0.46 | 0.45 | 0.50 | 0.39 | 0.45 | 0.57 | 0.28 | 0.06 | 0.08 |
| 1631 | 449.3 | 24.058 | 0.43 | 0.43 | 0.47 | 0.38 | 0.43 | 0.15 | 0.45 | 0.06 | 0.09 |
| 1671 | 448.1 | 23.860 | 0.45 | 0.46 | 0.52 | 0.42 | 0.46 | 0.11 | 0.42 | 0.08 | 0.10 |
| 1711 | 471.4 | 24.011 | 0.42 | 0.39 | 0.45 | 0.34 | 0.40 | 0.40 | 0.41 | 0.06 | 0.08 |
| 1751 | 494.0 | 24.373 | 0.39 | 0.37 | 0.45 | 0.35 | 0.39 | 0.62 | 0.59 | 0.26 | 0.37 |
| 1791 | 518.6 | 24.382 | 0.41 | 0.38 | 0.46 | 0.37 | 0.40 | 1.17 | 1.12 | 0.47 | 0.87 |
| 1830 | 552.4 | 24.777 | 0.31 | 0.27 | 0.32 | 0.22 | 0.28 | 2.29 | 2.10 | 0.82 | 0.35 |
| 1870 | 605.0 | 25.667 | 0.13 | 0.12 | 0.11 | 0.13 | 0.12 | 7.63 | 4.17 | 1.83 | 2.10 |
| 1910 | 680.7 | 26.683 | 0.04 | 0.02 | 0.01 | 0.01 | 0.02 | 23.87 | 9.64 | 4.57 | 4.06 |
| 1950 | 757.6 | 27.569 | 0.02 | 0.00 | 0.04 | 0.01 | 0.02 | 39.91 | 20.71 | 11.09 | 10.36 |
| 1989 | 792.9 | 28.170 | 0.01 | 0.03 | 0.01 | -0.01 | 0.01 | 38.68 | 26.38 | 14.58 | 15.78 |
| 2029 | 800.7 | 28.898 | 0.02 | 0.00 | 0.01 | -0.01 | 0.01 | 34.39 | 24.57 | 16.47 | 16.23 |

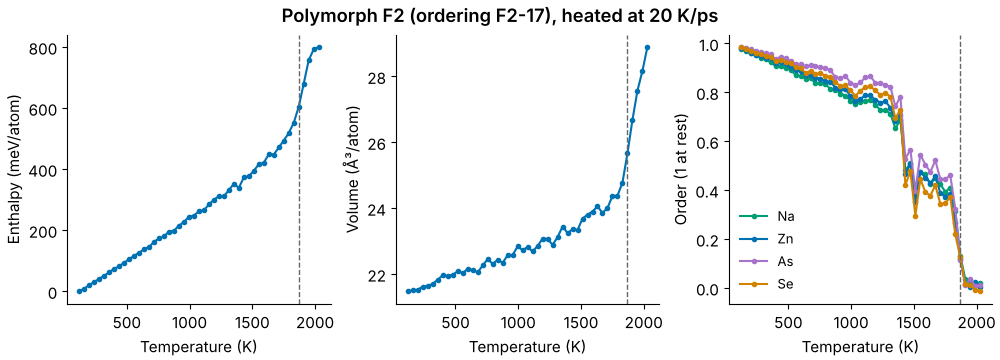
The enthalpy (from the first point), volume and each element's order as polymorph F2 (ordering F2-17) is heated at 20 K/ps in the learned potential. The dashed line, at 1870 K, is where the order's mean over the atoms falls under 0.25 for good.

Heated at 20 K/ps, the crystal lost its order at about 1870 K and flowed from there. A perfect crystal with no surface superheats at this rate, so it would melt below where it flowed.

Another run, with the order's mean over the atoms, and the least move among the elements:

| T (K) | Enthalpy (meV/atom) | V (Å³/atom) | Mean order | Move |
| --- | --- | --- | --- | --- |
| 120 | 0.0 | 21.484 | 0.98 | 0.00 |
| 160 | 11.4 | 21.550 | 0.97 | 0.00 |
| 199 | 20.2 | 21.583 | 0.96 | 0.00 |
| 239 | 31.0 | 21.598 | 0.96 | 0.00 |
| 279 | 42.0 | 21.632 | 0.95 | 0.00 |
| 319 | 54.5 | 21.759 | 0.94 | 0.00 |
| 358 | 66.0 | 21.813 | 0.93 | 0.00 |
| 398 | 73.9 | 21.765 | 0.93 | 0.00 |
| 438 | 82.7 | 21.876 | 0.93 | 0.00 |
| 478 | 93.3 | 21.975 | 0.92 | 0.00 |
| 518 | 107.5 | 21.984 | 0.91 | 0.01 |
| 557 | 118.9 | 22.047 | 0.90 | 0.00 |
| 597 | 125.7 | 22.067 | 0.90 | 0.01 |
| 637 | 141.2 | 22.210 | 0.89 | 0.01 |
| 677 | 149.6 | 22.286 | 0.87 | 0.01 |
| 716 | 160.2 | 22.289 | 0.86 | 0.02 |
| 756 | 168.5 | 22.366 | 0.86 | 0.02 |
| 796 | 183.8 | 22.404 | 0.86 | 0.02 |
| 836 | 192.3 | 22.556 | 0.83 | 0.03 |
| 876 | 201.8 | 22.533 | 0.84 | 0.02 |
| 915 | 211.3 | 22.362 | 0.83 | 0.02 |
| 955 | 218.7 | 22.469 | 0.83 | 0.01 |
| 995 | 245.6 | 22.735 | 0.81 | 0.02 |
| 1035 | 258.4 | 22.775 | 0.81 | 0.02 |
| 1074 | 258.3 | 22.789 | 0.79 | 0.02 |
| 1114 | 279.0 | 22.844 | 0.79 | 0.03 |
| 1154 | 286.8 | 22.942 | 0.77 | 0.03 |
| 1194 | 299.2 | 23.028 | 0.77 | 0.03 |
| 1234 | 310.7 | 23.110 | 0.77 | 0.02 |
| 1273 | 322.4 | 23.030 | 0.62 | 0.20 |
| 1313 | 342.7 | 23.371 | 0.45 | 0.37 |
| 1353 | 335.4 | 23.201 | 0.46 | 0.10 |
| 1393 | 361.0 | 23.321 | 0.52 | 0.05 |
| 1433 | 372.2 | 23.316 | 0.43 | 0.03 |
| 1472 | 372.9 | 23.384 | 0.49 | 0.02 |
| 1512 | 384.9 | 23.485 | 0.45 | 0.02 |
| 1552 | 412.7 | 23.696 | 0.51 | 0.03 |
| 1592 | 427.5 | 23.936 | 0.39 | 0.03 |
| 1631 | 449.0 | 24.094 | 0.60 | 0.11 |
| 1671 | 482.3 | 24.577 | 0.47 | 0.06 |
| 1711 | 496.7 | 24.583 | 0.42 | 0.21 |
| 1751 | 513.6 | 24.544 | 0.56 | 0.46 |
| 1791 | 535.8 | 24.682 | 0.46 | 0.12 |
| 1830 | 587.1 | 25.022 | 0.28 | 0.97 |
| 1870 | 656.9 | 25.909 | 0.14 | 1.11 |
| 1910 | 725.7 | 26.948 | 0.05 | 3.24 |
| 1950 | 759.0 | 27.230 | 0.02 | 8.44 |
| 1989 | 803.9 | 27.835 | 0.00 | 13.11 |
| 2029 | 795.8 | 27.945 | 0.01 | 13.69 |
| 2069 | 833.6 | 28.781 | 0.00 | 14.56 |

Another run, with the order's mean over the atoms, and the least move among the elements:

| T (K) | Enthalpy (meV/atom) | V (Å³/atom) | Mean order | Move |
| --- | --- | --- | --- | --- |
| 120 | 0.0 | 21.490 | 0.98 | 0.00 |
| 160 | 10.3 | 21.538 | 0.97 | 0.00 |
| 199 | 18.2 | 21.585 | 0.96 | 0.00 |
| 239 | 30.6 | 21.686 | 0.95 | 0.00 |
| 279 | 42.8 | 21.724 | 0.95 | 0.00 |
| 319 | 53.0 | 21.811 | 0.93 | 0.00 |
| 358 | 61.2 | 21.794 | 0.93 | 0.00 |
| 398 | 70.1 | 21.789 | 0.91 | 0.01 |
| 438 | 82.3 | 21.949 | 0.91 | 0.01 |
| 478 | 92.2 | 21.930 | 0.89 | 0.01 |
| 518 | 104.4 | 22.000 | 0.89 | 0.01 |
| 557 | 116.4 | 22.078 | 0.88 | 0.00 |
| 597 | 129.9 | 22.140 | 0.87 | 0.01 |
| 637 | 138.9 | 22.264 | 0.86 | 0.02 |
| 677 | 148.6 | 22.125 | 0.88 | 0.01 |
| 716 | 156.2 | 22.285 | 0.88 | 0.03 |
| 756 | 172.7 | 22.314 | 0.86 | 0.01 |
| 796 | 180.1 | 22.404 | 0.85 | 0.01 |
| 836 | 191.2 | 22.628 | 0.85 | 0.01 |
| 876 | 207.3 | 22.502 | 0.84 | 0.01 |
| 915 | 220.9 | 22.618 | 0.83 | 0.02 |
| 955 | 228.5 | 22.607 | 0.83 | 0.02 |
| 995 | 235.1 | 22.539 | 0.82 | 0.02 |
| 1035 | 252.9 | 22.793 | 0.80 | 0.01 |
| 1074 | 263.3 | 22.904 | 0.79 | 0.01 |
| 1114 | 273.9 | 22.659 | 0.78 | 0.03 |
| 1154 | 283.6 | 22.883 | 0.77 | 0.04 |
| 1194 | 294.2 | 23.057 | 0.76 | 0.01 |
| 1234 | 303.0 | 22.949 | 0.76 | 0.03 |
| 1273 | 321.2 | 23.197 | 0.75 | 0.04 |
| 1313 | 338.2 | 23.340 | 0.74 | 0.02 |
| 1353 | 347.9 | 23.154 | 0.74 | 0.02 |
| 1393 | 351.3 | 23.196 | 0.74 | 0.04 |
| 1433 | 376.4 | 23.500 | 0.73 | 0.02 |
| 1472 | 389.8 | 23.429 | 0.70 | 0.02 |
| 1512 | 395.5 | 23.535 | 0.59 | 0.17 |
| 1552 | 416.2 | 23.654 | 0.34 | 0.78 |
| 1592 | 421.7 | 23.799 | 0.49 | 0.07 |
| 1631 | 440.6 | 24.074 | 0.38 | 0.09 |
| 1671 | 449.4 | 24.022 | 0.42 | 0.10 |
| 1711 | 472.1 | 24.128 | 0.31 | 0.34 |
| 1751 | 482.8 | 24.275 | 0.38 | 0.31 |
| 1791 | 524.5 | 24.614 | 0.40 | 0.84 |
| 1830 | 567.1 | 24.975 | 0.39 | 0.30 |
| 1870 | 641.6 | 25.925 | 0.22 | 2.24 |
| 1910 | 708.5 | 26.926 | 0.14 | 3.89 |
| 1950 | 753.7 | 27.440 | 0.03 | 6.93 |
| 1989 | 772.5 | 27.884 | 0.01 | 11.37 |
| 2029 | 813.9 | 28.023 | 0.01 | 16.15 |
| 2069 | 836.5 | 28.298 | -0.01 | 16.84 |

Read in the same way, the runs give:

| Run | Order lost (K) | Flows (K) |
| --- | --- | --- |
| 1 | 1870 | 1870 |
| 2 | 1870 | 1910 |
| 3 | 1870 | 1870 |

Over 3 independent heating runs the order was lost at 1870 ± 20 K. That error is the runs' scatter, and leaves out the potential's own. It is the standard error of the mean, or half the step between rows if that is larger.

#### The crystal beside its own melt

A second copy of the box was melted, and cooled to 1310 K. That melt and the crystal were each followed there for 8 ps at zero pressure. The enthalpy is from the crystal at rest. Errors are from five blocks, and are doubled, since blocks so short are correlated.

|  | Enthalpy (meV/atom) | V (Å³/atom) |
| --- | --- | --- |
| Crystal | 365.7 ± 8.7 | 23.102 ± 0.138 |
| Melt | 565.3 ± 8.9 | 26.076 ± 0.313 |

So the heat of melting at that temperature is 565.3 − 365.7 = 200 ± 12 meV per atom, and the volume changes by 26.076/23.102 − 1 = 13%. A melt that is thick at that temperature may not have had time to settle, which those errors leave out.

A surface takes away the barrier to melting, so such a melt was stacked on a slab of the crystal 29.1 Å thick, cut across the b axis where that leaves the least dipole. That gave 1440 atoms, 46.5 Å long, with two interfaces of 762 Å². Copies settled for 4 ps at each temperature and then ran for 40 ps at zero pressure. Melting takes up heat and freezing gives it out, so the enthalpy shows which side grows. The table has it in meV per atom, from the mean of each run's first three values.

| Time (ps) | 1050 K | 1180 K | 1310 K | 1440 K | 1570 K | 1700 K |
| --- | --- | --- | --- | --- | --- | --- |
| 1 | 2.7 | 1.7 | 3.8 | -3.7 | -6.6 | -11.0 |
| 3 | 2.3 | -0.5 | -0.8 | -1.7 | -3.5 | -0.3 |
| 5 | -5.0 | -1.1 | -3.0 | 5.4 | 10.1 | 11.3 |
| 7 | -3.0 | -2.5 | -7.1 | -4.3 | 20.2 | 19.0 |
| 9 | 1.1 | -4.8 | -0.1 | -3.6 | 14.6 | 40.8 |
| 11 | 0.3 | -9.2 | 4.9 | 3.2 | 27.6 | 44.6 |
| 13 | -3.6 | -15.1 | -7.7 | 2.5 | 38.6 | 47.3 |
| 15 | -1.9 | -22.4 | -4.5 | 4.3 | 42.5 | 59.0 |
| 17 | -0.9 | -15.6 | -0.8 | 0.5 | 50.3 | 51.3 |
| 19 | -1.0 | -16.2 | 5.0 | -0.9 | 50.4 | 55.5 |
| 21 | -3.6 | -15.4 | -0.3 | 13.5 | 70.7 | 61.0 |
| 23 | -3.6 | -17.8 | 3.2 | 13.3 | 64.7 | 51.1 |
| 25 | -3.5 | -15.7 | 1.9 | 18.2 | 56.5 | 53.3 |
| 27 | 0.0 | -23.8 | -2.9 | 10.6 | 64.2 | 44.9 |
| 29 | -1.8 | -21.6 | -1.6 | 13.6 | 55.7 | 50.2 |
| 31 | -3.2 | -16.0 | 4.2 | 14.1 | 53.2 | 54.3 |
| 33 | -3.4 | -16.6 | 8.5 | 20.4 | 58.0 | 58.1 |
| 35 | -3.9 | -23.5 | 6.6 | 24.9 | 71.9 | 61.5 |
| 37 | -4.5 | -13.2 | 7.2 | 31.6 | 70.7 | 47.6 |
| 39 | -2.6 | -15.0 | 9.1 | 38.1 | 64.8 | 51.0 |

The mean of the last three values, over the heat of melting of 200 meV per atom, is the run's rise, which is about the share of the box that melted between those times. It misses what melted sooner, so it can be small in a hot run whose slab has gone. Its error is from the scatter between successive values, taken 1.6 times since they are correlated. The table also gives the share of each element's atoms in the slab that ended within 1.5 Å of where they began, and the share of the melt's atoms within 0.7 Å of the crystal's lattice, carried on beyond its faces, at the start and at the end. A run melts if its rise is over 6% and over twice its error. If instead no element kept 30% of its places, its slab counts as gone, by melting while it settled, provided that a colder run melted. Otherwise it has only left its places, as sliding would do too. It grows if half the melt ends on the lattice, or if the enthalpy fell by 6% and the share on the lattice rose by 10 points, since a cold melt also gives out heat by relaxing.

| T (K) | Rise (%) | Na kept (%) | Zn kept (%) | As kept (%) | Se kept (%) | Melt on the lattice (%) | Verdict |
| --- | --- | --- | --- | --- | --- | --- | --- |
| 1050 | -2 ± 1 | 85 | 92 | 99 | 97 | 7 to 10 | steady |
| 1180 | -9 ± 2 | 81 | 88 | 98 | 98 | 3 to 11 | steady |
| 1310 | 4 ± 2 | 62 | 70 | 89 | 88 | 3 to 7 | steady |
| 1440 | 16 ± 3 | 20 | 30 | 49 | 49 | 2 to 1 | melts |
| 1570 | 35 ± 4 | 0 | 1 | 1 | 1 | 2 to 2 | melts |
| 1700 | 27 ± 4 | 0 | 1 | 2 | 1 | 2 to 0 | melts |

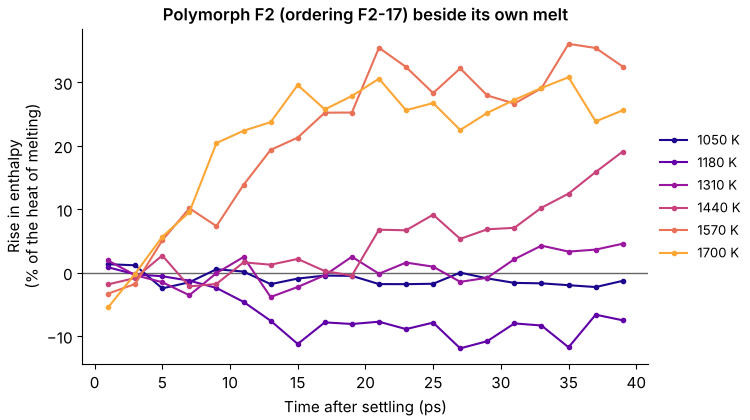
The enthalpy of a box of polymorph F2 (ordering F2-17) and its melt against time, at 6 temperatures, from each run's start and as a share of the heat of melting. A rising line is melting, and a falling one is growth or a relaxing melt. A level line is a slab that neither melts nor grows, or one that has already gone.

Beside its own melt it melted from 1440 K, and at 1310 K did not clearly melt in 40 ps. It was never seen to grow, so the melting point may be well below 1440 K, and below runs in which the slab stood. A complex crystal grows far more slowly than it melts, and a slab this thin can melt a little below the bulk. This is melting to a liquid of the same composition, and a real sample may first split into other compounds, which takes longer than any of these runs.

#### Runs at fixed temperatures

Independent runs began from the crystal at rest. Each settled for 10 ps and was measured for 20 ps at zero pressure, and then ran for 20 ps in its mean cell with a weak thermostat, so that the vibrations are undisturbed. The temperatures were chosen from the runs above. The enthalpy is measured from the crystal at rest, and errors are from five blocks.

| T set (K) | T found (K) | Enthalpy (meV/atom) | V (Å³/atom) | a (Å) | b (Å) | c (Å) | α (°) | β (°) | γ (°) |
| --- | --- | --- | --- | --- | --- | --- | --- | --- | --- |
| 300 | 303 | 79.2 ± 0.1 | 21.756 ± 0.008 | 4.121 ± 0.001 | 4.120 ± 0.002 | 44.464 ± 0.025 | 89.99 ± 0.14 | 92.67 ± 0.08 | 120.02 ± 0.02 |
| 550 | 547 | 145.1 ± 0.6 | 22.100 ± 0.007 | 4.133 ± 0.003 | 4.131 ± 0.003 | 44.913 ± 0.034 | 89.69 ± 0.11 | 92.98 ± 0.11 | 119.98 ± 0.06 |
| 800 | 790 | 212.1 ± 1.3 | 22.381 ± 0.027 | 4.148 ± 0.003 | 4.152 ± 0.003 | 45.061 ± 0.067 | 89.75 ± 0.15 | 92.66 ± 0.25 | 119.96 ± 0.02 |
| 1075 | 1061 | 290.2 ± 3.2 | 22.820 ± 0.043 | 4.169 ± 0.004 | 4.165 ± 0.002 | 45.616 ± 0.034 | 89.88 ± 0.20 | 92.52 ± 0.22 | 120.05 ± 0.13 |
| 1325 | 1332 | 369.6 ± 2.9 | 23.201 ± 0.027 | 4.183 ± 0.006 | 4.195 ± 0.008 | 45.905 ± 0.082 | 87.45 ± 0.21 | 92.95 ± 0.15 | 120.05 ± 0.15 |

A run that is still changing shows a drift. These are successive tenths of each measured stretch, as the enthalpy in meV per atom and V in Å³ per atom.

| Tenth | 300 K | 550 K | 800 K | 1075 K | 1325 K |
| --- | --- | --- | --- | --- | --- |
| 1 | 80.0, 21.775 | 144.5, 22.073 | 213.3, 22.415 | 282.2, 22.643 | 374.7, 23.235 |
| 2 | 78.5, 21.684 | 145.5, 22.160 | 212.2, 22.367 | 290.6, 22.800 | 375.3, 23.308 |
| 3 | 79.2, 21.762 | 139.8, 22.063 | 217.4, 22.424 | 283.5, 22.713 | 371.9, 23.175 |
| 4 | 79.7, 21.736 | 146.2, 22.099 | 213.2, 22.330 | 297.9, 22.811 | 363.5, 23.110 |
| 5 | 80.5, 21.758 | 146.9, 22.116 | 206.1, 22.305 | 303.5, 22.895 | 359.1, 23.143 |
| 6 | 78.4, 21.763 | 146.4, 22.087 | 208.2, 22.269 | 300.9, 22.921 | 372.3, 23.307 |
| 7 | 79.5, 21.783 | 149.2, 22.177 | 209.8, 22.341 | 282.1, 22.730 | 375.3, 23.247 |
| 8 | 79.0, 21.764 | 142.9, 22.050 | 216.3, 22.452 | 285.9, 22.814 | 380.2, 23.217 |
| 9 | 78.1, 21.726 | 144.5, 22.093 | 213.8, 22.375 | 286.4, 22.899 | 368.2, 23.235 |
| 10 | 79.6, 21.807 | 144.8, 22.076 | 210.5, 22.529 | 289.3, 22.979 | 355.9, 23.037 |

Straight lines were put through the runs at 300, 550, 800, 1075 and 1325 K. They take the two coldest runs, and further ones for as long as the framework stands, no element diffuses and the relaxed frame stays within 3 meV per atom of the coldest's (below). A line's slope is Σ (T − T̄) y / Σ (T − T̄)², where T is the temperature found and Σ (T − T̄)² = 662045 K². With y = ln V, the volume's expansion is 41.415/662045 = 63 ± 2 × 10⁻⁶/K. The same for a, b and c gives 15 ± 1, 17 ± 2 and 31 ± 2 × 10⁻⁶/K. With y the enthalpy in meV, the heat capacity is 186959/662045 = 0.2824 meV/K per atom, or 3.28 ± 0.03 k. The errors are from the blocks' errors, or from the points' scatter about the line where that is larger. These are means over that range with classical nuclei, and a classical harmonic crystal has exactly 3 k. Here Zn's order falls from 0.95 to 0.44 and a part of the box shifted at 1325 K, so the slopes need not be those of the undisturbed crystal at 300 K.

#### Whether it survives

The last frame of each run was relaxed at 0 K, cell and all. A crystal that only vibrated returns to its starting energy, one that gathered defects ends above it, and an end below it is a lower structure or distortion that this box can hold. The framework counts as standing if the order's mean over the atoms is over 0.2 and some element's is over 0.3.

| T (K) | Na order | Zn order | As order | Se order | Mean order | Relaxed energy (meV/atom) | Relaxed V (Å³/atom) | Atoms off their sites |
| --- | --- | --- | --- | --- | --- | --- | --- | --- |
| 300 | 0.94 | 0.95 | 0.97 | 0.96 | 0.95 | 0.0 | 21.392 | 0 |
| 550 | 0.88 | 0.90 | 0.93 | 0.92 | 0.90 | 0.0 | 21.389 | 0 |
| 800 | 0.84 | 0.86 | 0.90 | 0.87 | 0.87 | 0.0 | 21.391 | 0 |
| 1075 | 0.76 | 0.78 | 0.85 | 0.81 | 0.80 | 0.0 | 21.390 | 0 |
| 1325 | 0.42 | 0.44 | 0.49 | 0.40 | 0.44 | 0.1 | 21.399 | 48 Na, 64 Zn, 32 As, 48 Se |

The framework stood for 50 ps at 300, 550, 800, 1075 and 1325 K. Relaxed at 0 K, the last frame from 300, 550, 800 and 1075 K returned to the starting structure. That from 1325 K ended level with the starting structure, with 192 atoms more than 0.7 Å from any starting site of their element. At 1325 K a fifth or more of every element lay over 0.7 Å from any starting site of that element once the last frame was relaxed, as when a layer or chain slides or a part of the box changes its form. No element's own diffusion was resolved while the framework stood.

#### Thermal motion

The atoms' paths were followed over the last 40 ps of each run.

The mean squared displacement of Na, in Å²:

| Time (ps) | 300 K | 550 K | 800 K | 1075 K | 1325 K |
| --- | --- | --- | --- | --- | --- |
| 0.05 | 0.073 | 0.133 | 0.190 | 0.255 | 0.316 |
| 0.10 | 0.179 | 0.330 | 0.470 | 0.645 | 0.807 |
| 0.15 | 0.183 | 0.350 | 0.508 | 0.739 | 0.954 |
| 0.26 | 0.102 | 0.208 | 0.331 | 0.527 | 0.729 |
| 0.46 | 0.137 | 0.273 | 0.414 | 0.630 | 0.839 |
| 0.77 | 0.126 | 0.253 | 0.397 | 0.604 | 0.828 |
| 1.33 | 0.130 | 0.276 | 0.424 | 0.653 | 0.946 |
| 2.29 | 0.130 | 0.249 | 0.386 | 0.625 | 0.887 |
| 3.98 | 0.140 | 0.275 | 0.416 | 0.607 | 0.839 |
| 6.02 | 0.143 | 0.266 | 0.403 | 0.594 | 0.818 |
| 8.01 | 0.137 | 0.251 | 0.387 | 0.606 | 0.876 |
| 10.00 | 0.135 | 0.262 | 0.399 | 0.592 | 0.835 |
| 11.98 | 0.134 | 0.268 | 0.420 | 0.608 | 0.850 |
| 13.97 | 0.143 | 0.260 | 0.411 | 0.603 | 0.808 |
| 16.01 | 0.132 | 0.262 | 0.402 | 0.642 | 0.918 |

The mean squared displacement of Zn, in Å²:

| Time (ps) | 300 K | 550 K | 800 K | 1075 K | 1325 K |
| --- | --- | --- | --- | --- | --- |
| 0.05 | 0.025 | 0.046 | 0.067 | 0.090 | 0.114 |
| 0.10 | 0.067 | 0.125 | 0.184 | 0.248 | 0.318 |
| 0.15 | 0.103 | 0.192 | 0.283 | 0.387 | 0.501 |
| 0.26 | 0.141 | 0.266 | 0.394 | 0.556 | 0.735 |
| 0.46 | 0.104 | 0.201 | 0.312 | 0.480 | 0.687 |
| 0.77 | 0.090 | 0.182 | 0.299 | 0.443 | 0.652 |
| 1.33 | 0.085 | 0.191 | 0.317 | 0.495 | 0.819 |
| 2.29 | 0.097 | 0.188 | 0.296 | 0.486 | 0.759 |
| 3.98 | 0.106 | 0.219 | 0.330 | 0.469 | 0.686 |
| 6.02 | 0.108 | 0.206 | 0.319 | 0.464 | 0.680 |
| 8.01 | 0.100 | 0.191 | 0.308 | 0.482 | 0.748 |
| 10.00 | 0.103 | 0.201 | 0.310 | 0.459 | 0.692 |
| 11.98 | 0.098 | 0.196 | 0.332 | 0.489 | 0.739 |
| 13.97 | 0.103 | 0.194 | 0.323 | 0.471 | 0.669 |
| 16.01 | 0.103 | 0.204 | 0.316 | 0.486 | 0.790 |

The mean squared displacement of As, in Å²:

| Time (ps) | 300 K | 550 K | 800 K | 1075 K | 1325 K |
| --- | --- | --- | --- | --- | --- |
| 0.05 | 0.020 | 0.037 | 0.054 | 0.072 | 0.092 |
| 0.10 | 0.042 | 0.080 | 0.119 | 0.163 | 0.212 |
| 0.15 | 0.059 | 0.111 | 0.161 | 0.219 | 0.286 |
| 0.26 | 0.081 | 0.156 | 0.228 | 0.318 | 0.420 |
| 0.46 | 0.063 | 0.123 | 0.189 | 0.284 | 0.403 |
| 0.77 | 0.064 | 0.126 | 0.204 | 0.288 | 0.427 |
| 1.33 | 0.060 | 0.131 | 0.213 | 0.320 | 0.550 |
| 2.29 | 0.057 | 0.116 | 0.179 | 0.311 | 0.500 |
| 3.98 | 0.069 | 0.145 | 0.214 | 0.289 | 0.429 |
| 6.02 | 0.069 | 0.136 | 0.205 | 0.283 | 0.408 |
| 8.01 | 0.064 | 0.121 | 0.185 | 0.307 | 0.478 |
| 10.00 | 0.063 | 0.127 | 0.193 | 0.278 | 0.430 |
| 11.98 | 0.061 | 0.126 | 0.215 | 0.296 | 0.481 |
| 13.97 | 0.063 | 0.123 | 0.203 | 0.297 | 0.383 |
| 16.01 | 0.068 | 0.129 | 0.201 | 0.309 | 0.520 |

The mean squared displacement of Se, in Å²:

| Time (ps) | 300 K | 550 K | 800 K | 1075 K | 1325 K |
| --- | --- | --- | --- | --- | --- |
| 0.05 | 0.022 | 0.039 | 0.057 | 0.077 | 0.096 |
| 0.10 | 0.059 | 0.107 | 0.157 | 0.215 | 0.272 |
| 0.15 | 0.076 | 0.142 | 0.214 | 0.304 | 0.394 |
| 0.26 | 0.083 | 0.158 | 0.237 | 0.353 | 0.479 |
| 0.46 | 0.065 | 0.130 | 0.206 | 0.324 | 0.465 |
| 0.77 | 0.070 | 0.136 | 0.221 | 0.333 | 0.495 |
| 1.33 | 0.066 | 0.147 | 0.238 | 0.366 | 0.629 |
| 2.29 | 0.065 | 0.128 | 0.202 | 0.354 | 0.578 |
| 3.98 | 0.074 | 0.156 | 0.238 | 0.335 | 0.510 |
| 6.02 | 0.075 | 0.144 | 0.221 | 0.329 | 0.498 |
| 8.01 | 0.068 | 0.130 | 0.204 | 0.349 | 0.567 |
| 10.00 | 0.070 | 0.144 | 0.222 | 0.326 | 0.509 |
| 11.98 | 0.067 | 0.136 | 0.230 | 0.348 | 0.576 |
| 13.97 | 0.070 | 0.139 | 0.224 | 0.346 | 0.482 |
| 16.01 | 0.070 | 0.135 | 0.210 | 0.342 | 0.608 |

U is the variance of an atom's position along one direction, for the atoms that kept to one site, with their mean position over each picosecond within 1 Å of it, and B = 8π²U is the thermal factor that diffraction would measure. Their errors are from the scatter among copies of one site, and from how far the run was off its temperature, and are doubled, since the copies don't move independently. The counts and the furthest move compare an atom's mean position in the last picosecond with that in the first, so they leave out vibration and fast turning. D is a sixth of the slope of the mean squared displacement, between a tenth and four tenths of the run. It is resolved if it's over three times its error, from resampling the atoms, and ten atoms went beyond 2 Å, or if it's over twice its error and five went beyond 6 Å. The element then diffuses if two went beyond 6 Å, and otherwise D is an upper limit. Short of that, it changes place if any atom went beyond 2 Å, and strays if over a quarter of its atoms didn't keep to one site. Otherwise it vibrates, off its site if half its atoms ended over 0.5 Å from any. The box counts as shifted if a fifth of every element went beyond 2 Å, or lay off its sites once relaxed (half, if that changed the energy by over 1.5 meV per atom). U and B are then upper limits, and only an element that went half as far again as any other gets a D.

| T (K) | Element | Atoms | Kept one site | Median from a site (Å) | U (Å²) | B (Å²) | Over 2 Å | Over 6 Å | Furthest (Å) | D (cm²/s) | Verdict |
| --- | --- | --- | --- | --- | --- | --- | --- | --- | --- | --- | --- |
| 300 | Na | 96 | 96 | 0.03 | 0.0226 ± 0.0005 | 1.79 ± 0.04 | 0 | 0 | 0.2 | not resolved | vibrates |
| 300 | Zn | 192 | 192 | 0.04 | 0.0171 ± 0.0004 | 1.35 ± 0.03 | 0 | 0 | 0.2 | not resolved | vibrates |
| 300 | As | 96 | 96 | 0.04 | 0.0106 ± 0.0002 | 0.84 ± 0.02 | 0 | 0 | 0.1 | not resolved | vibrates |
| 300 | Se | 96 | 96 | 0.04 | 0.0118 ± 0.0003 | 0.93 ± 0.02 | 0 | 0 | 0.1 | not resolved | vibrates |
| 550 | Na | 96 | 96 | 0.06 | 0.0442 ± 0.0007 | 3.49 ± 0.05 | 0 | 0 | 0.2 | not resolved | vibrates |
| 550 | Zn | 192 | 192 | 0.07 | 0.0337 ± 0.0005 | 2.66 ± 0.04 | 0 | 0 | 0.3 | not resolved | vibrates |
| 550 | As | 96 | 96 | 0.06 | 0.0215 ± 0.0003 | 1.69 ± 0.03 | 0 | 0 | 0.2 | not resolved | vibrates |
| 550 | Se | 96 | 96 | 0.06 | 0.0235 ± 0.0003 | 1.86 ± 0.03 | 0 | 0 | 0.2 | not resolved | vibrates |
| 800 | Na | 96 | 96 | 0.14 | 0.0670 ± 0.0017 | 5.29 ± 0.14 | 0 | 0 | 0.2 | not resolved | vibrates |
| 800 | Zn | 192 | 192 | 0.15 | 0.0526 ± 0.0013 | 4.15 ± 0.11 | 0 | 0 | 0.4 | not resolved | vibrates |
| 800 | As | 96 | 96 | 0.16 | 0.0332 ± 0.0008 | 2.62 ± 0.07 | 0 | 0 | 0.2 | not resolved | vibrates |
| 800 | Se | 96 | 96 | 0.13 | 0.0369 ± 0.0009 | 2.91 ± 0.07 | 0 | 0 | 0.3 | not resolved | vibrates |
| 1075 | Na | 96 | 95 | 0.11 | 0.1032 ± 0.0029 | 8.15 ± 0.23 | 0 | 0 | 0.4 | not resolved | vibrates |
| 1075 | Zn | 192 | 192 | 0.13 | 0.0805 ± 0.0022 | 6.35 ± 0.17 | 0 | 0 | 0.6 | not resolved | vibrates |
| 1075 | As | 96 | 96 | 0.11 | 0.0503 ± 0.0014 | 3.97 ± 0.11 | 0 | 0 | 0.3 | not resolved | vibrates |
| 1075 | Se | 96 | 96 | 0.10 | 0.0579 ± 0.0016 | 4.57 ± 0.13 | 0 | 0 | 0.3 | not resolved | vibrates |
| 1325 | Na | 96 | 48 | 0.84 | at most 0.1286 | at most 10.16 | 0 | 0 | 0.6 | not given | box shifted |
| 1325 | Zn | 192 | 90 | 0.92 | at most 0.1061 | at most 8.37 | 0 | 0 | 0.8 | not given | box shifted |
| 1325 | As | 96 | 50 | 0.91 | at most 0.0629 | at most 4.97 | 0 | 0 | 0.6 | not given | box shifted |
| 1325 | Se | 96 | 48 | 0.86 | at most 0.0764 | at most 6.04 | 0 | 0 | 0.8 | not given | box shifted |

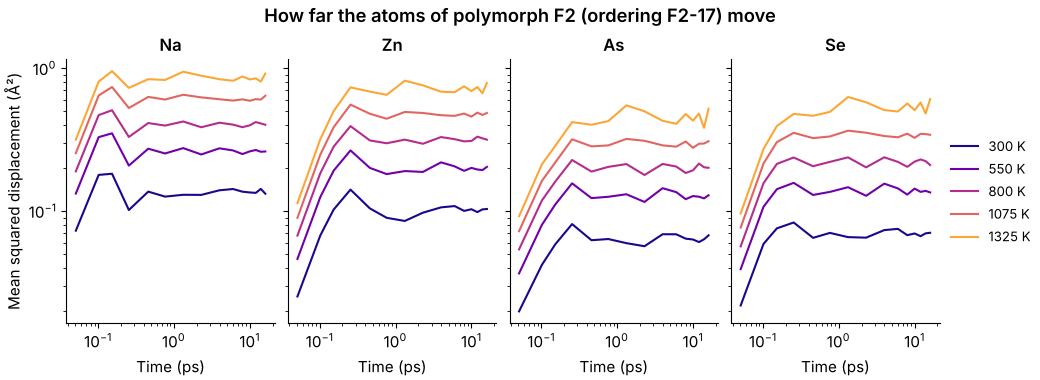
Each element's mean squared displacement against time in polymorph F2 (ordering F2-17), with no defects put in. A level line is bounded motion, such as vibration or a group's turning, and one that keeps rising is hopping, diffusion or the sliding of layers or chains.

#### Radial distributions

g(r) is the density of one element's atoms at a distance r from another's, over their mean density. It was gathered in the mean cell in steps of 0.05 Å, and is printed in steps of 0.1 Å from the first that isn't empty.

At 300 K:

| r (Å) | Na–Na | Na–Zn | Na–As | Na–Se | Zn–Zn | Zn–As | Zn–Se | As–As | As–Se | Se–Se |
| --- | --- | --- | --- | --- | --- | --- | --- | --- | --- | --- |
| 2.25 | 0 | 0 | 0 | 0 | 0 | 0.83 | 0 | 0 | 0 | 0 |
| 2.35 | 0 | 0 | 0 | 0 | 0 | 10.32 | 0.53 | 0 | 0 | 0 |
| 2.45 | 0 | 0 | 0 | 0 | 0 | 13.54 | 4.35 | 0 | 0 | 0 |
| 2.55 | 0 | 0 | 0 | 0.01 | 0 | 4.05 | 7.55 | 0 | 0 | 0 |
| 2.65 | 0 | 0 | 0.01 | 0.15 | 0 | 0.55 | 5.13 | 0 | 0 | 0 |
| 2.75 | 0 | 0.01 | 0.32 | 1.02 | 0.04 | 0.05 | 1.97 | 0 | 0 | 0 |
| 2.85 | 0 | 0.11 | 1.78 | 3.44 | 0.28 | 0 | 0.81 | 0 | 0 | 0 |
| 2.95 | 0 | 0.35 | 4.53 | 6.29 | 0.97 | 0 | 0.72 | 0 | 0 | 0 |
| 3.05 | 0 | 0.93 | 6.61 | 6.73 | 2.18 | 0 | 0.62 | 0 | 0 | 0 |
| 3.15 | 0 | 1.77 | 6.47 | 5.18 | 3.15 | 0 | 0.63 | 0 | 0 | 0 |
| 3.25 | 0 | 2.67 | 4.27 | 2.95 | 2.93 | 0 | 0.51 | 0 | 0 | 0 |
| 3.35 | 0 | 2.75 | 1.90 | 1.29 | 1.94 | 0 | 0.31 | 0 | 0 | 0 |
| 3.45 | 0.04 | 2.54 | 0.70 | 0.50 | 0.89 | 0 | 0.16 | 0 | 0 | 0 |
| 3.55 | 0.16 | 2.16 | 0.18 | 0.16 | 0.26 | 0 | 0.08 | 0 | 0 | 0 |
| 3.65 | 0.58 | 2.19 | 0.04 | 0.04 | 0.09 | 0 | 0.06 | 0 | 0 | 0.01 |
| 3.75 | 1.36 | 1.97 | 0.01 | 0.01 | 0.19 | 0.01 | 0.10 | 0.03 | 0.01 | 0.06 |
| 3.85 | 2.79 | 1.44 | 0 | 0 | 0.69 | 0.01 | 0.22 | 0.41 | 0.07 | 0.79 |
| 3.95 | 4.41 | 0.81 | 0 | 0 | 1.95 | 0.03 | 0.38 | 2.89 | 0.67 | 3.73 |
| 4.05 | 5.37 | 0.35 | 0 | 0 | 3.95 | 0.07 | 0.52 | 9.42 | 2.30 | 8.83 |
| 4.15 | 5.84 | 0.09 | 0 | 0 | 4.33 | 0.11 | 0.50 | 11.50 | 4.41 | 10.05 |
| 4.25 | 4.64 | 0.02 | 0 | 0 | 2.73 | 0.15 | 0.41 | 5.50 | 4.49 | 5.68 |
| 4.35 | 3.01 | 0 | 0 | 0 | 1.03 | 0.18 | 0.29 | 1.07 | 2.83 | 2.36 |
| 4.45 | 1.54 | 0 | 0 | 0 | 0.29 | 0.40 | 0.27 | 0.63 | 1.86 | 1.30 |
| 4.55 | 0.66 | 0.01 | 0.01 | 0.02 | 0.07 | 1.22 | 0.41 | 1.02 | 1.87 | 1.06 |
| 4.65 | 0.20 | 0.06 | 0.04 | 0.10 | 0.02 | 2.94 | 0.77 | 1.13 | 1.96 | 0.70 |
| 4.75 | 0.06 | 0.23 | 0.13 | 0.27 | 0.05 | 4.73 | 1.39 | 0.69 | 1.36 | 0.23 |
| 4.85 | 0.02 | 0.67 | 0.43 | 0.70 | 0.16 | 4.55 | 1.93 | 0.30 | 0.70 | 0.07 |
| 4.95 | 0 | 1.34 | 1.09 | 1.36 | 0.40 | 2.76 | 2.22 | 0.06 | 0.24 | 0.02 |
| 5.05 | 0 | 1.99 | 1.87 | 1.92 | 0.77 | 1.08 | 2.34 | 0 | 0.07 | 0 |
| 5.15 | 0 | 2.36 | 2.25 | 2.08 | 1.19 | 0.30 | 2.33 | 0 | 0.01 | 0 |
| 5.25 | 0 | 2.37 | 1.99 | 1.74 | 1.25 | 0.08 | 1.74 | 0 | 0 | 0 |
| 5.35 | 0 | 2.37 | 1.27 | 1.09 | 1.01 | 0.06 | 0.93 | 0 | 0 | 0 |
| 5.45 | 0 | 2.23 | 0.72 | 0.58 | 0.70 | 0.13 | 0.38 | 0 | 0.02 | 0 |
| 5.55 | 0 | 1.89 | 0.57 | 0.33 | 0.50 | 0.20 | 0.26 | 0 | 0.14 | 0 |
| 5.65 | 0 | 1.45 | 0.85 | 0.44 | 0.49 | 0.27 | 0.48 | 0 | 0.53 | 0 |
| 5.75 | 0 | 0.94 | 1.29 | 0.79 | 0.48 | 0.37 | 0.84 | 0 | 1.37 | 0.03 |
| 5.85 | 0 | 0.56 | 1.48 | 1.27 | 0.45 | 0.48 | 1.13 | 0.03 | 2.24 | 0.15 |
| 5.95 | 0 | 0.30 | 1.24 | 1.46 | 0.35 | 0.59 | 1.16 | 0.15 | 2.21 | 0.40 |

At 550 K:

| r (Å) | Na–Na | Na–Zn | Na–As | Na–Se | Zn–Zn | Zn–As | Zn–Se | As–As | As–Se | Se–Se |
| --- | --- | --- | --- | --- | --- | --- | --- | --- | --- | --- |
| 2.15 | 0 | 0 | 0 | 0 | 0 | 0.05 | 0 | 0 | 0 | 0 |
| 2.25 | 0 | 0 | 0 | 0 | 0 | 1.76 | 0.07 | 0 | 0 | 0 |
| 2.35 | 0 | 0 | 0 | 0 | 0 | 9.06 | 1.46 | 0 | 0 | 0 |
| 2.45 | 0 | 0 | 0 | 0.01 | 0 | 11.43 | 4.46 | 0 | 0 | 0 |
| 2.55 | 0 | 0 | 0.03 | 0.10 | 0 | 5.47 | 5.96 | 0 | 0 | 0 |
| 2.65 | 0 | 0.01 | 0.22 | 0.54 | 0.05 | 1.45 | 4.40 | 0 | 0 | 0 |
| 2.75 | 0 | 0.07 | 0.95 | 1.76 | 0.21 | 0.28 | 2.54 | 0 | 0 | 0 |
| 2.85 | 0 | 0.22 | 2.29 | 3.80 | 0.66 | 0.03 | 1.41 | 0 | 0 | 0 |
| 2.95 | 0 | 0.57 | 4.02 | 4.99 | 1.39 | 0.01 | 0.85 | 0 | 0 | 0 |
| 3.05 | 0 | 1.07 | 5.04 | 5.09 | 2.02 | 0 | 0.66 | 0 | 0 | 0 |
| 3.15 | 0.01 | 1.65 | 4.84 | 4.35 | 2.37 | 0 | 0.54 | 0 | 0 | 0 |
| 3.25 | 0.04 | 2.05 | 3.88 | 3.29 | 2.21 | 0 | 0.43 | 0 | 0 | 0 |
| 3.35 | 0.12 | 2.28 | 2.68 | 1.94 | 1.83 | 0 | 0.33 | 0 | 0 | 0 |
| 3.45 | 0.33 | 2.38 | 1.50 | 1.10 | 1.16 | 0 | 0.25 | 0 | 0 | 0 |
| 3.55 | 0.60 | 2.19 | 0.79 | 0.51 | 0.66 | 0 | 0.15 | 0 | 0 | 0.01 |
| 3.65 | 1.10 | 2.01 | 0.33 | 0.23 | 0.46 | 0 | 0.13 | 0.02 | 0.02 | 0.10 |
| 3.75 | 1.86 | 1.82 | 0.14 | 0.09 | 0.59 | 0.01 | 0.14 | 0.24 | 0.04 | 0.48 |
| 3.85 | 2.90 | 1.47 | 0.05 | 0.04 | 1.09 | 0.02 | 0.20 | 1.20 | 0.36 | 1.81 |
| 3.95 | 3.94 | 1.03 | 0.01 | 0.02 | 2.01 | 0.03 | 0.27 | 3.75 | 1.02 | 4.11 |
| 4.05 | 4.33 | 0.67 | 0 | 0 | 2.91 | 0.08 | 0.39 | 7.24 | 2.30 | 6.88 |
| 4.15 | 4.40 | 0.36 | 0 | 0 | 3.32 | 0.11 | 0.41 | 8.84 | 3.41 | 7.55 |
| 4.25 | 3.69 | 0.17 | 0 | 0.01 | 2.60 | 0.18 | 0.41 | 6.31 | 3.76 | 6.00 |
| 4.35 | 2.94 | 0.07 | 0 | 0.01 | 1.53 | 0.36 | 0.41 | 2.92 | 2.95 | 3.49 |
| 4.45 | 2.06 | 0.04 | 0.02 | 0.05 | 0.77 | 0.81 | 0.44 | 1.08 | 2.17 | 1.88 |
| 4.55 | 1.37 | 0.06 | 0.05 | 0.10 | 0.33 | 1.63 | 0.60 | 0.78 | 1.79 | 1.12 |
| 4.65 | 0.73 | 0.19 | 0.13 | 0.24 | 0.18 | 2.63 | 0.88 | 0.81 | 1.65 | 0.79 |
| 4.75 | 0.36 | 0.41 | 0.30 | 0.46 | 0.18 | 3.44 | 1.28 | 0.69 | 1.39 | 0.47 |
| 4.85 | 0.17 | 0.76 | 0.62 | 0.81 | 0.30 | 3.61 | 1.76 | 0.48 | 1.02 | 0.29 |
| 4.95 | 0.07 | 1.22 | 1.04 | 1.13 | 0.49 | 2.78 | 2.04 | 0.31 | 0.57 | 0.11 |
| 5.05 | 0.03 | 1.69 | 1.43 | 1.51 | 0.65 | 1.75 | 2.21 | 0.14 | 0.30 | 0.04 |
| 5.15 | 0.01 | 2.00 | 1.68 | 1.60 | 0.87 | 0.87 | 2.01 | 0.05 | 0.12 | 0.01 |
| 5.25 | 0 | 2.18 | 1.66 | 1.47 | 0.96 | 0.35 | 1.63 | 0.02 | 0.05 | 0 |
| 5.35 | 0 | 2.23 | 1.38 | 1.16 | 0.90 | 0.18 | 1.13 | 0.01 | 0.04 | 0 |
| 5.45 | 0 | 2.03 | 1.09 | 0.88 | 0.73 | 0.15 | 0.73 | 0 | 0.12 | 0 |
| 5.55 | 0 | 1.82 | 0.90 | 0.68 | 0.64 | 0.18 | 0.54 | 0 | 0.30 | 0 |
| 5.65 | 0 | 1.48 | 0.96 | 0.65 | 0.52 | 0.25 | 0.56 | 0 | 0.69 | 0.02 |
| 5.75 | 0 | 1.10 | 1.05 | 0.76 | 0.45 | 0.33 | 0.71 | 0.01 | 1.23 | 0.07 |
| 5.85 | 0 | 0.76 | 1.22 | 0.99 | 0.41 | 0.42 | 0.93 | 0.07 | 1.65 | 0.17 |
| 5.95 | 0 | 0.54 | 1.07 | 1.15 | 0.38 | 0.56 | 1.04 | 0.18 | 1.85 | 0.29 |

At 800 K:

| r (Å) | Na–Na | Na–Zn | Na–As | Na–Se | Zn–Zn | Zn–As | Zn–Se | As–As | As–Se | Se–Se |
| --- | --- | --- | --- | --- | --- | --- | --- | --- | --- | --- |
| 2.15 | 0 | 0 | 0 | 0 | 0 | 0.20 | 0.02 | 0 | 0 | 0 |
| 2.25 | 0 | 0 | 0 | 0 | 0 | 2.44 | 0.38 | 0 | 0 | 0 |
| 2.35 | 0 | 0 | 0 | 0 | 0 | 7.99 | 2.02 | 0 | 0 | 0 |
| 2.45 | 0 | 0 | 0.02 | 0.03 | 0 | 9.80 | 4.36 | 0 | 0 | 0 |
| 2.55 | 0 | 0.01 | 0.11 | 0.28 | 0.05 | 6.04 | 5.07 | 0 | 0 | 0 |
| 2.65 | 0 | 0.04 | 0.46 | 1.10 | 0.15 | 2.25 | 3.92 | 0 | 0 | 0 |
| 2.75 | 0 | 0.14 | 1.30 | 2.34 | 0.40 | 0.67 | 2.50 | 0 | 0 | 0 |
| 2.85 | 0 | 0.33 | 2.50 | 3.56 | 0.81 | 0.17 | 1.61 | 0 | 0 | 0 |
| 2.95 | 0 | 0.73 | 3.56 | 4.24 | 1.33 | 0.03 | 1.01 | 0 | 0 | 0 |
| 3.05 | 0.04 | 1.15 | 4.23 | 4.46 | 1.80 | 0.01 | 0.74 | 0 | 0 | 0 |
| 3.15 | 0.07 | 1.58 | 4.22 | 3.90 | 1.99 | 0 | 0.63 | 0 | 0 | 0 |
| 3.25 | 0.10 | 1.83 | 3.59 | 2.88 | 2.02 | 0 | 0.45 | 0 | 0 | 0 |
| 3.35 | 0.38 | 2.12 | 2.61 | 2.08 | 1.64 | 0 | 0.36 | 0 | 0 | 0.01 |
| 3.45 | 0.39 | 2.14 | 1.71 | 1.37 | 1.35 | 0 | 0.27 | 0.01 | 0 | 0.01 |
| 3.55 | 0.89 | 2.05 | 1.17 | 0.84 | 0.93 | 0.01 | 0.23 | 0.02 | 0.01 | 0.07 |
| 3.65 | 1.38 | 2.01 | 0.61 | 0.47 | 0.78 | 0.01 | 0.19 | 0.15 | 0.04 | 0.27 |
| 3.75 | 2.15 | 1.72 | 0.38 | 0.23 | 0.87 | 0.01 | 0.20 | 0.51 | 0.20 | 0.94 |
| 3.85 | 2.72 | 1.40 | 0.20 | 0.14 | 1.26 | 0.03 | 0.20 | 1.56 | 0.57 | 2.16 |
| 3.95 | 3.31 | 1.08 | 0.09 | 0.06 | 1.85 | 0.06 | 0.30 | 3.63 | 1.22 | 3.84 |
| 4.05 | 3.56 | 0.79 | 0.03 | 0.01 | 2.37 | 0.09 | 0.35 | 5.99 | 2.16 | 5.77 |
| 4.15 | 3.61 | 0.48 | 0.01 | 0.02 | 2.59 | 0.15 | 0.40 | 7.19 | 3.04 | 6.20 |
| 4.25 | 3.28 | 0.31 | 0.01 | 0.03 | 2.35 | 0.29 | 0.46 | 6.35 | 3.23 | 5.68 |
| 4.35 | 2.85 | 0.19 | 0.01 | 0.05 | 1.72 | 0.54 | 0.44 | 3.86 | 2.89 | 4.06 |
| 4.45 | 2.35 | 0.14 | 0.04 | 0.09 | 1.11 | 1.00 | 0.53 | 2.01 | 2.37 | 2.53 |
| 4.55 | 1.62 | 0.16 | 0.11 | 0.19 | 0.66 | 1.63 | 0.66 | 1.08 | 1.84 | 1.43 |
| 4.65 | 1.09 | 0.29 | 0.20 | 0.34 | 0.39 | 2.32 | 0.88 | 0.78 | 1.54 | 0.94 |
| 4.75 | 0.64 | 0.52 | 0.38 | 0.49 | 0.34 | 2.91 | 1.24 | 0.62 | 1.32 | 0.62 |
| 4.85 | 0.39 | 0.80 | 0.64 | 0.78 | 0.37 | 2.92 | 1.55 | 0.46 | 1.05 | 0.37 |
| 4.95 | 0.21 | 1.18 | 0.99 | 1.07 | 0.50 | 2.60 | 1.84 | 0.37 | 0.74 | 0.20 |
| 5.05 | 0.11 | 1.57 | 1.22 | 1.26 | 0.61 | 1.91 | 1.93 | 0.23 | 0.45 | 0.13 |
| 5.15 | 0.04 | 1.82 | 1.36 | 1.31 | 0.73 | 1.27 | 1.85 | 0.11 | 0.25 | 0.04 |
| 5.25 | 0.02 | 1.98 | 1.41 | 1.28 | 0.81 | 0.67 | 1.63 | 0.06 | 0.14 | 0.01 |
| 5.35 | 0.02 | 2.00 | 1.36 | 1.13 | 0.80 | 0.39 | 1.31 | 0.02 | 0.11 | 0 |
| 5.45 | 0 | 1.93 | 1.31 | 0.99 | 0.77 | 0.25 | 0.97 | 0.01 | 0.21 | 0.01 |
| 5.55 | 0 | 1.72 | 1.12 | 0.87 | 0.69 | 0.22 | 0.74 | 0 | 0.39 | 0.01 |
| 5.65 | 0 | 1.43 | 1.10 | 0.84 | 0.57 | 0.28 | 0.69 | 0.01 | 0.72 | 0.04 |
| 5.75 | 0 | 1.16 | 1.07 | 0.84 | 0.49 | 0.33 | 0.77 | 0.03 | 1.11 | 0.08 |
| 5.85 | 0 | 0.91 | 1.06 | 0.97 | 0.43 | 0.41 | 0.88 | 0.09 | 1.38 | 0.17 |
| 5.95 | 0 | 0.70 | 1.07 | 1.09 | 0.41 | 0.61 | 1.09 | 0.17 | 1.62 | 0.28 |

At 1075 K:

| r (Å) | Na–Na | Na–Zn | Na–As | Na–Se | Zn–Zn | Zn–As | Zn–Se | As–As | As–Se | Se–Se |
| --- | --- | --- | --- | --- | --- | --- | --- | --- | --- | --- |
| 2.05 | 0 | 0 | 0 | 0 | 0 | 0.01 | 0 | 0 | 0 | 0 |
| 2.15 | 0 | 0 | 0 | 0 | 0 | 0.35 | 0.09 | 0 | 0 | 0 |
| 2.25 | 0 | 0 | 0 | 0 | 0 | 2.88 | 0.65 | 0 | 0 | 0 |
| 2.35 | 0 | 0 | 0 | 0.02 | 0 | 7.52 | 2.39 | 0 | 0 | 0 |
| 2.45 | 0 | 0 | 0.04 | 0.13 | 0.03 | 8.74 | 4.27 | 0 | 0 | 0 |
| 2.55 | 0 | 0.02 | 0.22 | 0.50 | 0.11 | 5.85 | 4.49 | 0 | 0 | 0 |
| 2.65 | 0.01 | 0.07 | 0.68 | 1.42 | 0.25 | 2.79 | 3.48 | 0 | 0 | 0 |
| 2.75 | 0.01 | 0.17 | 1.49 | 2.37 | 0.55 | 1.11 | 2.40 | 0 | 0 | 0 |
| 2.85 | 0.02 | 0.44 | 2.40 | 3.31 | 0.97 | 0.42 | 1.72 | 0 | 0 | 0 |
| 2.95 | 0.03 | 0.76 | 3.29 | 3.95 | 1.31 | 0.13 | 1.11 | 0 | 0 | 0 |
| 3.05 | 0.07 | 1.07 | 3.66 | 3.77 | 1.59 | 0.06 | 0.82 | 0 | 0 | 0 |
| 3.15 | 0.19 | 1.45 | 3.56 | 3.21 | 1.81 | 0.02 | 0.63 | 0 | 0 | 0 |
| 3.25 | 0.29 | 1.70 | 3.02 | 2.74 | 1.84 | 0.01 | 0.51 | 0 | 0 | 0 |
| 3.35 | 0.48 | 1.89 | 2.49 | 2.19 | 1.62 | 0.01 | 0.43 | 0 | 0 | 0.01 |
| 3.45 | 0.77 | 1.86 | 2.04 | 1.52 | 1.41 | 0.01 | 0.37 | 0.02 | 0.01 | 0.06 |
| 3.55 | 1.22 | 1.92 | 1.39 | 1.09 | 1.11 | 0.01 | 0.30 | 0.09 | 0.03 | 0.21 |
| 3.65 | 1.60 | 1.81 | 0.98 | 0.76 | 1.02 | 0.01 | 0.26 | 0.22 | 0.12 | 0.61 |
| 3.75 | 2.08 | 1.64 | 0.64 | 0.46 | 1.12 | 0.03 | 0.25 | 0.74 | 0.34 | 1.35 |
| 3.85 | 2.48 | 1.40 | 0.39 | 0.30 | 1.36 | 0.05 | 0.28 | 1.84 | 0.70 | 2.31 |
| 3.95 | 2.89 | 1.11 | 0.24 | 0.16 | 1.68 | 0.08 | 0.30 | 3.55 | 1.29 | 3.69 |
| 4.05 | 3.12 | 0.92 | 0.13 | 0.12 | 1.99 | 0.16 | 0.33 | 5.29 | 2.02 | 4.85 |
| 4.15 | 3.08 | 0.73 | 0.07 | 0.08 | 2.30 | 0.25 | 0.39 | 6.25 | 2.52 | 5.33 |
| 4.25 | 2.97 | 0.49 | 0.06 | 0.09 | 2.09 | 0.41 | 0.40 | 5.83 | 2.88 | 4.93 |
| 4.35 | 2.55 | 0.36 | 0.05 | 0.12 | 1.75 | 0.71 | 0.49 | 4.26 | 2.71 | 4.09 |
| 4.45 | 2.26 | 0.30 | 0.09 | 0.15 | 1.29 | 1.09 | 0.59 | 2.58 | 2.27 | 2.80 |
| 4.55 | 1.67 | 0.32 | 0.16 | 0.25 | 0.87 | 1.53 | 0.72 | 1.41 | 1.82 | 1.92 |
| 4.65 | 1.30 | 0.40 | 0.28 | 0.40 | 0.61 | 2.07 | 0.92 | 0.88 | 1.52 | 1.18 |
| 4.75 | 0.94 | 0.60 | 0.43 | 0.57 | 0.47 | 2.41 | 1.16 | 0.61 | 1.30 | 0.86 |
| 4.85 | 0.65 | 0.82 | 0.58 | 0.71 | 0.48 | 2.50 | 1.39 | 0.53 | 1.11 | 0.57 |
| 4.95 | 0.46 | 1.10 | 0.88 | 0.88 | 0.50 | 2.36 | 1.59 | 0.43 | 0.91 | 0.42 |
| 5.05 | 0.26 | 1.35 | 1.12 | 1.06 | 0.56 | 1.95 | 1.77 | 0.30 | 0.61 | 0.21 |
| 5.15 | 0.11 | 1.58 | 1.20 | 1.10 | 0.68 | 1.47 | 1.70 | 0.22 | 0.47 | 0.12 |
| 5.25 | 0.09 | 1.75 | 1.26 | 1.16 | 0.68 | 0.98 | 1.56 | 0.15 | 0.32 | 0.07 |
| 5.35 | 0.03 | 1.83 | 1.27 | 1.07 | 0.69 | 0.59 | 1.40 | 0.08 | 0.30 | 0.03 |
| 5.45 | 0.03 | 1.75 | 1.24 | 1.05 | 0.68 | 0.40 | 1.14 | 0.04 | 0.34 | 0.02 |
| 5.55 | 0.01 | 1.65 | 1.18 | 0.95 | 0.63 | 0.29 | 0.94 | 0.02 | 0.48 | 0.04 |
| 5.65 | 0.01 | 1.49 | 1.12 | 0.90 | 0.59 | 0.27 | 0.83 | 0.03 | 0.69 | 0.05 |
| 5.75 | 0.01 | 1.22 | 1.07 | 0.94 | 0.51 | 0.32 | 0.85 | 0.05 | 1.00 | 0.09 |
| 5.85 | 0.01 | 1.05 | 1.14 | 0.96 | 0.47 | 0.41 | 0.89 | 0.07 | 1.23 | 0.15 |
| 5.95 | 0.01 | 0.87 | 1.09 | 1.08 | 0.46 | 0.61 | 1.04 | 0.13 | 1.39 | 0.23 |

At 1325 K:

| r (Å) | Na–Na | Na–Zn | Na–As | Na–Se | Zn–Zn | Zn–As | Zn–Se | As–As | As–Se | Se–Se |
| --- | --- | --- | --- | --- | --- | --- | --- | --- | --- | --- |
| 2.05 | 0 | 0 | 0 | 0 | 0 | 0.03 | 0 | 0 | 0 | 0 |
| 2.15 | 0 | 0 | 0 | 0 | 0 | 0.54 | 0.19 | 0 | 0 | 0 |
| 2.25 | 0 | 0 | 0 | 0 | 0 | 3.04 | 1.04 | 0 | 0 | 0 |
| 2.35 | 0 | 0 | 0 | 0.04 | 0.02 | 6.67 | 2.80 | 0 | 0 | 0 |
| 2.45 | 0 | 0.02 | 0.06 | 0.28 | 0.06 | 7.87 | 4.02 | 0 | 0 | 0 |
| 2.55 | 0.01 | 0.04 | 0.31 | 0.82 | 0.17 | 5.88 | 4.04 | 0 | 0 | 0 |
| 2.65 | 0.02 | 0.10 | 0.87 | 1.65 | 0.38 | 3.18 | 3.16 | 0 | 0 | 0 |
| 2.75 | 0.03 | 0.22 | 1.67 | 2.66 | 0.69 | 1.59 | 2.34 | 0 | 0 | 0 |
| 2.85 | 0.03 | 0.42 | 2.37 | 3.25 | 1.06 | 0.67 | 1.58 | 0 | 0 | 0 |
| 2.95 | 0.06 | 0.68 | 2.91 | 3.54 | 1.32 | 0.26 | 1.21 | 0 | 0 | 0 |
| 3.05 | 0.19 | 0.97 | 3.21 | 3.31 | 1.54 | 0.13 | 0.90 | 0 | 0 | 0 |
| 3.15 | 0.27 | 1.24 | 3.00 | 2.91 | 1.63 | 0.05 | 0.65 | 0 | 0 | 0.01 |
| 3.25 | 0.48 | 1.52 | 2.74 | 2.43 | 1.61 | 0.03 | 0.54 | 0 | 0 | 0.01 |
| 3.35 | 0.78 | 1.71 | 2.41 | 2.00 | 1.54 | 0.02 | 0.48 | 0.01 | 0.01 | 0.07 |
| 3.45 | 0.90 | 1.78 | 1.91 | 1.55 | 1.38 | 0.02 | 0.43 | 0.06 | 0.04 | 0.13 |
| 3.55 | 1.43 | 1.79 | 1.58 | 1.18 | 1.23 | 0.03 | 0.36 | 0.14 | 0.09 | 0.38 |
| 3.65 | 1.70 | 1.77 | 1.18 | 0.83 | 1.23 | 0.04 | 0.33 | 0.37 | 0.19 | 0.79 |
| 3.75 | 2.13 | 1.66 | 0.85 | 0.66 | 1.23 | 0.06 | 0.31 | 1.02 | 0.48 | 1.52 |
| 3.85 | 2.38 | 1.53 | 0.57 | 0.43 | 1.41 | 0.09 | 0.29 | 1.89 | 0.85 | 2.39 |
| 3.95 | 2.52 | 1.27 | 0.39 | 0.34 | 1.63 | 0.15 | 0.30 | 3.15 | 1.50 | 3.41 |
| 4.05 | 2.63 | 1.07 | 0.26 | 0.23 | 1.86 | 0.22 | 0.33 | 4.48 | 1.89 | 4.14 |
| 4.15 | 2.63 | 0.90 | 0.20 | 0.20 | 1.94 | 0.35 | 0.38 | 5.40 | 2.50 | 4.59 |
| 4.25 | 2.54 | 0.69 | 0.13 | 0.19 | 1.86 | 0.51 | 0.42 | 5.40 | 2.58 | 4.56 |
| 4.35 | 2.30 | 0.58 | 0.14 | 0.20 | 1.63 | 0.79 | 0.50 | 4.45 | 2.47 | 3.89 |
| 4.45 | 2.00 | 0.46 | 0.16 | 0.26 | 1.36 | 1.11 | 0.60 | 3.07 | 2.23 | 3.08 |
| 4.55 | 1.74 | 0.44 | 0.21 | 0.30 | 1.02 | 1.44 | 0.73 | 2.03 | 1.77 | 2.23 |
| 4.65 | 1.45 | 0.46 | 0.29 | 0.42 | 0.81 | 1.75 | 0.94 | 1.23 | 1.35 | 1.58 |
| 4.75 | 1.09 | 0.60 | 0.46 | 0.58 | 0.67 | 2.08 | 1.14 | 0.72 | 1.12 | 1.02 |
| 4.85 | 0.89 | 0.78 | 0.61 | 0.66 | 0.58 | 2.20 | 1.33 | 0.59 | 0.96 | 0.72 |
| 4.95 | 0.63 | 0.98 | 0.73 | 0.81 | 0.53 | 2.11 | 1.50 | 0.47 | 0.74 | 0.48 |
| 5.05 | 0.45 | 1.23 | 0.93 | 0.90 | 0.56 | 1.84 | 1.62 | 0.37 | 0.60 | 0.33 |
| 5.15 | 0.26 | 1.42 | 1.03 | 0.97 | 0.61 | 1.53 | 1.65 | 0.27 | 0.49 | 0.23 |
| 5.25 | 0.20 | 1.52 | 1.19 | 1.01 | 0.64 | 1.18 | 1.56 | 0.17 | 0.42 | 0.15 |
| 5.35 | 0.11 | 1.58 | 1.16 | 0.98 | 0.65 | 0.82 | 1.44 | 0.10 | 0.45 | 0.07 |
| 5.45 | 0.07 | 1.53 | 1.19 | 1.00 | 0.64 | 0.62 | 1.25 | 0.06 | 0.51 | 0.06 |
| 5.55 | 0.06 | 1.45 | 1.24 | 0.98 | 0.62 | 0.43 | 1.09 | 0.05 | 0.66 | 0.06 |
| 5.65 | 0.04 | 1.35 | 1.22 | 0.99 | 0.56 | 0.37 | 0.99 | 0.04 | 0.88 | 0.07 |
| 5.75 | 0.03 | 1.23 | 1.20 | 0.94 | 0.56 | 0.39 | 0.92 | 0.06 | 1.09 | 0.12 |
| 5.85 | 0.04 | 1.10 | 1.17 | 1.06 | 0.49 | 0.45 | 0.91 | 0.09 | 1.27 | 0.16 |
| 5.95 | 0.06 | 1.03 | 1.21 | 1.12 | 0.48 | 0.65 | 0.97 | 0.12 | 1.42 | 0.18 |

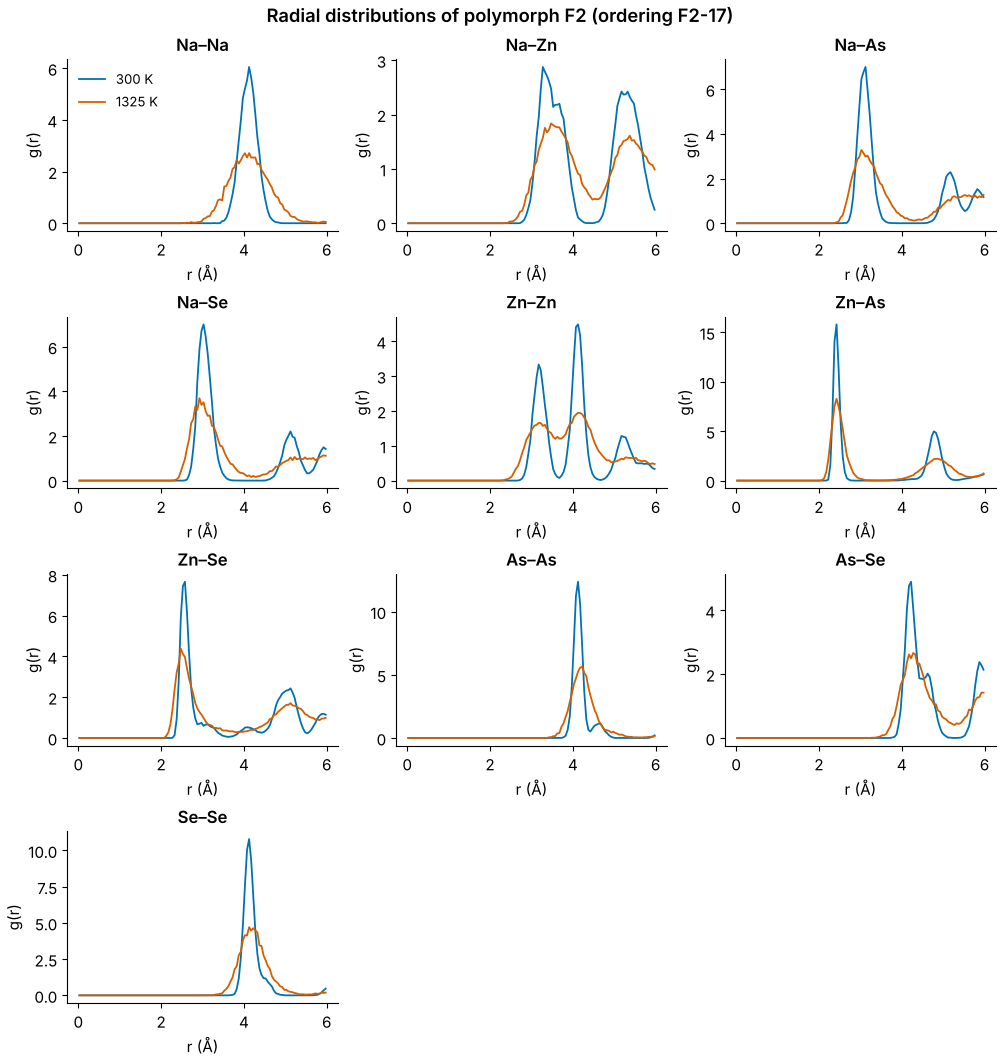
The radial distribution of each pair of elements in polymorph F2 (ordering F2-17), at 300 and 1325 K.

The number of neighbours is the integral of 4πr²ρ g(r) out to the minimum after the first peak, on the finer steps. A peak under 0.8 doesn't count, and a pair is left out unless g(r), smoothed, then falls to under 1 and under 0.6 of the peak within the range gathered.

| T (K) | Pair | Peak (Å) | Height | Minimum (Å) | Of the second round the first | Of the first round the second |
| --- | --- | --- | --- | --- | --- | --- |
| 300 | Na–Na | 4.12 | 6.0 | 5.05 | 6.00 | 6.00 |
| 550 | Na–Na | 4.17 | 4.5 | 5.45 | 6.00 | 6.00 |
| 800 | Na–Na | 4.12 | 3.7 | 5.75 | 6.00 | 6.00 |
| 1075 | Na–Na | 4.12 | 3.2 | 5.75 | 6.00 | 6.00 |
| 1325 | Na–Na | 4.12 | 2.7 | 5.80 | 6.00 | 6.00 |
| 300 | Na–Zn | 3.28 | 2.9 | 4.45 | 5.67 | 2.83 |
| 550 | Na–Zn | 3.43 | 2.5 | 4.45 | 5.66 | 2.83 |
| 800 | Na–Zn | 3.43 | 2.2 | 4.50 | 5.68 | 2.84 |
| 1075 | Na–Zn | 3.38 | 2.0 | 4.50 | 5.64 | 2.82 |
| 1325 | Na–Zn | 3.48 | 1.8 | 4.60 | 5.99 | 3.00 |
| 300 | Na–As | 3.12 | 7.0 | 4.05 | 3.00 | 3.00 |
| 550 | Na–As | 3.08 | 5.1 | 4.25 | 3.00 | 3.00 |
| 800 | Na–As | 3.12 | 4.3 | 4.25 | 3.00 | 3.00 |
| 1075 | Na–As | 3.03 | 3.7 | 4.30 | 3.00 | 3.00 |
| 1325 | Na–As | 3.03 | 3.3 | 4.30 | 2.99 | 2.99 |
| 300 | Na–Se | 3.03 | 7.0 | 4.10 | 3.00 | 3.00 |
| 550 | Na–Se | 3.03 | 5.2 | 4.15 | 3.00 | 3.00 |
| 800 | Na–Se | 3.03 | 4.6 | 4.15 | 3.00 | 3.00 |
| 1075 | Na–Se | 2.93 | 4.1 | 4.20 | 3.00 | 3.00 |
| 1325 | Na–Se | 2.93 | 3.7 | 4.30 | 3.03 | 3.03 |
| 300 | Zn–Zn | 3.18 | 3.3 | 3.70 | 3.01 | 3.01 |
| 550 | Zn–Zn | 3.18 | 2.4 | 3.70 | 3.05 | 3.05 |
| 800 | Zn–Zn | 3.23 | 2.1 | 3.70 | 3.07 | 3.07 |
| 300 | Zn–As | 2.43 | 15.8 | 3.00 | 2.00 | 4.00 |
| 550 | Zn–As | 2.43 | 12.8 | 3.40 | 2.00 | 4.00 |
| 800 | Zn–As | 2.43 | 10.5 | 3.25 | 2.00 | 4.00 |
| 1075 | Zn–As | 2.43 | 9.0 | 3.40 | 2.00 | 4.00 |
| 1325 | Zn–As | 2.43 | 8.3 | 3.45 | 2.00 | 4.00 |
| 300 | Zn–Se | 2.58 | 7.7 | 3.65 | 1.92 | 3.84 |
| 550 | Zn–Se | 2.58 | 6.0 | 3.65 | 1.91 | 3.83 |
| 800 | Zn–Se | 2.58 | 5.1 | 3.75 | 1.94 | 3.87 |
| 1075 | Zn–Se | 2.53 | 4.7 | 3.70 | 1.91 | 3.83 |
| 1325 | Zn–Se | 2.48 | 4.4 | 3.90 | 1.99 | 3.99 |
| 300 | As–As | 4.12 | 12.4 | 5.35 | 7.00 | 7.00 |
| 550 | As–As | 4.12 | 9.3 | 5.55 | 7.00 | 7.00 |
| 800 | As–As | 4.12 | 7.3 | 5.55 | 7.00 | 7.00 |
| 1075 | As–As | 4.12 | 6.3 | 5.60 | 7.00 | 7.00 |
| 1325 | As–As | 4.23 | 5.6 | 5.65 | 7.00 | 7.00 |
| 300 | As–Se | 4.23 | 4.9 | 5.30 | 5.00 | 5.00 |
| 550 | As–Se | 4.28 | 3.8 | 5.35 | 5.00 | 5.00 |
| 800 | As–Se | 4.23 | 3.3 | 5.35 | 5.01 | 5.01 |
| 1075 | As–Se | 4.28 | 2.9 | 5.35 | 4.97 | 4.97 |
| 1325 | As–Se | 4.28 | 2.7 | 5.30 | 4.66 | 4.66 |
| 300 | Se–Se | 4.12 | 10.8 | 5.15 | 7.00 | 7.00 |
| 550 | Se–Se | 4.12 | 7.9 | 5.45 | 7.00 | 7.00 |
| 800 | Se–Se | 4.17 | 6.2 | 5.35 | 7.00 | 7.00 |
| 1075 | Se–Se | 4.17 | 5.5 | 5.45 | 7.00 | 7.00 |
| 1325 | Se–Se | 4.12 | 4.7 | 5.55 | 7.00 | 7.00 |

#### Vibrational spectra

Each element's spectrum is the power of the Fourier transform of its velocities, in overlapping windows of 4 ps, with the frequencies corrected for the time step. For comparison the 1440 harmonic modes of the same box were found at 0 K by finite displacements, up to 8.6 THz, and none is imaginary beyond 0.3i THz. The difference between the two is from expansion and anharmonic motion.

The spectrum of Na in 1/THz, smoothed by a Gaussian of σ = 0.15 THz, up to 9.9 THz and without the empty rows:

| THz | Harmonic | 300 K | 550 K | 800 K | 1075 K | 1325 K |
| --- | --- | --- | --- | --- | --- | --- |
| 0.12 | 0.002 | 0.000 | 0.001 | 0.001 | 0.002 | 0.003 |
| 0.38 | 0.003 | 0.001 | 0.002 | 0.002 | 0.003 | 0.005 |
| 0.62 | 0.003 | 0.003 | 0.003 | 0.004 | 0.005 | 0.008 |
| 0.88 | 0.003 | 0.005 | 0.006 | 0.007 | 0.010 | 0.015 |
| 1.12 | 0.012 | 0.017 | 0.018 | 0.020 | 0.025 | 0.031 |
| 1.38 | 0.043 | 0.035 | 0.034 | 0.035 | 0.041 | 0.046 |
| 1.62 | 0.033 | 0.039 | 0.041 | 0.043 | 0.050 | 0.059 |
| 1.88 | 0.028 | 0.037 | 0.046 | 0.052 | 0.062 | 0.075 |
| 2.12 | 0.036 | 0.040 | 0.050 | 0.058 | 0.073 | 0.092 |
| 2.38 | 0.026 | 0.042 | 0.056 | 0.065 | 0.093 | 0.119 |
| 2.62 | 0.038 | 0.058 | 0.082 | 0.093 | 0.134 | 0.162 |
| 2.88 | 0.047 | 0.092 | 0.124 | 0.139 | 0.183 | 0.214 |
| 3.12 | 0.084 | 0.149 | 0.193 | 0.207 | 0.251 | 0.263 |
| 3.38 | 0.160 | 0.289 | 0.312 | 0.303 | 0.334 | 0.309 |
| 3.62 | 0.459 | 0.450 | 0.420 | 0.382 | 0.380 | 0.340 |
| 3.88 | 0.609 | 0.490 | 0.450 | 0.405 | 0.372 | 0.330 |
| 4.12 | 0.541 | 0.455 | 0.417 | 0.383 | 0.336 | 0.294 |
| 4.38 | 0.475 | 0.408 | 0.351 | 0.335 | 0.287 | 0.258 |
| 4.62 | 0.388 | 0.331 | 0.289 | 0.283 | 0.246 | 0.227 |
| 4.88 | 0.267 | 0.260 | 0.246 | 0.244 | 0.211 | 0.199 |
| 5.12 | 0.283 | 0.214 | 0.206 | 0.205 | 0.173 | 0.172 |
| 5.38 | 0.183 | 0.159 | 0.155 | 0.158 | 0.139 | 0.143 |
| 5.62 | 0.084 | 0.102 | 0.109 | 0.118 | 0.113 | 0.116 |
| 5.88 | 0.026 | 0.071 | 0.085 | 0.093 | 0.092 | 0.094 |
| 6.12 | 0.042 | 0.062 | 0.072 | 0.076 | 0.075 | 0.076 |
| 6.38 | 0.056 | 0.053 | 0.057 | 0.061 | 0.059 | 0.063 |
| 6.62 | 0.023 | 0.036 | 0.040 | 0.048 | 0.046 | 0.051 |
| 6.88 | 0.007 | 0.022 | 0.029 | 0.038 | 0.038 | 0.041 |
| 7.12 | 0.007 | 0.016 | 0.022 | 0.029 | 0.031 | 0.033 |
| 7.38 | 0.010 | 0.012 | 0.016 | 0.023 | 0.025 | 0.026 |
| 7.62 | 0.004 | 0.009 | 0.013 | 0.018 | 0.019 | 0.020 |
| 7.88 | 0.002 | 0.009 | 0.011 | 0.013 | 0.014 | 0.016 |
| 8.12 | 0.005 | 0.007 | 0.008 | 0.009 | 0.011 | 0.013 |
| 8.38 | 0.005 | 0.005 | 0.005 | 0.007 | 0.009 | 0.011 |
| 8.62 | 0.001 | 0.003 | 0.004 | 0.006 | 0.007 | 0.009 |
| 8.88 | 0.000 | 0.002 | 0.003 | 0.004 | 0.006 | 0.008 |
| 9.12 | 0.000 | 0.001 | 0.002 | 0.004 | 0.005 | 0.006 |
| 9.38 | 0.000 | 0.001 | 0.002 | 0.003 | 0.004 | 0.005 |
| 9.62 | 0.000 | 0.001 | 0.002 | 0.003 | 0.004 | 0.005 |
| 9.88 | 0.000 | 0.001 | 0.001 | 0.002 | 0.003 | 0.004 |

The spectrum of Zn in 1/THz, smoothed by a Gaussian of σ = 0.15 THz, up to 9.9 THz and without the empty rows:

| THz | Harmonic | 300 K | 550 K | 800 K | 1075 K | 1325 K |
| --- | --- | --- | --- | --- | --- | --- |
| 0.12 | 0.006 | 0.002 | 0.003 | 0.003 | 0.006 | 0.010 |
| 0.38 | 0.008 | 0.005 | 0.008 | 0.009 | 0.013 | 0.020 |
| 0.62 | 0.009 | 0.011 | 0.015 | 0.018 | 0.023 | 0.034 |
| 0.88 | 0.015 | 0.025 | 0.030 | 0.036 | 0.048 | 0.072 |
| 1.12 | 0.079 | 0.094 | 0.098 | 0.105 | 0.130 | 0.156 |
| 1.38 | 0.311 | 0.230 | 0.222 | 0.209 | 0.226 | 0.230 |
| 1.62 | 0.302 | 0.281 | 0.274 | 0.252 | 0.255 | 0.255 |
| 1.88 | 0.161 | 0.230 | 0.253 | 0.260 | 0.265 | 0.268 |
| 2.12 | 0.191 | 0.230 | 0.262 | 0.269 | 0.258 | 0.256 |
| 2.38 | 0.258 | 0.245 | 0.250 | 0.239 | 0.223 | 0.231 |
| 2.62 | 0.227 | 0.213 | 0.218 | 0.212 | 0.212 | 0.221 |
| 2.88 | 0.170 | 0.180 | 0.186 | 0.191 | 0.192 | 0.192 |
| 3.12 | 0.135 | 0.128 | 0.131 | 0.142 | 0.149 | 0.151 |
| 3.38 | 0.038 | 0.089 | 0.104 | 0.116 | 0.124 | 0.124 |
| 3.62 | 0.076 | 0.097 | 0.109 | 0.115 | 0.112 | 0.109 |
| 3.88 | 0.099 | 0.104 | 0.113 | 0.111 | 0.108 | 0.102 |
| 4.12 | 0.081 | 0.118 | 0.118 | 0.113 | 0.108 | 0.099 |
| 4.38 | 0.154 | 0.133 | 0.120 | 0.115 | 0.106 | 0.097 |
| 4.62 | 0.168 | 0.127 | 0.120 | 0.114 | 0.103 | 0.096 |
| 4.88 | 0.123 | 0.135 | 0.123 | 0.109 | 0.099 | 0.093 |
| 5.12 | 0.153 | 0.140 | 0.114 | 0.097 | 0.094 | 0.091 |
| 5.38 | 0.165 | 0.109 | 0.091 | 0.087 | 0.092 | 0.089 |
| 5.62 | 0.099 | 0.074 | 0.077 | 0.083 | 0.091 | 0.090 |
| 5.88 | 0.035 | 0.072 | 0.080 | 0.086 | 0.089 | 0.092 |
| 6.12 | 0.083 | 0.088 | 0.085 | 0.086 | 0.092 | 0.097 |
| 6.38 | 0.114 | 0.086 | 0.077 | 0.087 | 0.100 | 0.104 |
| 6.62 | 0.069 | 0.065 | 0.072 | 0.096 | 0.105 | 0.105 |
| 6.88 | 0.021 | 0.067 | 0.085 | 0.109 | 0.108 | 0.096 |
| 7.12 | 0.049 | 0.088 | 0.098 | 0.114 | 0.102 | 0.082 |
| 7.38 | 0.115 | 0.094 | 0.106 | 0.111 | 0.086 | 0.065 |
| 7.62 | 0.050 | 0.114 | 0.111 | 0.091 | 0.062 | 0.048 |
| 7.88 | 0.112 | 0.127 | 0.090 | 0.056 | 0.041 | 0.035 |
| 8.12 | 0.160 | 0.093 | 0.051 | 0.031 | 0.028 | 0.027 |
| 8.38 | 0.122 | 0.044 | 0.024 | 0.019 | 0.021 | 0.022 |
| 8.62 | 0.035 | 0.016 | 0.013 | 0.015 | 0.017 | 0.018 |
| 8.88 | 0.004 | 0.007 | 0.010 | 0.012 | 0.014 | 0.015 |
| 9.12 | 0.000 | 0.005 | 0.008 | 0.010 | 0.011 | 0.013 |
| 9.38 | 0.000 | 0.005 | 0.007 | 0.008 | 0.010 | 0.011 |
| 9.62 | 0.000 | 0.004 | 0.005 | 0.007 | 0.008 | 0.009 |
| 9.88 | 0.000 | 0.003 | 0.004 | 0.006 | 0.007 | 0.008 |

The spectrum of As in 1/THz, smoothed by a Gaussian of σ = 0.15 THz, up to 9.9 THz and without the empty rows:

| THz | Harmonic | 300 K | 550 K | 800 K | 1075 K | 1325 K |
| --- | --- | --- | --- | --- | --- | --- |
| 0.12 | 0.006 | 0.002 | 0.003 | 0.003 | 0.006 | 0.009 |
| 0.38 | 0.009 | 0.005 | 0.008 | 0.008 | 0.011 | 0.017 |
| 0.62 | 0.010 | 0.011 | 0.013 | 0.014 | 0.015 | 0.023 |
| 0.88 | 0.015 | 0.019 | 0.023 | 0.023 | 0.028 | 0.044 |
| 1.12 | 0.033 | 0.057 | 0.065 | 0.064 | 0.079 | 0.096 |
| 1.38 | 0.124 | 0.126 | 0.134 | 0.121 | 0.135 | 0.137 |
| 1.62 | 0.188 | 0.160 | 0.161 | 0.145 | 0.149 | 0.152 |
| 1.88 | 0.179 | 0.171 | 0.178 | 0.177 | 0.167 | 0.169 |
| 2.12 | 0.205 | 0.182 | 0.197 | 0.195 | 0.168 | 0.160 |
| 2.38 | 0.166 | 0.152 | 0.159 | 0.151 | 0.134 | 0.133 |
| 2.62 | 0.109 | 0.112 | 0.120 | 0.118 | 0.119 | 0.122 |
| 2.88 | 0.090 | 0.102 | 0.106 | 0.106 | 0.110 | 0.113 |
| 3.12 | 0.090 | 0.081 | 0.082 | 0.085 | 0.095 | 0.102 |
| 3.38 | 0.030 | 0.065 | 0.075 | 0.083 | 0.092 | 0.094 |
| 3.62 | 0.074 | 0.082 | 0.087 | 0.088 | 0.090 | 0.091 |
| 3.88 | 0.104 | 0.087 | 0.087 | 0.083 | 0.090 | 0.097 |
| 4.12 | 0.081 | 0.080 | 0.086 | 0.082 | 0.098 | 0.106 |
| 4.38 | 0.070 | 0.076 | 0.089 | 0.089 | 0.105 | 0.112 |
| 4.62 | 0.071 | 0.080 | 0.095 | 0.100 | 0.109 | 0.117 |
| 4.88 | 0.074 | 0.100 | 0.103 | 0.106 | 0.110 | 0.123 |
| 5.12 | 0.128 | 0.109 | 0.100 | 0.103 | 0.116 | 0.130 |
| 5.38 | 0.106 | 0.090 | 0.090 | 0.104 | 0.131 | 0.143 |
| 5.62 | 0.063 | 0.080 | 0.102 | 0.122 | 0.147 | 0.157 |
| 5.88 | 0.038 | 0.116 | 0.137 | 0.147 | 0.154 | 0.167 |
| 6.12 | 0.177 | 0.165 | 0.150 | 0.155 | 0.163 | 0.178 |
| 6.38 | 0.208 | 0.159 | 0.132 | 0.156 | 0.177 | 0.189 |
| 6.62 | 0.125 | 0.117 | 0.126 | 0.172 | 0.191 | 0.190 |
| 6.88 | 0.042 | 0.120 | 0.154 | 0.197 | 0.203 | 0.179 |
| 7.12 | 0.084 | 0.158 | 0.185 | 0.223 | 0.201 | 0.151 |
| 7.38 | 0.209 | 0.183 | 0.220 | 0.235 | 0.169 | 0.113 |
| 7.62 | 0.097 | 0.247 | 0.248 | 0.193 | 0.118 | 0.079 |
| 7.88 | 0.241 | 0.293 | 0.203 | 0.114 | 0.073 | 0.055 |
| 8.12 | 0.369 | 0.216 | 0.110 | 0.056 | 0.045 | 0.040 |
| 8.38 | 0.287 | 0.097 | 0.046 | 0.031 | 0.031 | 0.030 |
| 8.62 | 0.083 | 0.031 | 0.022 | 0.022 | 0.023 | 0.024 |
| 8.88 | 0.010 | 0.012 | 0.015 | 0.017 | 0.018 | 0.019 |
| 9.12 | 0.000 | 0.008 | 0.012 | 0.014 | 0.015 | 0.016 |
| 9.38 | 0.000 | 0.006 | 0.009 | 0.011 | 0.013 | 0.014 |
| 9.62 | 0.000 | 0.005 | 0.007 | 0.009 | 0.011 | 0.012 |
| 9.88 | 0.000 | 0.004 | 0.006 | 0.007 | 0.010 | 0.010 |

The spectrum of Se in 1/THz, smoothed by a Gaussian of σ = 0.15 THz, up to 9.9 THz and without the empty rows:

| THz | Harmonic | 300 K | 550 K | 800 K | 1075 K | 1325 K |
| --- | --- | --- | --- | --- | --- | --- |
| 0.12 | 0.007 | 0.002 | 0.004 | 0.004 | 0.006 | 0.010 |
| 0.38 | 0.009 | 0.005 | 0.008 | 0.009 | 0.012 | 0.019 |
| 0.62 | 0.010 | 0.011 | 0.014 | 0.016 | 0.018 | 0.027 |
| 0.88 | 0.015 | 0.019 | 0.023 | 0.025 | 0.031 | 0.051 |
| 1.12 | 0.032 | 0.054 | 0.063 | 0.067 | 0.085 | 0.104 |
| 1.38 | 0.140 | 0.126 | 0.131 | 0.126 | 0.143 | 0.150 |
| 1.62 | 0.188 | 0.165 | 0.162 | 0.158 | 0.167 | 0.176 |
| 1.88 | 0.158 | 0.171 | 0.179 | 0.192 | 0.197 | 0.208 |
| 2.12 | 0.175 | 0.183 | 0.199 | 0.209 | 0.210 | 0.222 |
| 2.38 | 0.173 | 0.179 | 0.187 | 0.194 | 0.205 | 0.227 |
| 2.62 | 0.197 | 0.182 | 0.190 | 0.205 | 0.229 | 0.240 |
| 2.88 | 0.187 | 0.186 | 0.192 | 0.219 | 0.238 | 0.231 |
| 3.12 | 0.127 | 0.144 | 0.157 | 0.192 | 0.211 | 0.202 |
| 3.38 | 0.039 | 0.107 | 0.144 | 0.178 | 0.199 | 0.188 |
| 3.62 | 0.079 | 0.136 | 0.187 | 0.216 | 0.214 | 0.198 |
| 3.88 | 0.125 | 0.223 | 0.268 | 0.266 | 0.240 | 0.214 |
| 4.12 | 0.210 | 0.357 | 0.339 | 0.290 | 0.253 | 0.219 |
| 4.38 | 0.499 | 0.423 | 0.337 | 0.275 | 0.240 | 0.207 |
| 4.62 | 0.557 | 0.346 | 0.280 | 0.245 | 0.210 | 0.188 |
| 4.88 | 0.293 | 0.262 | 0.234 | 0.209 | 0.178 | 0.164 |
| 5.12 | 0.209 | 0.228 | 0.192 | 0.165 | 0.143 | 0.133 |
| 5.38 | 0.291 | 0.168 | 0.135 | 0.118 | 0.108 | 0.105 |
| 5.62 | 0.172 | 0.093 | 0.086 | 0.082 | 0.081 | 0.084 |
| 5.88 | 0.035 | 0.050 | 0.057 | 0.060 | 0.062 | 0.069 |
| 6.12 | 0.012 | 0.036 | 0.043 | 0.047 | 0.050 | 0.057 |
| 6.38 | 0.024 | 0.031 | 0.035 | 0.038 | 0.042 | 0.047 |
| 6.62 | 0.017 | 0.022 | 0.026 | 0.031 | 0.034 | 0.038 |
| 6.88 | 0.003 | 0.014 | 0.020 | 0.024 | 0.027 | 0.032 |
| 7.12 | 0.003 | 0.010 | 0.016 | 0.020 | 0.023 | 0.027 |
| 7.38 | 0.004 | 0.008 | 0.013 | 0.017 | 0.020 | 0.022 |
| 7.62 | 0.001 | 0.007 | 0.012 | 0.015 | 0.017 | 0.018 |
| 7.88 | 0.000 | 0.008 | 0.011 | 0.013 | 0.014 | 0.015 |
| 8.12 | 0.002 | 0.008 | 0.009 | 0.010 | 0.012 | 0.013 |
| 8.38 | 0.002 | 0.006 | 0.007 | 0.009 | 0.010 | 0.011 |
| 8.62 | 0.001 | 0.005 | 0.006 | 0.007 | 0.009 | 0.010 |
| 8.88 | 0.000 | 0.004 | 0.005 | 0.006 | 0.007 | 0.008 |
| 9.12 | 0.000 | 0.003 | 0.004 | 0.005 | 0.006 | 0.007 |
| 9.38 | 0.000 | 0.002 | 0.004 | 0.005 | 0.005 | 0.007 |
| 9.62 | 0.000 | 0.002 | 0.003 | 0.004 | 0.005 | 0.005 |
| 9.88 | 0.000 | 0.002 | 0.002 | 0.003 | 0.004 | 0.005 |

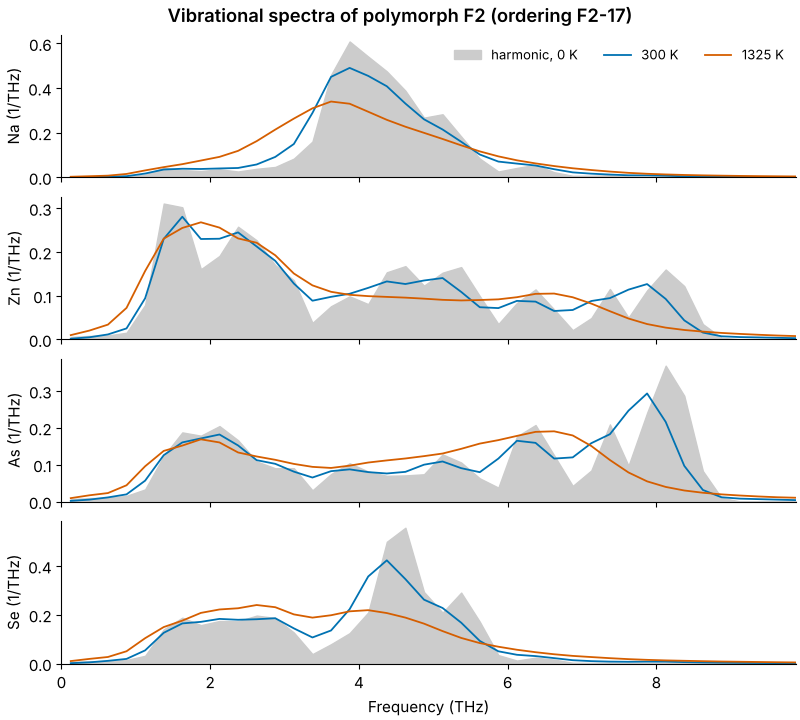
Each element's vibrational spectrum in polymorph F2 (ordering F2-17), from its velocities at 300 and 1325 K, over the harmonic spectrum of the same box at 0 K (grey). Each curve has an area of 1.

Each element's mean frequency is the first moment of its spectrum before smoothing, from 0.2 THz to a quarter above the highest harmonic mode. Broad tails count in it, so it can rise while the peaks fall. The table has it in THz, with the error from the scatter between parts of the run, and its change from the harmonic one.

| Element | Harmonic | 300 K | 550 K | 800 K | 1075 K | 1325 K |
| --- | --- | --- | --- | --- | --- | --- |
| Na | 4.24 | 4.22 ± 0.01 (−0.4%) | 4.20 ± 0.01 (−0.8%) | 4.24 ± 0.01 (+0.0%) | 4.14 ± 0.01 (−2.3%) | 4.11 ± 0.02 (−3.1%) |
| Zn | 4.10 | 4.04 ± 0.05 (−1.5%) | 3.93 ± 0.02 (−4.2%) | 3.93 ± 0.02 (−4.3%) | 3.85 ± 0.01 (−6.3%) | 3.72 ± 0.03 (−9.3%) |
| As | 5.24 | 5.16 ± 0.05 (−1.4%) | 4.97 ± 0.03 (−5.1%) | 4.95 ± 0.04 (−5.5%) | 4.83 ± 0.03 (−7.8%) | 4.67 ± 0.04 (−10.9%) |
| Se | 3.83 | 3.80 ± 0.01 (−0.8%) | 3.74 ± 0.01 (−2.3%) | 3.70 ± 0.01 (−3.3%) | 3.64 ± 0.02 (−5.0%) | 3.59 ± 0.01 (−6.3%) |

### Over the orderings

Averaged over these orderings, with their spread and their mean error in quadrature, the volume at 300 K is 21.781 ± 0.023 Å³ per atom, the volume's expansion is 64 ± 4 × 10⁻⁶/K and the heat capacity is 3.21 ± 0.06 k per atom.

## Ion migration in NaZn2AsSe, polymorph F2

Barriers to a vacancy's hops by the climbing-image nudged elastic band, and its diffusion by molecular dynamics, in a learned interatomic potential that is given the cell's charge. It asks whether any ion moves easily enough to conduct. Only single vacancies are followed. Interstitials, the cost of making a vacancy, its trapping by dopants, grain boundaries and electronic conduction are left out, and the nuclei are classical. Runs with vacancies were made only for Na, which needn't be the most mobile ion. No barrier was checked in DFT.

Polymorph F2 has several orderings. Those run were F2-56 (45%) and F2-17 (23%), with the shares that they stand for at 300 K, by which the averages are weighted. No run is long enough for the orderings to come to equilibrium, so each keeps the one that it began with unless atoms are seen to move.

### Ordering F2-56

#### The cell

The hops below are between the numbered atoms of the cell as the potential relaxed it.

Relaxed again in the learned potential, the cell has 30 atoms, with a = 4.101, b = 4.101 and c = 44.259 Å, α = 87.3°, β = 92.7° and γ = 120.0°. Its volume is 21.456 Å³ per atom, 2.0% more than in r²SCAN+rVV10. This is the smallest cell with its shortest edges, and all directions below refer to it.

(This table is printed above, under “Molecular dynamics of NaZn2AsSe, polymorph F2”.)

#### Hops of an Na vacancy

Taking out one Na ion leaves a cell of charge -1, by the nominal charges, and that was given to the potential. The box was 3×3×1 cells, with 270 sites and a width of 10.7 Å. All energies are differences at one charge. In Cm the cell's 6 Na sites are of 6 kinds, with 12 distinct hops of up to 6.5 Å. All were calculated. A longer hop, or a way through another element's sites, can be easier, so the barriers below are upper bounds in that respect.

For each hop both ends were relaxed, and a band of seven images between them was relaxed with its highest image climbing to the saddle, until no nudged force was over 0.03 eV/Å. Each band follows, with the moving ion's fractional coordinates. Energies are measured from the lowest point of all the bands, which is the vacancy's lowest form and can lie between two sites. A band can settle on a ridge or fail to converge, so those that failed, and those within 0.25 eV of the highest crossing, were tried twice more from other starts. The lowest is kept.

Hop 1 takes the ion from the site of atom 22 in cell [−1 0 0] to that of atom 22. At the highest image its neighbours are Se at 2.66, As at 2.68, Zn at 2.97, Zn at 3.05, Se at 3.19, Se at 3.22 Å. The tries that converged had saddles at 0.855, 0.856 and 0.852 eV.

| Path (Å) | x | y | z | Energy (eV) |
| --- | --- | --- | --- | --- |
| 0.00 | -0.179 | 0.191 | 0.441 | 0.119 |
| 0.64 | -0.079 | 0.206 | 0.441 | 0.204 |
| 1.28 | 0.065 | 0.239 | 0.440 | 0.466 |
| 1.89 | 0.221 | 0.278 | 0.438 | 0.744 |
| 2.50 | 0.375 | 0.302 | 0.437 | 0.852 |
| 3.12 | 0.507 | 0.275 | 0.438 | 0.723 |
| 3.74 | 0.623 | 0.235 | 0.440 | 0.439 |
| 4.35 | 0.731 | 0.204 | 0.441 | 0.196 |
| 4.95 | 0.810 | 0.190 | 0.441 | 0.120 |

Hop 2 takes the ion from the site of atom 2 in cell [−1 0 0] to that of atom 2. At the highest image its neighbours are Se at 2.68, As at 2.69, Zn at 2.95, Zn at 3.02, Se at 3.15, Se at 3.20 Å. The tries that converged had saddles at 0.729, 0.728 and 0.728 eV.

| Path (Å) | x | y | z | Energy (eV) |
| --- | --- | --- | --- | --- |
| 0.00 | -0.062 | 0.080 | 0.773 | 0.006 |
| 0.59 | 0.040 | 0.106 | 0.772 | 0.083 |
| 1.20 | 0.185 | 0.146 | 0.771 | 0.344 |
| 1.82 | 0.342 | 0.186 | 0.769 | 0.627 |
| 2.45 | 0.501 | 0.213 | 0.768 | 0.728 |
| 3.03 | 0.625 | 0.186 | 0.769 | 0.616 |
| 3.62 | 0.736 | 0.147 | 0.771 | 0.344 |
| 4.22 | 0.840 | 0.106 | 0.772 | 0.086 |
| 4.82 | 0.921 | 0.082 | 0.773 | 0.000 |

Hop 3 takes the ion from the site of atom 7 in cell [−1 0 0] to that of atom 7. At the highest image its neighbours are Se at 2.66, As at 2.68, Zn at 2.99, Zn at 3.05, Se at 3.24, Se at 3.24 Å. The tries that converged had saddles at 0.787, 0.790 and 0.787 eV.

| Path (Å) | x | y | z | Energy (eV) |
| --- | --- | --- | --- | --- |
| 0.00 | -0.122 | 0.136 | 0.607 | 0.062 |
| 0.59 | -0.025 | 0.151 | 0.607 | 0.140 |
| 1.19 | 0.110 | 0.179 | 0.606 | 0.384 |
| 1.80 | 0.263 | 0.214 | 0.604 | 0.668 |
| 2.43 | 0.422 | 0.239 | 0.603 | 0.787 |
| 3.05 | 0.556 | 0.214 | 0.604 | 0.668 |
| 3.67 | 0.675 | 0.179 | 0.606 | 0.382 |
| 4.29 | 0.786 | 0.150 | 0.607 | 0.134 |
| 4.90 | 0.866 | 0.136 | 0.607 | 0.061 |

Hop 4 takes the ion from the site of atom 12 in cell [−1 0 0] to that of atom 12. At the highest image its neighbours are Se at 2.66, As at 2.67, Zn at 3.02, Zn at 3.05, Se at 3.28, Se at 3.29 Å.

| Path (Å) | x | y | z | Energy (eV) |
| --- | --- | --- | --- | --- |
| 0.00 | -0.294 | 0.291 | 0.111 | 0.169 |
| 0.64 | -0.222 | 0.283 | 0.111 | 0.232 |
| 1.28 | -0.108 | 0.261 | 0.112 | 0.472 |
| 1.91 | 0.018 | 0.229 | 0.113 | 0.775 |
| 2.56 | 0.158 | 0.206 | 0.114 | 0.919 |
| 3.20 | 0.319 | 0.228 | 0.113 | 0.786 |
| 3.83 | 0.475 | 0.260 | 0.112 | 0.489 |
| 4.47 | 0.613 | 0.282 | 0.111 | 0.241 |
| 5.11 | 0.696 | 0.291 | 0.111 | 0.168 |

Hop 5 takes the ion from the site of atom 17 in cell [−1 0 0] to that of atom 17. At the highest image its neighbours are Se at 2.68, Se at 2.71, Se at 2.99, Se at 2.99, Na at 3.22, Zn at 3.29 Å. The tries that converged had saddles at 0.630, 0.631 and 0.631 eV.

| Path (Å) | x | y | z | Energy (eV) |
| --- | --- | --- | --- | --- |
| 0.00 | -0.329 | 0.355 | 0.945 | 0.253 |
| 0.64 | -0.225 | 0.383 | 0.944 | 0.304 |
| 1.29 | -0.070 | 0.435 | 0.940 | 0.479 |
| 1.92 | 0.091 | 0.500 | 0.936 | 0.620 |
| 2.55 | 0.246 | 0.554 | 0.933 | 0.630 |
| 3.17 | 0.350 | 0.499 | 0.936 | 0.618 |
| 3.80 | 0.450 | 0.434 | 0.940 | 0.475 |
| 4.45 | 0.556 | 0.383 | 0.944 | 0.302 |
| 5.09 | 0.633 | 0.355 | 0.945 | 0.253 |

Hop 6 takes the ion from the site of atom 27 in cell [−1 0 0] to that of atom 27. At the highest image its neighbours are As at 2.67, As at 2.67, Zn at 2.88, Zn at 2.98, As at 3.45, Na at 3.46 Å.

| Path (Å) | x | y | z | Energy (eV) |
| --- | --- | --- | --- | --- |
| 0.00 | -0.246 | 0.240 | 0.276 | 0.132 |
| 0.69 | -0.159 | 0.245 | 0.276 | 0.221 |
| 1.37 | -0.030 | 0.255 | 0.276 | 0.495 |
| 2.05 | 0.124 | 0.269 | 0.275 | 0.824 |
| 2.70 | 0.285 | 0.279 | 0.275 | 0.969 |
| 3.37 | 0.438 | 0.268 | 0.275 | 0.793 |
| 4.03 | 0.575 | 0.254 | 0.276 | 0.470 |
| 4.67 | 0.687 | 0.245 | 0.276 | 0.217 |
| 5.32 | 0.763 | 0.240 | 0.276 | 0.132 |

Hop 7 takes the ion from the site of atom 22 in cell [−1 −1 0] to that of atom 22. At the highest image its neighbours are Se at 2.66, As at 2.68, Zn at 2.97, Zn at 3.06, Se at 3.20, Se at 3.21 Å. The tries that converged had saddles at 0.856, 0.853 and 0.854 eV.

| Path (Å) | x | y | z | Energy (eV) |
| --- | --- | --- | --- | --- |
| 0.00 | -0.179 | -0.813 | 0.441 | 0.120 |
| 0.62 | -0.087 | -0.735 | 0.441 | 0.191 |
| 1.24 | 0.054 | -0.624 | 0.440 | 0.442 |
| 1.87 | 0.211 | -0.505 | 0.438 | 0.730 |
| 2.49 | 0.370 | -0.372 | 0.437 | 0.853 |
| 3.09 | 0.498 | -0.219 | 0.438 | 0.741 |
| 3.70 | 0.615 | -0.066 | 0.440 | 0.464 |
| 4.31 | 0.724 | 0.074 | 0.441 | 0.209 |
| 4.92 | 0.806 | 0.174 | 0.441 | 0.125 |

Hop 8 takes the ion from the site of atom 27 in cell [0 −1 0] to that of atom 27. At the highest image its neighbours are As at 2.67, As at 2.67, Zn at 2.92, Zn at 2.94, Na at 3.54, As at 3.56 Å.

| Path (Å) | x | y | z | Energy (eV) |
| --- | --- | --- | --- | --- |
| 0.00 | 0.756 | -0.766 | 0.276 | 0.131 |
| 0.69 | 0.758 | -0.685 | 0.276 | 0.212 |
| 1.37 | 0.756 | -0.562 | 0.276 | 0.480 |
| 2.05 | 0.753 | -0.416 | 0.276 | 0.812 |
| 2.72 | 0.752 | -0.259 | 0.276 | 0.969 |
| 3.39 | 0.753 | -0.100 | 0.276 | 0.798 |
| 4.04 | 0.756 | 0.045 | 0.276 | 0.475 |
| 4.69 | 0.758 | 0.164 | 0.276 | 0.220 |
| 5.32 | 0.757 | 0.243 | 0.276 | 0.132 |

Hop 9 takes the ion from the site of atom 2 in cell [−1 −1 0] to that of atom 2. At the highest image its neighbours are Se at 2.68, As at 2.69, Zn at 2.95, Zn at 3.02, Se at 3.13, Se at 3.19 Å. The tries that converged had saddles at 0.730, 0.728 and 0.728 eV.

| Path (Å) | x | y | z | Energy (eV) |
| --- | --- | --- | --- | --- |
| 0.00 | -0.063 | -0.915 | 0.773 | 0.008 |
| 0.58 | 0.035 | -0.841 | 0.772 | 0.080 |
| 1.17 | 0.176 | -0.739 | 0.771 | 0.330 |
| 1.77 | 0.327 | -0.629 | 0.769 | 0.607 |
| 2.37 | 0.481 | -0.503 | 0.768 | 0.728 |
| 2.99 | 0.614 | -0.346 | 0.769 | 0.638 |
| 3.61 | 0.731 | -0.188 | 0.771 | 0.360 |
| 4.23 | 0.838 | -0.039 | 0.772 | 0.088 |
| 4.86 | 0.919 | 0.066 | 0.773 | 0.008 |

Hop 10 takes the ion from the site of atom 7 in cell [−1 −1 0] to that of atom 7. At the highest image its neighbours are Se at 2.67, As at 2.68, Zn at 2.99, Zn at 3.05, Se at 3.23, Se at 3.24 Å. The tries that converged had saddles at 0.791, 0.787 and 0.788 eV.

| Path (Å) | x | y | z | Energy (eV) |
| --- | --- | --- | --- | --- |
| 0.00 | -0.123 | -0.866 | 0.607 | 0.061 |
| 0.62 | -0.035 | -0.789 | 0.607 | 0.133 |
| 1.24 | 0.104 | -0.678 | 0.606 | 0.378 |
| 1.86 | 0.259 | -0.557 | 0.604 | 0.665 |
| 2.49 | 0.420 | -0.423 | 0.603 | 0.787 |
| 3.13 | 0.556 | -0.260 | 0.604 | 0.666 |
| 3.76 | 0.678 | -0.103 | 0.606 | 0.375 |
| 4.39 | 0.790 | 0.037 | 0.607 | 0.128 |
| 5.03 | 0.866 | 0.124 | 0.607 | 0.061 |

Hop 11 takes the ion from the site of atom 12 in cell [−1 −1 0] to that of atom 12. At the highest image its neighbours are Se at 2.66, As at 2.66, Zn at 3.02, Zn at 3.05, Se at 3.28, Se at 3.29 Å.

| Path (Å) | x | y | z | Energy (eV) |
| --- | --- | --- | --- | --- |
| 0.00 | -0.295 | -0.696 | 0.111 | 0.168 |
| 0.60 | -0.213 | -0.605 | 0.111 | 0.240 |
| 1.22 | -0.101 | -0.471 | 0.112 | 0.486 |
| 1.84 | 0.023 | -0.318 | 0.113 | 0.783 |
| 2.47 | 0.159 | -0.160 | 0.114 | 0.919 |
| 3.08 | 0.312 | -0.029 | 0.113 | 0.795 |
| 3.70 | 0.463 | 0.094 | 0.112 | 0.506 |
| 4.31 | 0.598 | 0.207 | 0.111 | 0.253 |
| 4.91 | 0.696 | 0.294 | 0.110 | 0.168 |

Hop 12 takes the ion from the site of atom 17 in cell [−1 −1 0] to that of atom 17. At the highest image its neighbours are Se at 2.68, Se at 2.71, Se at 3.00, Se at 3.02, Na at 3.24, Zn at 3.29 Å. The tries that converged had saddles at 0.626, 0.628 and 0.630 eV.

| Path (Å) | x | y | z | Energy (eV) |
| --- | --- | --- | --- | --- |
| 0.00 | -0.332 | -0.628 | 0.945 | 0.255 |
| 0.66 | -0.245 | -0.563 | 0.944 | 0.292 |
| 1.30 | -0.092 | -0.453 | 0.941 | 0.453 |
| 1.95 | 0.071 | -0.351 | 0.937 | 0.607 |
| 2.60 | 0.235 | -0.240 | 0.933 | 0.626 |
| 3.26 | 0.348 | -0.076 | 0.937 | 0.609 |
| 3.91 | 0.452 | 0.089 | 0.941 | 0.458 |
| 4.56 | 0.563 | 0.244 | 0.944 | 0.293 |
| 5.22 | 0.631 | 0.333 | 0.945 | 0.253 |

A hop's forward barrier is its saddle less its start, and its backward one the saddle less its end. The last column is the furthest that any other atom ends from where it began, which is large when the hop rearranges its surroundings.

| Hop | Length (Å) | Start (eV) | Saddle (eV) | End (eV) | Forward (eV) | Back (eV) | Steps | Others move (Å) |
| --- | --- | --- | --- | --- | --- | --- | --- | --- |
| 1 | 4.10 | 0.119 | 0.852 | 0.120 | 0.732 | 0.732 | 68 | 0.19 |
| 2 | 4.10 | 0.006 | 0.728 | 0.000 | 0.722 | 0.728 | 54 | 0.16 |
| 3 | 4.10 | 0.062 | 0.787 | 0.061 | 0.725 | 0.726 | 55 | 0.19 |
| 4 | 4.10 | 0.169 | 0.919 | 0.168 | 0.750 | 0.751 | 47 | 0.20 |
| 5 | 4.10 | 0.253 | 0.630 | 0.253 | 0.377 | 0.377 | 49 | 0.25 |
| 6 | 4.10 | 0.132 | 0.969 | 0.132 | 0.837 | 0.837 | 45 | 0.23 |
| 7 | 4.10 | 0.120 | 0.853 | 0.125 | 0.733 | 0.728 | 53 | 0.18 |
| 8 | 4.10 | 0.131 | 0.969 | 0.132 | 0.838 | 0.836 | 49 | 0.24 |
| 9 | 4.10 | 0.008 | 0.728 | 0.008 | 0.720 | 0.721 | 47 | 0.14 |
| 10 | 4.10 | 0.061 | 0.787 | 0.061 | 0.726 | 0.727 | 51 | 0.20 |
| 11 | 4.10 | 0.168 | 0.919 | 0.168 | 0.751 | 0.751 | 43 | 0.21 |
| 12 | 4.10 | 0.255 | 0.626 | 0.253 | 0.371 | 0.373 | 60 | 0.25 |

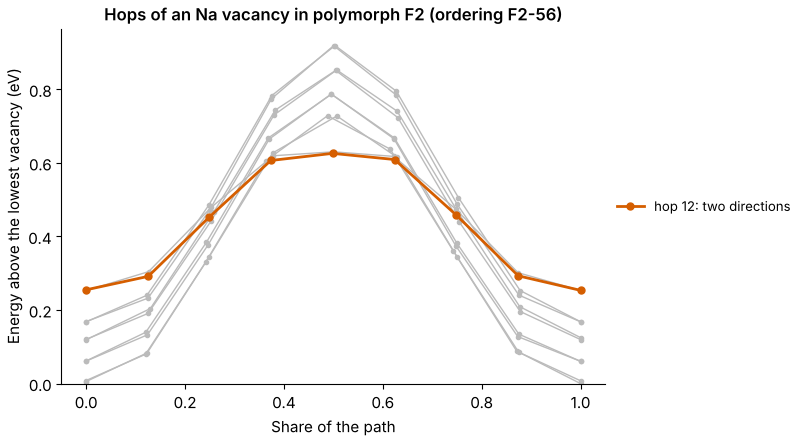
The energy along the ten lowest hops of an Na vacancy in polymorph F2 (ordering F2-56), with a point for each image of the band. The coloured ones are those that first open a way across the crystal.

The ends also give a vacancy's energy on each kind of site. Where the lowest and highest differ, the vacancy can relax in more than one way.

| Atoms | Lowest end (eV) | Highest end (eV) |
| --- | --- | --- |
| 2 | 0.000 | 0.008 |
| 7 | 0.061 | 0.062 |
| 22 | 0.119 | 0.125 |
| 27 | 0.131 | 0.132 |
| 12 | 0.168 | 0.169 |
| 17 | 0.253 | 0.255 |

An easy hop may only rattle a vacancy between two sites. So the hops and their copies under the symmetry were added in order of their saddles, until they joined a site to its own image in another cell. That saddle, measured from the lowest vacancy, is the barrier to crossing the crystal.

| Crosses | Barrier (eV) | Set by hop |
| --- | --- | --- |
| within the (0 0 1) planes | 0.626 | 12 |

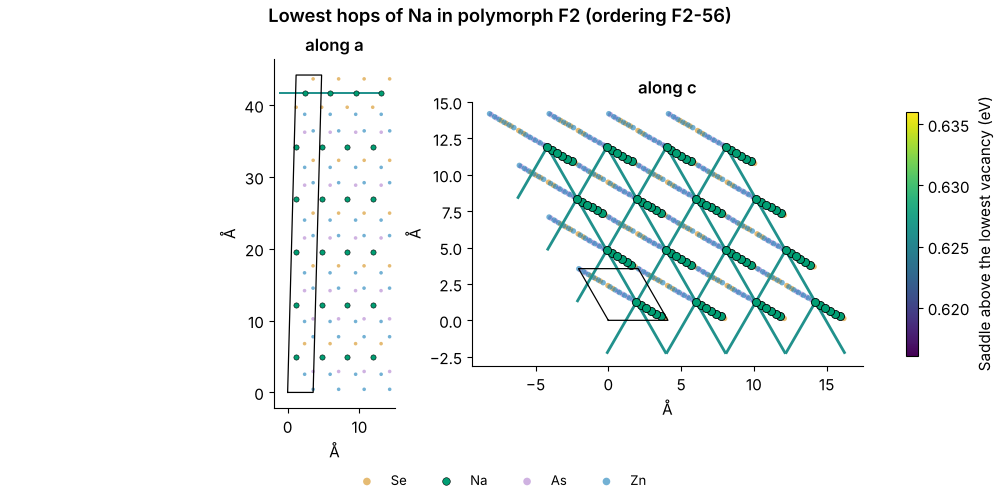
The Na sites of polymorph F2 (ordering F2-56) (outlined) and the hops between them whose saddles lie at most 0.63 eV above the lowest vacancy, drawn as straight lines and coloured by that height. They cross the crystal within the (0 0 1) planes. The black outline is the smallest cell (a, b, c = 4.10, 4.10, 44.26 Å; α, β, γ = 87°, 93°, 120°), whose axes needn't be the conventional cell's. Hops that overlap in projection may lie at different depths.

A vacancy's strain and charge reach its images, so the limiting hop was found again in 5×5×1 cells (750 sites, 17.8 Å wide). The largest of the changes in a hop's forward barrier, its backward barrier and its saddle's height above the band's lowest point is taken as the error, or 0.01 eV if it's less.

| Hop | The band's energies in the larger box (eV) | Forward and back there (eV) | In the first box (eV) |
| --- | --- | --- | --- |
| 12 | 0.000, 0.059, 0.232, 0.368, 0.382, 0.367, 0.231, 0.058, -0.001 | 0.382, 0.383 | 0.371, 0.373 |

An Na vacancy crosses the crystal within the (0 0 1) planes over 0.63 ± 0.01 eV. The error is the change in the limiting hop's own barrier in a larger box,
  though a way in more directions may need an earlier row's hop too, and share its error. It leaves out any change in that hop's height above the lowest vacancy, and the potential's own error. No chain of the hops tried crosses it in the third direction.

With no vacancies put in, the molecular dynamics of the perfect crystal resolved a D for Na at 1075 K. At 1075 K it was 2.6 × 10⁻⁶ cm²/s, with 16 of 96 atoms beyond 2 Å and 4 beyond 6 Å. Of the other atoms 0% went beyond 2 Å.

#### Diffusion of Na with vacancies

A perfect crystal this small has no vacancies, so 2 of its 96 Na ions were taken out, the first at random and the rest far from it, and the cell was given a charge of -2. That stands for a doped sample whose dopants don't trap the vacancies. Each run had the lattice of the perfect crystal at its temperature, settled for 10 ps and was followed for 120 ps. D is a sixth of the slope of the mean squared displacement, between a tenth and four tenths of the run, with an error from resampling the ions. A hop is a move of over 1.8 Å in 2 ps. A run counts if under a tenth of the other atoms ended over 2 Å from where they began, and either D is over three times its error with ten ions beyond 2 Å, or over twice its error with five beyond 6 Å.

| Time (ps) | 850 K (Å²) | 970 K (Å²) | 1090 K (Å²) | 1210 K (Å²) | 1320 K (Å²) |
| --- | --- | --- | --- | --- | --- |
| 0.1 | 0.502 | 0.579 | 0.652 | 0.725 | 0.793 |
| 0.2 | 0.481 | 0.578 | 0.685 | 0.789 | 0.905 |
| 0.3 | 0.410 | 0.492 | 0.590 | 0.679 | 0.797 |
| 0.6 | 0.422 | 0.520 | 0.610 | 0.698 | 0.840 |
| 1.1 | 0.488 | 0.607 | 0.709 | 0.793 | 0.961 |
| 2.0 | 0.488 | 0.623 | 0.725 | 0.825 | 1.055 |
| 3.7 | 0.461 | 0.613 | 0.690 | 0.823 | 1.144 |
| 6.6 | 0.453 | 0.615 | 0.714 | 0.904 | 1.313 |
| 12.0 | 0.461 | 0.638 | 0.766 | 1.021 | 1.554 |
| 18.0 | 0.461 | 0.646 | 0.836 | 1.132 | 1.834 |
| 24.0 | 0.471 | 0.675 | 0.883 | 1.348 | 2.159 |
| 30.0 | 0.475 | 0.697 | 0.918 | 1.516 | 2.419 |
| 36.0 | 0.457 | 0.759 | 0.933 | 1.692 | 2.691 |
| 42.0 | 0.467 | 0.783 | 1.018 | 1.892 | 3.038 |
| 48.0 | 0.464 | 0.817 | 1.032 | 2.105 | 2.987 |

The Nernst–Einstein conductivity is σ = n q² D / kT, which takes the ions to move independently. The second conductivity uses the displacement of all the ions together over 5 ps, which includes their correlations but is noisier, and counts hops that are later undone. Where under two ions went beyond 6 Å, the motion may be only local, and both are upper limits.

| T (K) | Hops | Ions beyond 2 Å | Beyond 6 Å | Other atoms moved (%) | D (cm²/s) | Principal values of D (cm²/s) | σ, independent (S/cm) | σ, together (S/cm) |
| --- | --- | --- | --- | --- | --- | --- | --- | --- |
| 850 | 0 | 0 | 0 | 0 | not resolved |  |  |  |
| 970 | 2 | 2 | 0 | 0 | not resolved |  |  |  |
| 1090 | 5 | 4 | 0 | 0 | not resolved |  |  |  |
| 1210 | 16 | 10 | 0 | 1 | at most 5.07e-7 ± 1.56e-7 | 1.31e-6, 2.11e-7, 0 | 6.60e-3 | 3.78e-2 ± 1.51e-2 |
| 1320 | 52 | 25 | 0 | 0 | at most 7.18e-7 ± 1.51e-7 | 1.23e-6, 9.34e-7, 0 | 8.50e-3 | 9.39e-2 ± 2.77e-2 |

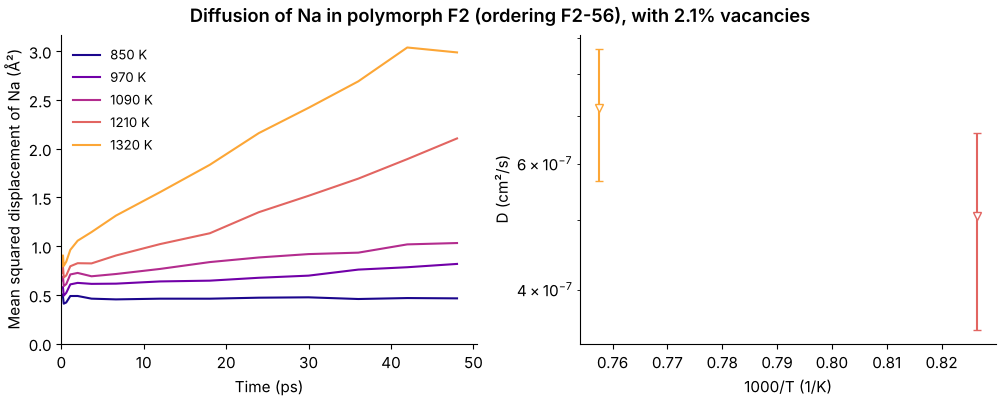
The mean squared displacement of Na in polymorph F2 (ordering F2-56) with 2.1% of its sites empty, and its diffusion coefficient against inverse temperature in the runs with a resolved D and an intact framework. Open triangles are upper limits, from runs in which under two ions went 6 Å, and no line is fitted to them.

At 1320 K the slope is 0.04306 Å²/ps, so D = 0.04306/6 Å²/ps = 7.18 × 10⁻⁷ cm²/s. There n = 94/11182 Å³ = 8.41 × 10²¹ cm⁻³, q = e and kT = 0.1137 eV. So σ = 8.41 × 10²¹ × 1.602 × 10⁻¹⁹ × 7.18 × 10⁻⁷ / 0.1137 = 8.50 × 10⁻³ S/cm.

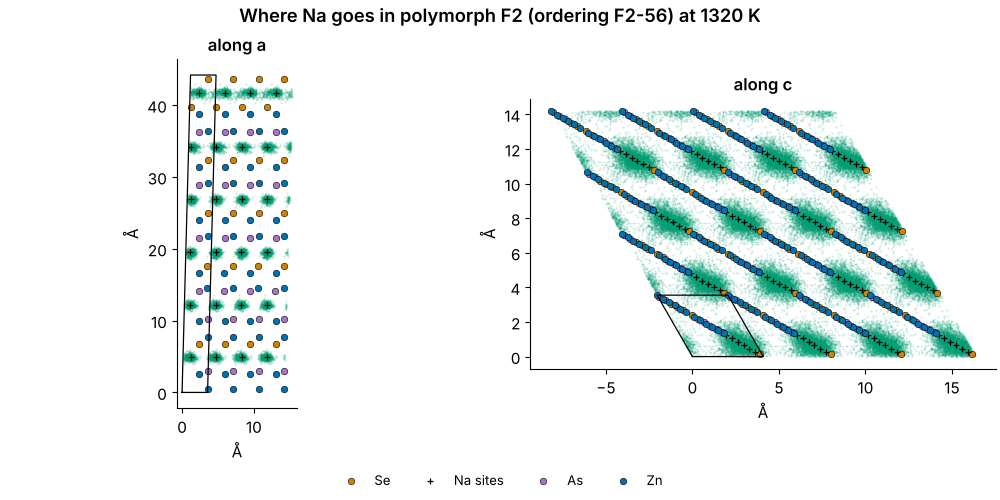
The positions that Na took in polymorph F2 (ordering F2-56) at 1320 K (small dots), from 41 frames folded into one cell and repeated. Crosses are its sites at rest, and circles the other atoms.

With 2 vacancies on 96 Na sites (2.1%), Na has a D of at most 7.2 × 10⁻⁷ cm²/s at 1320 K, which by Nernst and Einstein is a conductivity of at most 8.5 × 10⁻³ S/cm. Under three of the runs that count showed ions travelling beyond 6 Å, which is too few for an activation energy. In no run that counts did two ions go beyond 6 Å, so transport over long distances wasn't shown, and the conductivity may be only an upper limit. The number of vacancies was chosen and not calculated. The perfect crystal has a D of 2.6 × 10⁻⁶ cm²/s at 1075 K, against 5.1 × 10⁻⁷ with vacancies at 1210 K. So much of this motion, or all of it, needs no vacancy put in, and these values aren't the vacancies' own.

### Ordering F2-17

#### The cell

The hops below are between the numbered atoms of the cell as the potential relaxed it.

Relaxed again in the learned potential, the cell has 30 atoms, with a = 4.103, b = 4.103 and c = 44.063 Å, α = 90.0°, β = 92.7° and γ = 120.0°. Its volume is 21.385 Å³ per atom, 0.8% more than in r²SCAN+rVV10. This is the smallest cell with its shortest edges, and all directions below refer to it.

(This table is printed above, under “Molecular dynamics of NaZn2AsSe, polymorph F2”.)

#### Hops of an Na vacancy

Taking out one Na ion leaves a cell of charge -1, by the nominal charges, and that was given to the potential. The box was 3×3×1 cells, with 270 sites and a width of 10.6 Å. All energies are differences at one charge. In R3m the cell's 6 Na sites are of 6 kinds, with 6 distinct hops of up to 6.5 Å. All were calculated. A longer hop, or a way through another element's sites, can be easier, so the barriers below are upper bounds in that respect.

For each hop both ends were relaxed, and a band of seven images between them was relaxed with its highest image climbing to the saddle, until no nudged force was over 0.03 eV/Å. Each band follows, with the moving ion's fractional coordinates. Energies are measured from the lowest point of all the bands, which is the vacancy's lowest form and can lie between two sites. A band can settle on a ridge or fail to converge, so those that failed, and those within 0.25 eV of the highest crossing, were tried twice more from other starts. The lowest is kept.

Hop 1 takes the ion from the site of atom 2 in cell [−1 0 0] to that of atom 2. At the highest image its neighbours are Se at 2.65, As at 2.67, Zn at 2.97, Zn at 3.06, Se at 3.21, Se at 3.23 Å. The tries that converged had saddles at 0.787, 0.785 and 0.783 eV.

| Path (Å) | x | y | z | Energy (eV) |
| --- | --- | --- | --- | --- |
| 0.00 | -0.265 | 0.860 | 0.607 | 0.009 |
| 0.65 | -0.185 | 0.853 | 0.606 | 0.088 |
| 1.29 | -0.075 | 0.824 | 0.606 | 0.342 |
| 1.92 | 0.044 | 0.785 | 0.604 | 0.643 |
| 2.56 | 0.179 | 0.759 | 0.603 | 0.783 |
| 3.19 | 0.339 | 0.784 | 0.604 | 0.655 |
| 3.82 | 0.497 | 0.821 | 0.605 | 0.359 |
| 4.45 | 0.637 | 0.851 | 0.606 | 0.099 |
| 5.09 | 0.732 | 0.863 | 0.607 | 0.009 |

Hop 2 takes the ion from the site of atom 1 in cell [−1 0 0] to that of atom 1. At the highest image its neighbours are Se at 2.67, As at 2.68, Zn at 2.93, Zn at 3.00, Se at 3.14, Se at 3.19 Å. The tries that converged had saddles at 0.775, 0.775 and 0.778 eV.

| Path (Å) | x | y | z | Energy (eV) |
| --- | --- | --- | --- | --- |
| 0.00 | -0.142 | 0.921 | 0.773 | 0.004 |
| 0.62 | -0.060 | 0.893 | 0.772 | 0.102 |
| 1.24 | 0.047 | 0.853 | 0.770 | 0.386 |
| 1.85 | 0.162 | 0.814 | 0.769 | 0.674 |
| 2.45 | 0.290 | 0.789 | 0.768 | 0.775 |
| 3.05 | 0.445 | 0.818 | 0.769 | 0.640 |
| 3.65 | 0.597 | 0.858 | 0.771 | 0.349 |
| 4.24 | 0.739 | 0.896 | 0.772 | 0.086 |
| 4.84 | 0.839 | 0.919 | 0.773 | 0.000 |

Hop 3 takes the ion from the site of atom 3 in cell [−1 0 0] to that of atom 3. At the highest image its neighbours are Se at 2.65, As at 2.67, Zn at 2.97, Zn at 3.07, Se at 3.21, Se at 3.21 Å.

| Path (Å) | x | y | z | Energy (eV) |
| --- | --- | --- | --- | --- |
| 0.00 | -0.592 | 0.698 | 0.110 | 0.168 |
| 0.62 | -0.505 | 0.685 | 0.110 | 0.259 |
| 1.24 | -0.397 | 0.653 | 0.109 | 0.524 |
| 1.86 | -0.281 | 0.615 | 0.107 | 0.815 |
| 2.47 | -0.151 | 0.589 | 0.106 | 0.939 |
| 3.07 | 0.003 | 0.615 | 0.107 | 0.817 |
| 3.68 | 0.157 | 0.652 | 0.109 | 0.531 |
| 4.30 | 0.297 | 0.684 | 0.110 | 0.265 |
| 4.92 | 0.400 | 0.698 | 0.110 | 0.170 |

Hop 4 takes the ion from the site of atom 4 in cell [−1 0 0] to that of atom 4. At the highest image its neighbours are Se at 2.70, As at 2.75, Se at 2.88, Zn at 3.16, Zn at 3.23, Na at 3.27 Å. The tries that converged had saddles at 0.668, 0.666 and 0.667 eV.

| Path (Å) | x | y | z | Energy (eV) |
| --- | --- | --- | --- | --- |
| 0.00 | -0.698 | 0.640 | 0.944 | 0.263 |
| 0.63 | -0.631 | 0.606 | 0.943 | 0.318 |
| 1.26 | -0.532 | 0.555 | 0.940 | 0.507 |
| 1.89 | -0.434 | 0.494 | 0.936 | 0.655 |
| 2.53 | -0.334 | 0.438 | 0.932 | 0.659 |
| 3.16 | -0.200 | 0.467 | 0.934 | 0.666 |
| 3.88 | -0.012 | 0.539 | 0.939 | 0.556 |
| 4.60 | 0.166 | 0.601 | 0.943 | 0.333 |
| 5.31 | 0.284 | 0.641 | 0.944 | 0.263 |

Hop 5 takes the ion from the site of atom 5 in cell [−1 0 0] to that of atom 5. At the highest image its neighbours are As at 2.67, As at 2.67, Zn at 2.89, Zn at 2.95, As at 3.48, Na at 3.50 Å. The tries that converged had saddles at 0.913, 0.910 and 0.919 eV.

| Path (Å) | x | y | z | Energy (eV) |
| --- | --- | --- | --- | --- |
| 0.00 | -0.381 | 0.814 | 0.442 | 0.040 |
| 0.70 | -0.306 | 0.813 | 0.442 | 0.123 |
| 1.40 | -0.186 | 0.807 | 0.441 | 0.391 |
| 2.10 | -0.038 | 0.798 | 0.441 | 0.745 |
| 2.79 | 0.122 | 0.789 | 0.441 | 0.910 |
| 3.46 | 0.285 | 0.798 | 0.441 | 0.729 |
| 4.13 | 0.435 | 0.807 | 0.442 | 0.391 |
| 4.81 | 0.558 | 0.813 | 0.442 | 0.131 |
| 5.49 | 0.634 | 0.815 | 0.442 | 0.041 |

Hop 6 takes the ion from the site of atom 6 in cell [−1 0 0] to that of atom 6. At the highest image its neighbours are Se at 2.63, Se at 2.63, Zn at 3.10, Zn at 3.30, Se at 3.40, Se at 3.42 Å. The tries that converged had saddles at 0.822, 0.821 and 0.826 eV.

| Path (Å) | x | y | z | Energy (eV) |
| --- | --- | --- | --- | --- |
| 0.00 | -0.470 | 0.758 | 0.276 | 0.108 |
| 0.62 | -0.392 | 0.753 | 0.276 | 0.167 |
| 1.25 | -0.270 | 0.743 | 0.275 | 0.396 |
| 1.87 | -0.139 | 0.727 | 0.275 | 0.686 |
| 2.47 | 0.000 | 0.716 | 0.274 | 0.821 |
| 3.08 | 0.149 | 0.727 | 0.275 | 0.671 |
| 3.69 | 0.295 | 0.743 | 0.275 | 0.384 |
| 4.30 | 0.425 | 0.754 | 0.276 | 0.164 |
| 4.91 | 0.503 | 0.759 | 0.276 | 0.108 |

A hop's forward barrier is its saddle less its start, and its backward one the saddle less its end. The last column is the furthest that any other atom ends from where it began, which is large when the hop rearranges its surroundings.

| Hop | Length (Å) | Start (eV) | Saddle (eV) | End (eV) | Forward (eV) | Back (eV) | Steps | Others move (Å) |
| --- | --- | --- | --- | --- | --- | --- | --- | --- |
| 1 | 4.10 | 0.009 | 0.783 | 0.009 | 0.774 | 0.773 | 55 | 0.28 |
| 2 | 4.10 | 0.004 | 0.775 | 0.000 | 0.771 | 0.775 | 59 | 0.15 |
| 3 | 4.10 | 0.168 | 0.939 | 0.170 | 0.771 | 0.769 | 44 | 0.23 |
| 4 | 4.10 | 0.263 | 0.666 | 0.263 | 0.403 | 0.403 | 54 | 0.27 |
| 5 | 4.10 | 0.040 | 0.910 | 0.041 | 0.870 | 0.869 | 67 | 0.29 |
| 6 | 4.10 | 0.108 | 0.821 | 0.108 | 0.712 | 0.712 | 56 | 0.10 |

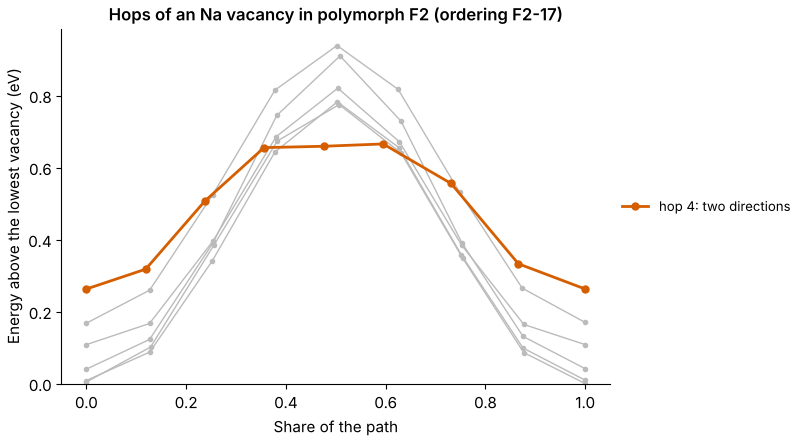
The energy along 6 hops of an Na vacancy in polymorph F2 (ordering F2-17), with a point for each image of the band. The coloured ones are those that first open a way across the crystal.

The ends also give a vacancy's energy on each kind of site. Where the lowest and highest differ, the vacancy can relax in more than one way.

| Atoms | Lowest end (eV) | Highest end (eV) |
| --- | --- | --- |
| 1 | 0.000 | 0.004 |
| 2 | 0.009 | 0.009 |
| 5 | 0.040 | 0.041 |
| 6 | 0.108 | 0.108 |
| 3 | 0.168 | 0.170 |
| 4 | 0.263 | 0.263 |

An easy hop may only rattle a vacancy between two sites. So the hops and their copies under the symmetry were added in order of their saddles, until they joined a site to its own image in another cell. That saddle, measured from the lowest vacancy, is the barrier to crossing the crystal.

| Crosses | Barrier (eV) | Set by hop |
| --- | --- | --- |
| within the (0 0 1) planes | 0.666 | 4 |

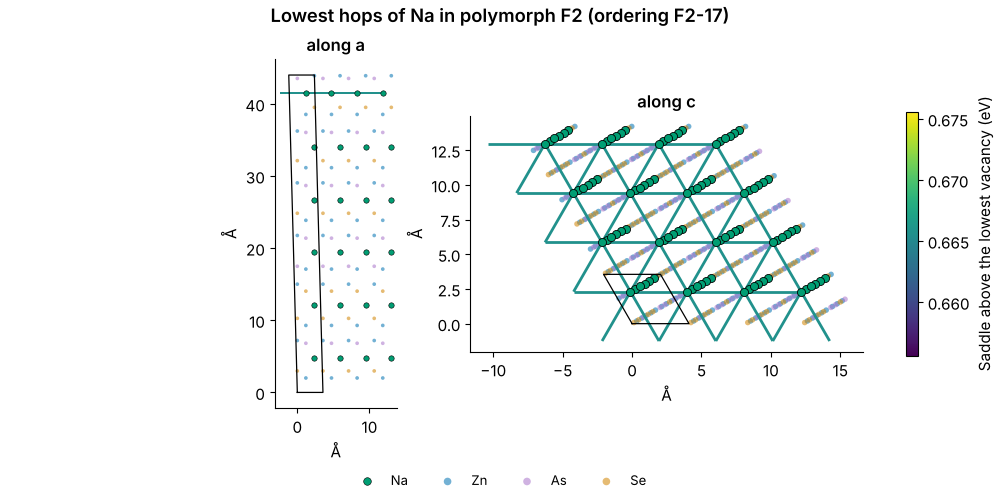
The Na sites of polymorph F2 (ordering F2-17) (outlined) and the hops between them whose saddles lie at most 0.67 eV above the lowest vacancy, drawn as straight lines and coloured by that height. They cross the crystal within the (0 0 1) planes. The black outline is the smallest cell (a, b, c = 4.10, 4.10, 44.06 Å; α, β, γ = 90°, 93°, 120°), whose axes needn't be the conventional cell's. Hops that overlap in projection may lie at different depths.

A vacancy's strain and charge reach its images, so the limiting hop was found again in 5×5×1 cells (750 sites, 17.7 Å wide). The largest of the changes in a hop's forward barrier, its backward barrier and its saddle's height above the band's lowest point is taken as the error, or 0.01 eV if it's less.

| Hop | The band's energies in the larger box (eV) | Forward and back there (eV) | In the first box (eV) |
| --- | --- | --- | --- |
| 4 | 0.000, 0.080, 0.284, 0.424, 0.422, 0.431, 0.311, 0.093, 0.001 | 0.431, 0.430 | 0.403, 0.403 |

An Na vacancy crosses the crystal within the (0 0 1) planes over 0.67 ± 0.03 eV. The error is the change in the limiting hop's own barrier in a larger box,
  though a way in more directions may need an earlier row's hop too, and share its error. It leaves out any change in that hop's height above the lowest vacancy, and the potential's own error. No chain of the hops tried crosses it in the third direction.

With no vacancies put in, no diffusion of Na through the framework was resolved in 40 ps at up to 1325 K.

#### Diffusion of Na with vacancies

A perfect crystal this small has no vacancies, so 2 of its 96 Na ions were taken out, the first at random and the rest far from it, and the cell was given a charge of -2. That stands for a doped sample whose dopants don't trap the vacancies. Each run had the lattice of the perfect crystal at its temperature, settled for 10 ps and was followed for 120 ps. D is a sixth of the slope of the mean squared displacement, between a tenth and four tenths of the run, with an error from resampling the ions. A hop is a move of over 1.8 Å in 2 ps. A run counts if under a tenth of the other atoms ended over 2 Å from where they began, and either D is over three times its error with ten ions beyond 2 Å, or over twice its error with five beyond 6 Å.

| Time (ps) | 910 K (Å²) | 1010 K (Å²) | 1120 K (Å²) | 1220 K (Å²) | 1320 K (Å²) |
| --- | --- | --- | --- | --- | --- |
| 0.1 | 0.529 | 0.599 | 0.674 | 0.732 | 0.789 |
| 0.2 | 0.504 | 0.588 | 0.699 | 0.777 | 0.866 |
| 0.3 | 0.436 | 0.509 | 0.606 | 0.670 | 0.750 |
| 0.6 | 0.455 | 0.520 | 0.629 | 0.697 | 0.794 |
| 1.1 | 0.540 | 0.598 | 0.724 | 0.798 | 0.907 |
| 2.0 | 0.534 | 0.596 | 0.753 | 0.822 | 0.950 |
| 3.7 | 0.523 | 0.591 | 0.795 | 0.779 | 0.932 |
| 6.6 | 0.518 | 0.608 | 0.816 | 0.845 | 1.042 |
| 12.0 | 0.515 | 0.614 | 0.899 | 0.967 | 1.182 |
| 18.0 | 0.524 | 0.640 | 0.951 | 1.083 | 1.247 |
| 24.0 | 0.514 | 0.636 | 1.029 | 1.199 | 1.289 |
| 30.0 | 0.529 | 0.672 | 1.054 | 1.325 | 1.425 |
| 36.0 | 0.545 | 0.690 | 1.085 | 1.405 | 1.465 |
| 42.0 | 0.473 | 0.707 | 1.168 | 1.574 | 1.583 |
| 48.0 | 0.473 | 0.720 | 1.134 | 1.685 | 1.606 |

| T (K) | Hops | Ions beyond 2 Å | Beyond 6 Å | Other atoms moved (%) | D (cm²/s) |
| --- | --- | --- | --- | --- | --- |
| 910 | 0 | 0 | 0 | 0 | not resolved |
| 1010 | 4 | 4 | 0 | 0 | not resolved |
| 1120 | 7 | 5 | 0 | 0 | not resolved |
| 1220 | 12 | 11 | 0 | 0 | not resolved |
| 1320 | 32 | 17 | 1 | 1 | not resolved |

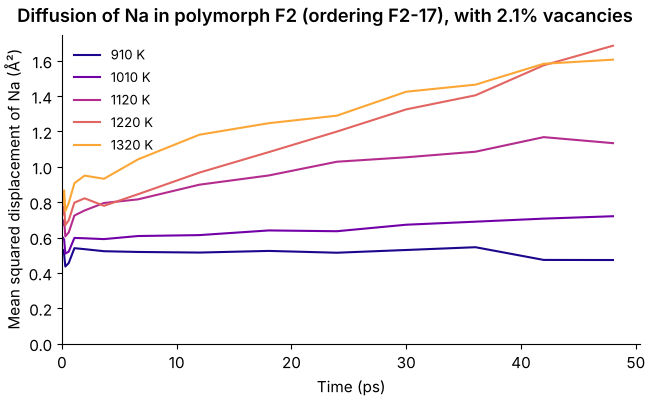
The mean squared displacement of Na in polymorph F2 (ordering F2-17) with 2.1% of its sites empty.

With 2 vacancies on 96 Na sites (2.1%), no run gave a diffusion coefficient. At 910, 1010, 1120, 1220 and 1320 K too little motion was seen in 120 ps. The number of vacancies was chosen and not calculated, and an undoped crystal would usually have far fewer and conduct less.

### Over the orderings

Averaged over these orderings, with their spread and their mean error in quadrature, the easiest crossing takes 0.64 ± 0.03 eV for Na.

## Field gradients at the nuclei of NaZn2AsSe, polymorph F2

A nucleus with a spin above 1/2 isn't spherical, so its energy depends on its direction in the gradient of the electric field at its site. That gradient is a traceless tensor, zero at a cubic site, and comes mostly from the atom's own p and d electrons close to the nucleus. It is therefore a sensitive mark of how a site is bonded. Its principal values are ordered so that |Vxx| ≤ |Vyy| ≤ |Vzz|, and it is described by Vzz and the asymmetry η = |Vxx − Vyy|/|Vzz|. The sign of Vzz means little where η is near 1.

VASP finds the tensor from the all-electron density that the PAW method rebuilds inside each atom. The structures are held as they were relaxed in r²SCAN+rVV10, and the dispersion term, which hardly touches the density, is left out here. Each run is made in r²SCAN and again in LAK, a meta-GGA of another design, and the difference is the error bar. Each functional has its own zero of total energy, so the two energies can't be compared. The bar shows how far a value hangs on the functional, and leaves out the error of the structure, vibrations and spin–orbit coupling. Like atoms' values are averaged. A gradient under 0.005×10²¹ V/m² is within the numerical noise, and gets no η or coupling.

The coupling C_Q = eQVzz/h sets the levels of H = h C_Q [3Iz² − I(I + 1) + η(Ix² − Iy²)]/(4I(2I − 1)), whose transitions in no magnetic field are the lines of quadrupole resonance. Nuclear constants, which are inputs: ²³Na, spin 3/2, Q = 104 mb; ⁶⁷Zn, spin 5/2, Q = 122 mb; ⁷⁵As, spin 3/2, Q = 311 mb. The usual NMR nuclei of Se have no quadrupole moment, so their gradients split no NMR line.

Orderings of polymorph F2: F2-56, Cm, 30 atoms, standing for orderings with 45% of the polymorph's weight at 300 K; F2-17, P1, 30 atoms, standing for orderings with 23% of the polymorph's weight at 300 K. Within 0.1 Å F2-56 has the symmetry R3m, so small splittings between sites which that makes alike may be left over from the relaxation. Within 0.1 Å F2-17 has the symmetry R3m, so small splittings between sites which that makes alike may be left over from the relaxation.

For reference, NaZn4As3, Na4Zn3Se5 and ZnSe are relaxed in the same way and put through the same calculation. They made up the lowest mixture of competing phases at 0 K in the learned potential of the structure search. DFT may favour another mixture, so a sample that split could hold other phases, with other spectra.

### NaZn2AsSe, polymorph F2, ordering F2-56

Within 0.02 Å its space group is Cm, and its cell of 30 atoms has these vectors in Å, which fix x, y and z: a₁ = (3.5391, -2.0430, -0.0001); a₂ = (3.5391, 2.0430, -0.0001); a₃ = (-2.3604, 0.0000, 43.6582). Each atom's number in VASP's tables for this cell (a supercell has its own), its site and its fractional coordinates are:

```
  1 Na1   0.07266 0.07266 0.22638
  2 Na2   0.13161 0.13161 0.39220
  3 Na3   0.29741 0.29741 0.88960
  4 Na4   0.35051 0.35050 0.05537
  5 Na5   0.18762 0.18762 0.55809
  6 Na6   0.24311 0.24311 0.72404
  7 Zn1   0.37264 0.37264 0.12378
  8 Zn2   0.72310 0.72310 0.17652
  9 Zn3   0.42866 0.42866 0.29126
 10 Zn4   0.77950 0.77950 0.33922
 11 Zn5   0.59414 0.59414 0.77685
 12 Zn6   0.94270 0.94270 0.82435
 13 Zn7   0.64758 0.64758 0.94272
 14 Zn8   0.99586 0.99586 0.99008
 15 Zn9   0.48691 0.48691 0.45721
 16 Zn10  0.83634 0.83634 0.50527
 17 Zn11  0.54280 0.54280 0.62314
 18 Zn12  0.89195 0.89195 0.67121
 19 As1   0.39112 0.39112 0.18047
 20 As2   0.44901 0.44901 0.34756
 21 As3   0.92445 0.92445 0.76790
 22 As4   0.97789 0.97789 0.93362
 23 As5   0.50578 0.50578 0.51348
 24 As6   0.56139 0.56139 0.67935
 25 Se1   0.03183 0.03183 0.10125
 26 Se2   0.75432 0.75432 0.26876
 27 Se3   0.61672 0.61672 0.84656
 28 Se4   0.66997 0.66997 0.01236
 29 Se5   0.81266 0.81266 0.43471
 30 Se6   0.86857 0.86857 0.60058
```

| Site | Atoms in the cell | Neighbours (within 1.2 times either atom's nearest, as they are or scaled by covalent radii, with no atom but hydrogen between; a cation among anions lists only those) |
| --- | --- | --- |
| Na1 | 1 | 3 Se at 2.99–3.00 Å; 3 As at 3.09 Å |
| Na2 | 1 | 3 Se at 3.00 Å; 3 As at 3.05–3.06 Å |
| Na3 | 1 | 3 Se at 3.02 Å; 3 As at 3.04–3.05 Å |
| Na4 | 1 | 6 Se at 3.01–3.10 Å |
| Na5 | 1 | 3 Se at 3.00 Å; 3 As at 3.06 Å |
| Na6 | 1 | 6 As at 3.04–3.06 Å |
| Zn1 | 1 | 1 As at 2.47 Å; 3 Se at 2.56 Å |
| Zn2 | 1 | 3 As at 2.37 Å |
| Zn3 | 1 | 1 As at 2.46 Å; 3 Se at 2.55 Å |
| Zn4 | 1 | 3 As at 2.39 Å |
| Zn5 | 1 | 3 As at 2.39 Å; 1 Se at 3.04 Å |
| Zn6 | 1 | 1 As at 2.46 Å; 3 Se at 2.55 Å |
| Zn7 | 1 | 3 As at 2.39 Å; 1 Se at 3.04 Å |
| Zn8 | 1 | 1 As at 2.46 Å; 3 Se at 2.55 Å |
| Zn9 | 1 | 1 As at 2.46 Å; 3 Se at 2.56 Å |
| Zn10 | 1 | 3 As at 2.39 Å |
| Zn11 | 1 | 1 As at 2.45 Å; 3 Se at 2.56 Å |
| Zn12 | 1 | 3 As at 2.39 Å |
| As1 | 1 | 4 Zn at 2.37–2.47 Å; 3 Na at 3.09 Å |
| As2 | 1 | 4 Zn at 2.39–2.46 Å; 3 Na at 3.05–3.06 Å |
| As3 | 1 | 4 Zn at 2.39–2.46 Å; 3 Na at 3.04 Å |
| As4 | 1 | 4 Zn at 2.39–2.46 Å; 3 Na at 3.04–3.05 Å |
| As5 | 1 | 4 Zn at 2.39–2.46 Å; 3 Na at 3.06 Å |
| As6 | 1 | 4 Zn at 2.39–2.45 Å; 3 Na at 3.06 Å |
| Se1 | 1 | 3 Zn at 2.56 Å; 3 Na at 3.09–3.10 Å |
| Se2 | 1 | 3 Zn at 2.55 Å; 3 Na at 2.99–3.00 Å |
| Se3 | 1 | 3 Zn at 2.55 Å; 3 Na at 3.02 Å; 1 Zn at 3.04 Å |
| Se4 | 1 | 3 Zn at 2.55 Å; 3 Na at 3.01 Å; 1 Zn at 3.04 Å |
| Se5 | 1 | 3 Zn at 2.56 Å; 3 Na at 3.00 Å |
| Se6 | 1 | 3 Zn at 2.56 Å; 3 Na at 3.00 Å |

The main run is in r²SCAN, on a 7×7×1 mesh of k-points. Its settings, its last cycles and its gradients are:

```
ENCUT = 600
LASPH = True
EDIFF = 6e-06
ISMEAR = 0
SIGMA = 0.03
METAGGA = R2SCAN
LEFG = True

       N       E                     dE             d eps       ncg     rms          rms(c)
DAV:  10    -0.323189766075E+03    0.36847E-04   -0.26904E-05  5744   0.836E-02    0.452E-03
DAV:  11    -0.323189741877E+03    0.24198E-04   -0.65591E-06  4488   0.357E-02    0.184E-03
DAV:  12    -0.323189741863E+03    0.14377E-07   -0.27859E-06  3656   0.216E-02
   1 F= -.32318974E+03 E0= -.32318974E+03  d E =-.762160E-17

Electric field gradients (V/A^2)
---------------------------------------------------------------------
 ion       V_xx      V_yy      V_zz      V_xy      V_xz      V_yz
---------------------------------------------------------------------
   1       0.365     0.457    -0.821    -0.000     0.037    -0.000
   2       0.264     0.485    -0.750     0.000     0.118    -0.000
   3       0.444     0.244    -0.688    -0.000    -0.121     0.000
   4       0.588     0.417    -1.004    -0.000    -0.092     0.000
   5       0.343     0.398    -0.742     0.000     0.026     0.000
   6       0.753     0.745    -1.498    -0.000    -0.006     0.000
   7      12.707    12.780   -25.487     0.000     0.050     0.000
   8     -70.987   -70.978   141.965     0.000     0.021    -0.000
   9      18.431    18.613   -37.044     0.000    -0.185    -0.000
  10     -59.794   -59.596   119.390    -0.000     0.117     0.000
  11     -57.832   -57.855   115.687    -0.000    -0.032    -0.000
  12      17.606    17.462   -35.069    -0.000     0.028     0.000
  13     -57.598   -57.755   115.353    -0.000    -0.077    -0.000
  14      17.646    17.688   -35.334    -0.000     0.131    -0.000
  15      18.525    18.660   -37.184    -0.000     0.015    -0.000
  16     -59.969   -59.947   119.915    -0.000     0.020    -0.000
  17      18.693    18.724   -37.418    -0.000     0.025    -0.000
  18     -60.048   -59.974   120.022    -0.000     0.004     0.000
  19      -8.989    -9.163    18.152    -0.000    -0.290     0.000
  20     -12.490   -11.976    24.466     0.000     1.633     0.000
  21     -12.165   -12.520    24.685    -0.000    -0.541    -0.000
  22     -11.726   -12.203    23.930     0.000    -0.977    -0.000
  23     -11.626   -11.671    23.297     0.000     0.168    -0.000
  24     -12.132   -12.276    24.408    -0.000    -0.115    -0.000
  25      58.960    59.025  -117.985     0.000    -0.233     0.000
  26      40.081    40.367   -80.447     0.000     1.102    -0.000
  27      40.604    40.436   -81.040    -0.000    -0.486    -0.000
  28      41.156    40.654   -81.810    -0.000    -0.665    -0.000
  29      41.017    40.714   -81.731     0.000     0.175     0.000
  30      40.502    40.250   -80.752    -0.000    -0.064    -0.000
```

For an error bar it is repeated in LAK, on a 7×7×1 mesh of k-points. Its settings, its last cycles and its gradients are:

```
ENCUT = 600
LASPH = True
EDIFF = 6e-06
ISMEAR = 0
SIGMA = 0.03
METAGGA = LAK
LEFG = True

       N       E                     dE             d eps       ncg     rms          rms(c)
DAV:  13     0.319200968093E+03    0.10862E-04   -0.18660E-06  3568   0.164E-02    0.730E-04
DAV:  14     0.319200975168E+03    0.70743E-05   -0.12619E-06  3544   0.152E-02    0.421E-04
DAV:  15     0.319200975863E+03    0.69575E-06   -0.89018E-07  3496   0.101E-02
   1 F= 0.31920098E+03 E0= 0.31920098E+03  d E =-.144669E-22

Electric field gradients (V/A^2)
---------------------------------------------------------------------
 ion       V_xx      V_yy      V_zz      V_xy      V_xz      V_yz
---------------------------------------------------------------------
   1       0.232     0.316    -0.548     0.000     0.028     0.000
   2       0.092     0.320    -0.413     0.000     0.122    -0.000
   3       0.272     0.056    -0.328     0.000    -0.115     0.000
   4       0.247     0.075    -0.321    -0.000    -0.097    -0.000
   5       0.179     0.236    -0.415     0.000     0.024    -0.000
   6       0.615     0.593    -1.209    -0.000    -0.006    -0.000
   7      12.886    12.946   -25.832    -0.000     0.043     0.000
   8     -73.452   -73.454   146.907    -0.000     0.012     0.000
   9      18.931    19.107   -38.038     0.000    -0.181     0.000
  10     -62.123   -61.914   124.037     0.000     0.136     0.000
  11     -60.055   -60.093   120.147    -0.000    -0.038    -0.000
  12      17.997    17.872   -35.868    -0.000     0.027     0.000
  13     -59.848   -60.025   119.873     0.000    -0.082     0.000
  14      17.976    18.017   -35.994     0.000     0.130     0.000
  15      19.003    19.138   -38.141     0.000     0.018    -0.000
  16     -62.281   -62.267   124.549     0.000     0.020    -0.000
  17      19.212    19.237   -38.449    -0.000     0.024    -0.000
  18     -62.328   -62.264   124.592     0.000     0.008     0.000
  19      -9.085    -9.283    18.368     0.000    -0.297     0.000
  20     -13.505   -12.979    26.485    -0.000     1.664     0.000
  21     -12.759   -13.147    25.907     0.000    -0.555     0.000
  22     -12.796   -13.285    26.081     0.000    -0.993     0.000
  23     -12.653   -12.710    25.363     0.000     0.170     0.000
  24     -12.754   -12.920    25.673    -0.000    -0.123     0.000
  25      57.636    57.720  -115.356     0.000    -0.217     0.000
  26      38.489    38.786   -77.275     0.000     1.087     0.000
  27      38.712    38.551   -77.262     0.000    -0.471    -0.000
  28      38.143    37.649   -75.792    -0.000    -0.659     0.000
  29      39.241    38.933   -78.174    -0.000     0.172     0.000
  30      38.789    38.535   -77.324     0.000    -0.065    -0.000
```

At As3, atom 21 of the table, the tensor's principal values are -12.17, -12.52 and 24.69 V/Å². As 1 V/Å² is 10²⁰ V/m², Vzz = 2.469×10²¹ V/m², and η = |-1.217 − (-1.252)|/2.469 = 0.01. Its coupling is C_Q = eQVzz/h = 0.02418 × (311) × (2.469) = 18.569 MHz.

| Site | Atoms | Vzz (10²¹ V/m²) | η |
| --- | --- | --- | --- |
| Na1 | 1 | -0.082 ± 0.027 | 0.11 ± 0.04 |
| Na2 | 1 | -0.076 ± 0.032 | 0.27 ± 0.18 |
| Na3 | 1 | -0.070 ± 0.035 | 0.30 ± 0.38 |
| Na4 | 1 | -0.101 ± 0.067 | 0.17 ± 0.38 |
| Na5 | 1 | -0.074 ± 0.033 | 0.07 ± 0.06 |
| Na6 | 1 | -0.150 ± 0.029 | 0.01 ± 0.01 |
| Zn1 | 1 | -2.549 ± 0.034 | 0.00 ± <0.01 |
| Zn2 | 1 | +14.197 ± 0.494 | 0.00 ± <0.01 |
| Zn3 | 1 | -3.704 ± 0.099 | 0.00 ± <0.01 |
| Zn4 | 1 | +11.939 ± 0.465 | 0.00 ± <0.01 |
| Zn5 | 1 | +11.569 ± 0.446 | 0.00 ± <0.01 |
| Zn6 | 1 | -3.507 ± 0.080 | 0.00 ± <0.01 |
| Zn7 | 1 | +11.535 ± 0.452 | 0.00 ± <0.01 |
| Zn8 | 1 | -3.533 ± 0.066 | 0.00 ± <0.01 |
| Zn9 | 1 | -3.718 ± 0.096 | 0.00 ± <0.01 |
| Zn10 | 1 | +11.992 ± 0.463 | 0.00 ± <0.01 |
| Zn11 | 1 | -3.742 ± 0.103 | 0.00 ± <0.01 |
| Zn12 | 1 | +12.002 ± 0.457 | 0.00 ± <0.01 |
| As1 | 1 | +1.816 ± 0.022 | 0.01 ± <0.01 |
| As2 | 1 | +2.454 ± 0.202 | 0.02 ± <0.01 |
| As3 | 1 | +2.469 ± 0.122 | 0.01 ± <0.01 |
| As4 | 1 | +2.396 ± 0.215 | 0.02 ± <0.01 |
| As5 | 1 | +2.330 ± 0.207 | 0.00 ± <0.01 |
| As6 | 1 | +2.441 ± 0.127 | 0.01 ± <0.01 |
| Se1 | 1 | -11.799 ± 0.263 | 0.00 ± <0.01 |
| Se2 | 1 | -8.046 ± 0.317 | 0.00 ± <0.01 |
| Se3 | 1 | -8.104 ± 0.378 | 0.00 ± <0.01 |
| Se4 | 1 | -8.181 ± 0.602 | 0.01 ± <0.01 |
| Se5 | 1 | -8.173 ± 0.356 | 0.00 ± <0.01 |
| Se6 | 1 | -8.075 ± 0.343 | 0.00 ± <0.01 |

| Site | Nucleus | C_Q (MHz) | Lines with no applied or hyperfine field (MHz) |
| --- | --- | --- | --- |
| Na1 | ²³Na | -0.207 ± 0.069 | 0.104 |
| Na2 | ²³Na | -0.192 ± 0.081 | 0.097 |
| Na3 | ²³Na | -0.176 ± 0.088 | 0.089 |
| Na4 | ²³Na | -0.254 ± 0.169 | 0.128 |
| Na5 | ²³Na | -0.187 ± 0.082 | 0.093 |
| Na6 | ²³Na | -0.377 ± 0.073 | 0.188 |
| Zn1 | ⁶⁷Zn | -7.52 ± 0.10 | 1.13, 2.26 |
| Zn2 | ⁶⁷Zn | +41.9 ± 1.5 | 6.3, 12.6 |
| Zn3 | ⁶⁷Zn | -10.93 ± 0.29 | 1.64, 3.28 |
| Zn4 | ⁶⁷Zn | +35.2 ± 1.4 | 5.3, 10.6 |
| Zn5 | ⁶⁷Zn | +34.1 ± 1.3 | 5.1, 10.2 |
| Zn6 | ⁶⁷Zn | -10.35 ± 0.24 | 1.55, 3.10 |
| Zn7 | ⁶⁷Zn | +34.0 ± 1.3 | 5.1, 10.2 |
| Zn8 | ⁶⁷Zn | -10.42 ± 0.19 | 1.56, 3.13 |
| Zn9 | ⁶⁷Zn | -10.97 ± 0.28 | 1.65, 3.29 |
| Zn10 | ⁶⁷Zn | +35.4 ± 1.4 | 5.3, 10.6 |
| Zn11 | ⁶⁷Zn | -11.04 ± 0.30 | 1.66, 3.31 |
| Zn12 | ⁶⁷Zn | +35.4 ± 1.3 | 5.3, 10.6 |
| As1 | ⁷⁵As | +13.65 ± 0.16 | 6.83 |
| As2 | ⁷⁵As | +18.45 ± 1.52 | 9.23 |
| As3 | ⁷⁵As | +18.57 ± 0.92 | 9.28 |
| As4 | ⁷⁵As | +18.02 ± 1.62 | 9.01 |
| As5 | ⁷⁵As | +17.52 ± 1.55 | 8.76 |
| As6 | ⁷⁵As | +18.35 ± 0.95 | 9.18 |

### NaZn2AsSe, polymorph F2, ordering F2-17

Within 0.02 Å its space group is P1, and its cell of 30 atoms has these vectors in Å, which fix x, y and z: a₁ = (4.0974, 0.0000, 0.0001); a₂ = (2.0487, 3.5487, 0.0001); a₃ = (2.0464, 1.1811, 43.7532). Each atom's number in VASP's tables for this cell (a supercell has its own), its site and its fractional coordinates are:

```
  1 Na1   0.92718 0.92231 0.22574
  2 Na2   0.86991 0.86686 0.39165
  3 Na3   0.70749 0.70254 0.88897
  4 Na4   0.65083 0.64980 0.05476
  5 Na5   0.81489 0.81164 0.55758
  6 Na6   0.75715 0.75775 0.72322
  7 Zn1   0.62682 0.62608 0.12335
  8 Zn2   0.27691 0.27357 0.17540
  9 Zn3   0.57136 0.56783 0.29072
 10 Zn4   0.22132 0.21843 0.33888
 11 Zn5   0.40367 0.40351 0.78796
 12 Zn6   0.05654 0.05433 0.83628
 13 Zn7   0.35172 0.34864 0.95385
 14 Zn8   0.00157 0.00026 0.00202
 15 Zn9   0.51489 0.51256 0.45658
 16 Zn10  0.16585 0.16326 0.50491
 17 Zn11  0.46344 0.46188 0.61039
 18 Zn12  0.11324 0.11323 0.65783
 19 As1   0.60873 0.60548 0.17986
 20 As2   0.55200 0.54914 0.34682
 21 As3   0.38731 0.38507 0.84404
 22 As4   0.33225 0.33099 0.00994
 23 As5   0.49658 0.49400 0.51269
 24 As6   0.13306 0.13142 0.60161
 25 Se1   0.96780 0.96697 0.10084
 26 Se2   0.24563 0.24191 0.26832
 27 Se3   0.07772 0.07762 0.76550
 28 Se4   0.02586 0.02269 0.93140
 29 Se5   0.18906 0.18664 0.43417
 30 Se6   0.43909 0.43921 0.68001
```

| Site | Atoms in the cell | Neighbours (within 1.2 times either atom's nearest, as they are or scaled by covalent radii, with no atom but hydrogen between; a cation among anions lists only those) |
| --- | --- | --- |
| Na1 | 1 | 3 Se at 3.01 Å; 3 As at 3.10–3.11 Å |
| Na2 | 1 | 3 Se at 3.01 Å; 3 As at 3.07–3.08 Å |
| Na3 | 1 | 3 Se at 3.00 Å; 3 As at 3.07–3.08 Å |
| Na4 | 1 | 3 As at 3.07 Å; 3 Se at 3.10–3.11 Å |
| Na5 | 1 | 6 As at 3.05–3.08 Å |
| Na6 | 1 | 6 Se at 3.00–3.03 Å |
| Zn1 | 1 | 1 As at 2.47 Å; 3 Se at 2.56 Å |
| Zn2 | 1 | 3 As at 2.37 Å |
| Zn3 | 1 | 1 As at 2.45 Å; 3 Se at 2.56 Å |
| Zn4 | 1 | 3 As at 2.39 Å |
| Zn5 | 1 | 1 As at 2.45 Å; 3 Se at 2.56 Å |
| Zn6 | 1 | 3 As at 2.39 Å |
| Zn7 | 1 | 1 As at 2.45 Å; 3 Se at 2.56 Å |
| Zn8 | 1 | 3 As at 2.39 Å |
| Zn9 | 1 | 1 As at 2.45 Å; 3 Se at 2.56 Å |
| Zn10 | 1 | 3 As at 2.39 Å |
| Zn11 | 1 | 3 As at 2.40 Å; 1 Se at 3.05 Å |
| Zn12 | 1 | 1 As at 2.46 Å; 3 Se at 2.56 Å |
| As1 | 1 | 4 Zn at 2.37–2.47 Å; 3 Na at 3.10–3.11 Å |
| As2 | 1 | 4 Zn at 2.39–2.45 Å; 3 Na at 3.07–3.08 Å |
| As3 | 1 | 4 Zn at 2.39–2.45 Å; 3 Na at 3.07–3.08 Å |
| As4 | 1 | 4 Zn at 2.39–2.45 Å; 3 Na at 3.07 Å |
| As5 | 1 | 4 Zn at 2.39–2.45 Å; 3 Na at 3.07 Å |
| As6 | 1 | 4 Zn at 2.40–2.46 Å; 3 Na at 3.05 Å |
| Se1 | 1 | 3 Zn at 2.56 Å; 3 Na at 3.10–3.11 Å |
| Se2 | 1 | 3 Zn at 2.56 Å; 3 Na at 3.01 Å |
| Se3 | 1 | 3 Zn at 2.56 Å; 3 Na at 3.00–3.01 Å |
| Se4 | 1 | 3 Zn at 2.56 Å; 3 Na at 3.00 Å |
| Se5 | 1 | 3 Zn at 2.56 Å; 3 Na at 3.01 Å |
| Se6 | 1 | 3 Zn at 2.56 Å; 3 Na at 3.02–3.03 Å; 1 Zn at 3.05 Å |

The main run is in r²SCAN, on a 7×7×1 mesh of k-points. Its settings, its last cycles and its gradients are:

```
ENCUT = 600
LASPH = True
EDIFF = 6e-06
ISMEAR = 0
SIGMA = 0.03
METAGGA = R2SCAN
LEFG = True

       N       E                     dE             d eps       ncg     rms          rms(c)
DAV:  10    -0.323211906066E+03    0.32398E-04   -0.12169E-05  7528   0.867E-02    0.384E-03
DAV:  11    -0.323211893200E+03    0.12865E-04   -0.55428E-06  6328   0.438E-02    0.166E-03
DAV:  12    -0.323211893303E+03   -0.10306E-06   -0.81233E-06  6776   0.268E-02
   1 F= -.32321189E+03 E0= -.32321189E+03  d E =-.281809E-17

Electric field gradients (V/A^2)
---------------------------------------------------------------------
 ion       V_xx      V_yy      V_zz      V_xy      V_xz      V_yz
---------------------------------------------------------------------
   1       0.393     0.446    -0.839    -0.034    -0.036    -0.041
   2       0.387     0.378    -0.765    -0.027    -0.029    -0.004
   3       0.392     0.375    -0.766     0.059     0.067     0.007
   4       0.923     0.950    -1.873    -0.046    -0.043    -0.009
   5       0.790     0.751    -1.541    -0.021    -0.023     0.020
   6      -0.063    -0.080     0.143     0.034     0.035     0.008
   7      13.350    13.287   -26.637     0.119    -0.060     0.135
   8     -69.762   -69.838   139.600     0.009    -0.004     0.014
   9      18.819    18.793   -37.612    -0.052     0.028     0.003
  10     -59.543   -59.557   119.100    -0.006    -0.036    -0.009
  11      18.949    18.944   -37.892     0.016    -0.214    -0.026
  12     -59.997   -59.991   119.988     0.059     0.076    -0.005
  13      18.961    18.927   -37.888     0.046     0.055    -0.074
  14     -59.695   -59.750   119.445    -0.009    -0.009     0.025
  15      18.729    18.706   -37.435    -0.013    -0.047    -0.012
  16     -59.903   -59.894   119.797     0.011    -0.002    -0.006
  17     -57.213   -57.250   114.463    -0.025    -0.032     0.024
  18      17.936    17.931   -35.867    -0.021     0.056    -0.043
  19      -8.097    -8.006    16.103     0.016    -0.109    -0.618
  20     -10.327   -10.238    20.565    -0.095    -0.445    -0.065
  21      -9.695    -9.637    19.331     0.272     1.373     0.025
  22     -10.122   -10.274    20.396    -0.000    -0.090     0.474
  23     -10.792   -10.713    21.505     0.036     0.166    -0.000
  24     -10.372   -10.462    20.834    -0.088    -0.420     0.332
  25      58.638    58.294  -116.932    -0.081    -0.127    -0.274
  26      41.329    41.389   -82.718    -0.021    -0.297     0.010
  27      43.470    43.474   -86.944     0.275     1.017     0.142
  28      41.885    41.774   -83.659    -0.111    -0.075     0.394
  29      42.030    42.074   -84.104     0.073     0.168     0.102
  30      41.692    41.670   -83.363    -0.088    -0.377     0.134
```

For an error bar it is repeated in LAK, on a 7×7×1 mesh of k-points. Its settings, its last cycles and its gradients are:

```
ENCUT = 600
LASPH = True
EDIFF = 6e-06
ISMEAR = 0
SIGMA = 0.03
METAGGA = LAK
LEFG = True

       N       E                     dE             d eps       ncg     rms          rms(c)
DAV:  12     0.319114419521E+03    0.13612E-04   -0.32476E-06  5808   0.238E-02    0.122E-03
DAV:  13     0.319114433887E+03    0.14366E-04   -0.19539E-06  5536   0.202E-02    0.872E-04
DAV:  14     0.319114435973E+03    0.20862E-05   -0.17145E-06  5440   0.141E-02
   1 F= 0.31911444E+03 E0= 0.31911444E+03  d E =-.102043E-18

Electric field gradients (V/A^2)
---------------------------------------------------------------------
 ion       V_xx      V_yy      V_zz      V_xy      V_xz      V_yz
---------------------------------------------------------------------
   1       0.258     0.305    -0.563    -0.040    -0.035    -0.038
   2       0.227     0.204    -0.431    -0.036    -0.030    -0.002
   3       0.222     0.218    -0.441     0.062     0.072    -0.003
   4       0.615     0.634    -1.248    -0.049    -0.039    -0.015
   5       0.647     0.590    -1.237    -0.028    -0.028     0.020
   6      -0.252    -0.265     0.517     0.036     0.038     0.009
   7      13.555    13.504   -27.060     0.123    -0.070     0.131
   8     -72.260   -72.318   144.579     0.014    -0.008     0.007
   9      19.351    19.306   -38.657    -0.059     0.027    -0.000
  10     -61.899   -61.908   123.807    -0.009    -0.046    -0.019
  11      19.439    19.432   -38.871     0.014    -0.214    -0.027
  12     -62.360   -62.346   124.706     0.070     0.101    -0.006
  13      19.436    19.418   -38.853     0.046     0.058    -0.075
  14     -62.041   -62.111   124.151    -0.003    -0.005     0.032
  15      19.276    19.241   -38.518    -0.019    -0.047    -0.014
  16     -62.227   -62.213   124.439     0.012    -0.003    -0.006
  17     -59.446   -59.494   118.940    -0.026    -0.042     0.026
  18      18.309    18.313   -36.622    -0.028     0.059    -0.040
  19      -8.376    -8.268    16.644     0.020    -0.105    -0.642
  20     -11.365   -11.279    22.644    -0.092    -0.445    -0.060
  21     -10.759   -10.723    21.482     0.280     1.391     0.029
  22     -11.501   -11.673    23.173    -0.009    -0.100     0.484
  23     -11.441   -11.369    22.809     0.048     0.181     0.001
  24     -11.033   -11.110    22.143    -0.092    -0.422     0.334
  25      57.935    57.584  -115.519    -0.075    -0.109    -0.260
  26      39.776    39.825   -79.601    -0.024    -0.300     0.021
  27      41.084    41.091   -82.175     0.267     0.998     0.145
  28      40.176    40.071   -80.247    -0.111    -0.074     0.385
  29      40.374    40.413   -80.787     0.077     0.164     0.106
  30      39.249    39.226   -78.476    -0.085    -0.382     0.125
```

At As5, atom 23 of the table, the tensor's principal values are -10.70, -10.81 and 21.51 V/Å². As 1 V/Å² is 10²⁰ V/m², Vzz = 2.151×10²¹ V/m², and η = |-1.070 − (-1.081)|/2.151 = 0.00. Its coupling is C_Q = eQVzz/h = 0.02418 × (311) × (2.151) = 16.172 MHz.

| Site | Atoms | Vzz (10²¹ V/m²) | η |
| --- | --- | --- | --- |
| Na1 | 1 | -0.084 ± 0.028 | 0.10 ± 0.06 |
| Na2 | 1 | -0.077 ± 0.033 | 0.07 ± 0.10 |
| Na3 | 1 | -0.077 ± 0.032 | 0.16 ± 0.12 |
| Na4 | 1 | -0.187 ± 0.062 | 0.05 ± 0.03 |
| Na5 | 1 | -0.154 ± 0.030 | 0.04 ± 0.03 |
| Na6 | 1 | +0.015 ± 0.037 | 0.44 ± 0.30 |
| Zn1 | 1 | -2.664 ± 0.042 | 0.01 ± <0.01 |
| Zn2 | 1 | +13.960 ± 0.498 | 0.00 ± <0.01 |
| Zn3 | 1 | -3.761 ± 0.104 | 0.00 ± <0.01 |
| Zn4 | 1 | +11.910 ± 0.471 | 0.00 ± <0.01 |
| Zn5 | 1 | -3.789 ± 0.098 | 0.00 ± <0.01 |
| Zn6 | 1 | +11.999 ± 0.472 | 0.00 ± <0.01 |
| Zn7 | 1 | -3.789 ± 0.097 | 0.00 ± <0.01 |
| Zn8 | 1 | +11.945 ± 0.471 | 0.00 ± <0.01 |
| Zn9 | 1 | -3.744 ± 0.108 | 0.00 ± <0.01 |
| Zn10 | 1 | +11.980 ± 0.464 | 0.00 ± <0.01 |
| Zn11 | 1 | +11.446 ± 0.448 | 0.00 ± <0.01 |
| Zn12 | 1 | -3.587 ± 0.075 | 0.00 ± <0.01 |
| As1 | 1 | +1.612 ± 0.054 | 0.00 ± <0.01 |
| As2 | 1 | +2.057 ± 0.208 | 0.01 ± <0.01 |
| As3 | 1 | +1.940 ± 0.215 | 0.03 ± <0.01 |
| As4 | 1 | +2.040 ± 0.278 | 0.01 ± <0.01 |
| As5 | 1 | +2.151 ± 0.130 | 0.00 ± <0.01 |
| As6 | 1 | +2.084 ± 0.131 | 0.01 ± <0.01 |
| Se1 | 1 | -11.693 ± 0.141 | 0.00 ± <0.01 |
| Se2 | 1 | -8.272 ± 0.312 | 0.00 ± <0.01 |
| Se3 | 1 | -8.695 ± 0.477 | 0.01 ± <0.01 |
| Se4 | 1 | -8.366 ± 0.341 | 0.00 ± <0.01 |
| Se5 | 1 | -8.410 ± 0.332 | 0.00 ± <0.01 |
| Se6 | 1 | -8.336 ± 0.489 | 0.00 ± <0.01 |

| Site | Nucleus | C_Q (MHz) | Lines with no applied or hyperfine field (MHz) |
| --- | --- | --- | --- |
| Na1 | ²³Na | -0.212 ± 0.069 | 0.106 |
| Na2 | ²³Na | -0.193 ± 0.084 | 0.096 |
| Na3 | ²³Na | -0.194 ± 0.081 | 0.097 |
| Na4 | ²³Na | -0.471 ± 0.157 | 0.236 |
| Na5 | ²³Na | -0.388 ± 0.076 | 0.194 |
| Na6 | ²³Na | +0.038 ± 0.093 | 0.019 |
| Zn1 | ⁶⁷Zn | -7.86 ± 0.12 | 1.18, 2.36 |
| Zn2 | ⁶⁷Zn | +41.2 ± 1.5 | 6.2, 12.4 |
| Zn3 | ⁶⁷Zn | -11.10 ± 0.31 | 1.66, 3.33 |
| Zn4 | ⁶⁷Zn | +35.1 ± 1.4 | 5.3, 10.5 |
| Zn5 | ⁶⁷Zn | -11.18 ± 0.29 | 1.68, 3.35 |
| Zn6 | ⁶⁷Zn | +35.4 ± 1.4 | 5.3, 10.6 |
| Zn7 | ⁶⁷Zn | -11.18 ± 0.28 | 1.68, 3.35 |
| Zn8 | ⁶⁷Zn | +35.2 ± 1.4 | 5.3, 10.6 |
| Zn9 | ⁶⁷Zn | -11.04 ± 0.32 | 1.66, 3.31 |
| Zn10 | ⁶⁷Zn | +35.3 ± 1.4 | 5.3, 10.6 |
| Zn11 | ⁶⁷Zn | +33.8 ± 1.3 | 5.1, 10.1 |
| Zn12 | ⁶⁷Zn | -10.58 ± 0.22 | 1.59, 3.17 |
| As1 | ⁷⁵As | +12.12 ± 0.41 | 6.06 |
| As2 | ⁷⁵As | +15.47 ± 1.56 | 7.73 |
| As3 | ⁷⁵As | +14.59 ± 1.61 | 7.29 |
| As4 | ⁷⁵As | +15.34 ± 2.09 | 7.67 |
| As5 | ⁷⁵As | +16.17 ± 0.98 | 8.09 |
| As6 | ⁷⁵As | +15.67 ± 0.98 | 7.84 |

### NaZn4As3, a competing phase

Within 0.02 Å its space group is R-3m, and its cell of 8 atoms has these vectors in Å, which fix x, y and z: a₁ = (-2.0651, 3.5768, 0.0000); a₂ = (2.0651, 3.5768, 0.0000); a₃ = (-2.0651, -1.1923, -10.7211). Each atom's number in VASP's tables for this cell (a supercell has its own), its site and its fractional coordinates are:

```
  1 Na1   0.50000 0.00000 0.50000
  2 Zn1   0.09151 0.81699 0.72548
  3 Zn1   0.90849 0.18301 0.27452
  4 Zn2   0.30061 0.39877 0.09816
  5 Zn2   0.69939 0.60123 0.90184
  6 As1   0.22521 0.54957 0.32436
  7 As1   0.77479 0.45043 0.67564
  8 As2   0.00000 0.00000 0.00000
```

| Site | Atoms in the cell | Neighbours (within 1.2 times either atom's nearest, as they are or scaled by covalent radii, with no atom but hydrogen between; a cation among anions lists only those) |
| --- | --- | --- |
| Na1 | 1 | 6 As at 3.04 Å |
| Zn1 | 2 | 3 As at 2.44 Å; 1 As at 2.94 Å |
| Zn2 | 2 | 4 As at 2.43–2.61 Å |
| As1 | 2 | 4 Zn at 2.43–2.44 Å; 3 Na at 3.04 Å |
| As2 | 1 | 8 Zn at 2.61–2.94 Å |

The main run is in r²SCAN, on a 7×7×2 mesh of k-points. Its settings, its last cycles and its gradients are:

```
ENCUT = 600
LASPH = True
EDIFF = 1.6e-06
ISMEAR = 0
SIGMA = 0.03
METAGGA = R2SCAN
LEFG = True

       N       E                     dE             d eps       ncg     rms          rms(c)
DAV:  11    -0.861934227312E+02    0.39269E-05   -0.12048E-05  4224   0.119E-01    0.126E-03
DAV:  12    -0.861934205595E+02    0.21718E-05   -0.34425E-06  3112   0.306E-02    0.200E-03
DAV:  13    -0.861934206832E+02   -0.12372E-06   -0.59406E-07  2336   0.272E-02
   1 F= -.86193421E+02 E0= -.86193421E+02  d E =-.781371E-19

Electric field gradients (V/A^2)
---------------------------------------------------------------------
 ion       V_xx      V_yy      V_zz      V_xy      V_xz      V_yz
---------------------------------------------------------------------
   1       0.615     0.616    -1.231     0.000     0.000     0.000
   2     -43.383   -43.383    86.766    -0.000    -0.000    -0.000
   3     -43.383   -43.383    86.766    -0.000    -0.000    -0.000
   4      21.247    21.248   -42.495     0.000    -0.000    -0.000
   5      21.247    21.248   -42.495     0.000    -0.000    -0.000
   6     -13.332   -13.333    26.665     0.000    -0.000     0.000
   7     -13.332   -13.333    26.665     0.000    -0.000     0.000
   8      23.495    23.495   -46.989     0.000     0.000     0.000
```

For an error bar it is repeated in LAK, on a 7×7×2 mesh of k-points. Its settings, its last cycles and its gradients are:

```
ENCUT = 600
LASPH = True
EDIFF = 1.6e-06
ISMEAR = 0
SIGMA = 0.03
METAGGA = LAK
LEFG = True

       N       E                     dE             d eps       ncg     rms          rms(c)
DAV:  11     0.943779978709E+02    0.88200E-05   -0.24393E-06  2776   0.267E-02    0.756E-04
DAV:  12     0.943780049725E+02    0.71016E-05   -0.18651E-06  2696   0.159E-02    0.126E-03
DAV:  13     0.943780057860E+02    0.81350E-06   -0.55388E-07  2352   0.156E-02
   1 F= 0.94378006E+02 E0= 0.94378006E+02  d E =-.661230E-29

Electric field gradients (V/A^2)
---------------------------------------------------------------------
 ion       V_xx      V_yy      V_zz      V_xy      V_xz      V_yz
---------------------------------------------------------------------
   1       0.438     0.439    -0.877     0.000     0.000     0.000
   2     -45.238   -45.238    90.476    -0.000    -0.000    -0.000
   3     -45.238   -45.238    90.476    -0.000    -0.000    -0.000
   4      21.964    21.965   -43.929     0.000    -0.000    -0.000
   5      21.964    21.965   -43.929     0.000    -0.000    -0.000
   6     -14.687   -14.688    29.376     0.000    -0.000     0.000
   7     -14.687   -14.688    29.376     0.000    -0.000     0.000
   8      23.668    23.669   -47.337     0.000     0.000     0.000
```

At As2, atom 8 of the table, the tensor's principal values are 23.49, 23.49 and -46.99 V/Å². As 1 V/Å² is 10²⁰ V/m², Vzz = -4.699×10²¹ V/m², and η = |2.349 − (2.349)|/4.699 = 0.00. Its coupling is C_Q = eQVzz/h = 0.02418 × (311) × (-4.699) = -35.335 MHz.

| Site | Atoms | Vzz (10²¹ V/m²) | η |
| --- | --- | --- | --- |
| Na1 | 1 | -0.123 ± 0.035 | 0.00 ± <0.01 |
| Zn1 | 2 | +8.677 ± 0.371 | 0.00 ± <0.01 |
| Zn2 | 2 | -4.249 ± 0.143 | 0.00 ± <0.01 |
| As1 | 2 | +2.667 ± 0.271 | 0.00 ± <0.01 |
| As2 | 1 | -4.699 ± 0.035 | 0.00 ± <0.01 |

| Site | Nucleus | C_Q (MHz) | Lines with no applied or hyperfine field (MHz) |
| --- | --- | --- | --- |
| Na1 | ²³Na | -0.310 ± 0.089 | 0.155 |
| Zn1 | ⁶⁷Zn | +25.60 ± 1.09 | 3.84, 7.68 |
| Zn2 | ⁶⁷Zn | -12.54 ± 0.42 | 1.88, 3.76 |
| As1 | ⁷⁵As | +20.05 ± 2.04 | 10.03 |
| As2 | ⁷⁵As | -35.3 ± 0.3 | 17.7 |

### Na4Zn3Se5, a competing phase

Within 0.02 Å its space group is Pnma, and its cell of 48 atoms has these vectors in Å, which fix x, y and z: a₁ = (0.0000, -4.1098, 0.0000); a₂ = (-13.5096, 0.0000, 0.0000); a₃ = (0.0000, 0.0000, -19.1456). Each atom's number in VASP's tables for this cell (a supercell has its own), its site and its fractional coordinates are:

```
  1 Na1   0.75000 0.00847 0.73120
  2 Na1   0.75000 0.50847 0.76880
  3 Na1   0.25000 0.99153 0.26880
  4 Na1   0.25000 0.49153 0.23120
  5 Na2   0.75000 0.98659 0.08441
  6 Na2   0.75000 0.48659 0.41559
  7 Na2   0.25000 0.01341 0.91559
  8 Na2   0.25000 0.51341 0.58441
  9 Na3   0.75000 0.89142 0.54549
 10 Na3   0.75000 0.39142 0.95451
 11 Na3   0.25000 0.10858 0.45451
 12 Na3   0.25000 0.60858 0.04549
 13 Na4   0.75000 0.73431 0.66521
 14 Na4   0.75000 0.23431 0.83479
 15 Na4   0.25000 0.26569 0.33479
 16 Na4   0.25000 0.76569 0.16521
 17 Zn1   0.75000 0.79257 0.95743
 18 Zn1   0.75000 0.29257 0.54257
 19 Zn1   0.25000 0.20743 0.04257
 20 Zn1   0.25000 0.70743 0.45743
 21 Zn2   0.75000 0.67481 0.28002
 22 Zn2   0.75000 0.17481 0.21998
 23 Zn2   0.25000 0.32519 0.71998
 24 Zn2   0.25000 0.82519 0.78002
 25 Zn3   0.75000 0.42139 0.13331
 26 Zn3   0.75000 0.92139 0.36669
 27 Zn3   0.25000 0.57861 0.86669
 28 Zn3   0.25000 0.07861 0.63331
 29 Se1   0.75000 0.88061 0.84459
 30 Se1   0.75000 0.38061 0.65541
 31 Se1   0.25000 0.11939 0.15541
 32 Se1   0.25000 0.61939 0.34459
 33 Se2   0.75000 0.84909 0.25027
 34 Se2   0.75000 0.34909 0.24973
 35 Se2   0.25000 0.15091 0.74973
 36 Se2   0.25000 0.65091 0.75027
 37 Se3   0.75000 0.65728 0.52256
 38 Se3   0.75000 0.15728 0.97744
 39 Se3   0.25000 0.34272 0.47744
 40 Se3   0.25000 0.84272 0.02256
 41 Se4   0.75000 0.60504 0.15681
 42 Se4   0.75000 0.10504 0.34319
 43 Se4   0.25000 0.39496 0.84319
 44 Se4   0.25000 0.89496 0.65681
 45 Se5   0.75000 0.61241 0.93547
 46 Se5   0.75000 0.11241 0.56453
 47 Se5   0.25000 0.38759 0.06453
 48 Se5   0.25000 0.88759 0.43547
```

| Site | Atoms in the cell | Neighbours (within 1.2 times either atom's nearest, as they are or scaled by covalent radii, with no atom but hydrogen between; a cation among anions lists only those) |
| --- | --- | --- |
| Na1 | 4 | 5 Se at 2.77–2.93 Å; 1 Se at 3.49 Å |
| Na2 | 4 | 5 Se at 3.05–3.08 Å |
| Na3 | 4 | 6 Se at 2.94–3.19 Å |
| Na4 | 4 | 5 Se at 2.85–2.99 Å |
| Zn1 | 4 | 4 Se at 2.47–2.50 Å |
| Zn2 | 4 | 4 Se at 2.42–2.54 Å |
| Zn3 | 4 | 4 Se at 2.43–2.52 Å |
| Se1 | 4 | 3 Zn at 2.47–2.51 Å; 3 Na at 2.77–3.05 Å |
| Se2 | 4 | 2 Zn at 2.42–2.43 Å; 4 Na at 2.84–2.85 Å |
| Se3 | 4 | 2 Zn at 2.50 Å; 5 Na at 2.92–3.19 Å |
| Se4 | 4 | 2 Zn at 2.52–2.54 Å; 6 Na at 2.93–2.99 Å |
| Se5 | 4 | 3 Zn at 2.47–2.48 Å; 3 Na at 2.94–3.01 Å; 1 Na at 3.49 Å |

The main run is in r²SCAN, on a 6×2×2 mesh of k-points. Its settings, its last cycles and its gradients are:

```
ENCUT = 600
LASPH = True
EDIFF = 9.6e-06
ISMEAR = 0
SIGMA = 0.03
METAGGA = R2SCAN
LEFG = True

       N       E                     dE             d eps       ncg     rms          rms(c)
DAV:   7    -0.501798675136E+03    0.23703E-03   -0.11642E-03 10305   0.575E-01    0.188E-02
DAV:   8    -0.501798624523E+03    0.50613E-04   -0.18641E-04  9810   0.170E-01    0.631E-03
DAV:   9    -0.501798621797E+03    0.27261E-05   -0.30360E-05  7065   0.723E-02
   1 F= -.50179862E+03 E0= -.50179862E+03  d E =-.233759E-22

Electric field gradients (V/A^2)
---------------------------------------------------------------------
 ion       V_xx      V_yy      V_zz      V_xy      V_xz      V_yz
---------------------------------------------------------------------
   1      -3.898    -2.284     6.182    -0.000    -2.678     0.000
   2      -3.898    -2.284     6.182     0.000     2.678     0.000
   3      -3.898    -2.284     6.182    -0.000    -2.678     0.000
   4      -3.898    -2.284     6.182    -0.000     2.678    -0.000
   5      -0.858    -2.177     3.034    -0.000    -2.297     0.000
   6      -0.858    -2.177     3.034    -0.000     2.297    -0.000
   7      -0.858    -2.177     3.034     0.000    -2.297    -0.000
   8      -0.858    -2.177     3.034    -0.000     2.297    -0.000
   9       4.323    -2.525    -1.798    -0.000    -1.152    -0.000
  10       4.323    -2.525    -1.798    -0.000     1.152    -0.000
  11       4.323    -2.525    -1.798     0.000    -1.152     0.000
  12       4.323    -2.525    -1.798     0.000     1.152     0.000
  13       2.573    -1.209    -1.364     0.000     3.398    -0.000
  14       2.573    -1.209    -1.364    -0.000    -3.398     0.000
  15       2.573    -1.209    -1.364    -0.000     3.398    -0.000
  16       2.573    -1.209    -1.364    -0.000    -3.398     0.000
  17      -3.069     0.485     2.584     0.000     0.130     0.000
  18      -3.069     0.485     2.584     0.000    -0.130    -0.000
  19      -3.069     0.485     2.584     0.000     0.130     0.000
  20      -3.069     0.485     2.584     0.000    -0.130     0.000
  21     -16.841     4.820    12.021     0.000    14.126     0.000
  22     -16.841     4.820    12.021     0.000   -14.126     0.000
  23     -16.841     4.820    12.021     0.000    14.126     0.000
  24     -16.841     4.820    12.021    -0.000   -14.126     0.000
  25      12.849     1.795   -14.643     0.000     8.996     0.000
  26      12.849     1.795   -14.643     0.000    -8.996     0.000
  27      12.849     1.795   -14.643    -0.000     8.996    -0.000
  28      12.849     1.795   -14.643     0.000    -8.996     0.000
  29    -125.690    93.697    31.993    -0.000    -7.162    -0.000
  30    -125.690    93.697    31.993     0.000     7.162     0.000
  31    -125.690    93.697    31.993     0.000    -7.162     0.000
  32    -125.690    93.697    31.993    -0.000     7.162    -0.000
  33      94.996  -186.987    91.991     0.000     9.337     0.000
  34      94.996  -186.987    91.991     0.000    -9.337    -0.000
  35      94.996  -186.987    91.991    -0.000     9.337     0.000
  36      94.996  -186.987    91.991    -0.000    -9.337    -0.000
  37     -85.381   126.776   -41.396    -0.000   -53.336    -0.000
  38     -85.381   126.776   -41.396    -0.000    53.336     0.000
  39     -85.381   126.776   -41.396     0.000   -53.336     0.000
  40     -85.381   126.776   -41.396     0.000    53.336    -0.000
  41      71.828  -138.415    66.588    -0.000    81.423     0.000
  42      71.828  -138.415    66.588     0.000   -81.423    -0.000
  43      71.828  -138.415    66.588    -0.000    81.423    -0.000
  44      71.828  -138.415    66.588    -0.000   -81.423     0.000
  45     -12.338    92.981   -80.643    -0.000    78.625    -0.000
  46     -12.338    92.981   -80.643     0.000   -78.625    -0.000
  47     -12.338    92.981   -80.643    -0.000    78.625     0.000
  48     -12.338    92.981   -80.643    -0.000   -78.625     0.000
```

For an error bar it is repeated in LAK, on a 6×2×2 mesh of k-points. Its settings, its last cycles and its gradients are:

```
ENCUT = 600
LASPH = True
EDIFF = 9.6e-06
ISMEAR = 0
SIGMA = 0.03
METAGGA = LAK
LEFG = True

       N       E                     dE             d eps       ncg     rms          rms(c)
DAV:  11     0.411748050231E+03    0.21766E-04   -0.41284E-06  5070   0.157E-02    0.923E-04
DAV:  12     0.411748063408E+03    0.13176E-04   -0.26878E-06  4950   0.165E-02    0.799E-04
DAV:  13     0.411748067741E+03    0.43339E-05   -0.13102E-06  4845   0.137E-02
   1 F= 0.41174807E+03 E0= 0.41174807E+03  d E =-.307649E-23

Electric field gradients (V/A^2)
---------------------------------------------------------------------
 ion       V_xx      V_yy      V_zz      V_xy      V_xz      V_yz
---------------------------------------------------------------------
   1      -3.954    -2.083     6.038    -0.000    -3.034     0.000
   2      -3.954    -2.083     6.038     0.000     3.034     0.000
   3      -3.954    -2.083     6.038     0.000    -3.034     0.000
   4      -3.954    -2.083     6.038    -0.000     3.034    -0.000
   5      -0.610    -2.289     2.899    -0.000    -1.935    -0.000
   6      -0.610    -2.289     2.899    -0.000     1.935    -0.000
   7      -0.610    -2.289     2.899     0.000    -1.935    -0.000
   8      -0.610    -2.289     2.899    -0.000     1.935    -0.000
   9       4.355    -2.745    -1.610    -0.000    -0.824    -0.000
  10       4.355    -2.745    -1.610    -0.000     0.824    -0.000
  11       4.355    -2.745    -1.610     0.000    -0.824    -0.000
  12       4.355    -2.745    -1.610     0.000     0.824     0.000
  13       2.458    -1.141    -1.317    -0.000     3.438    -0.000
  14       2.458    -1.141    -1.317    -0.000    -3.438     0.000
  15       2.458    -1.141    -1.317    -0.000     3.438    -0.000
  16       2.458    -1.141    -1.317    -0.000    -3.438     0.000
  17      -3.034     0.293     2.740     0.000    -0.129     0.000
  18      -3.034     0.293     2.740    -0.000     0.129    -0.000
  19      -3.034     0.293     2.740     0.000    -0.129     0.000
  20      -3.034     0.293     2.740    -0.000     0.129    -0.000
  21     -17.137     5.197    11.941     0.000    14.517     0.000
  22     -17.137     5.197    11.941     0.000   -14.517     0.000
  23     -17.137     5.197    11.941     0.000    14.517    -0.000
  24     -17.137     5.197    11.941    -0.000   -14.517    -0.000
  25      13.138     2.032   -15.169    -0.000     9.067     0.000
  26      13.138     2.032   -15.169     0.000    -9.067    -0.000
  27      13.138     2.032   -15.169    -0.000     9.067    -0.000
  28      13.138     2.032   -15.169     0.000    -9.067     0.000
  29    -119.673    91.384    28.289    -0.000    -7.316    -0.000
  30    -119.673    91.384    28.289    -0.000     7.316     0.000
  31    -119.673    91.384    28.289     0.000    -7.316     0.000
  32    -119.673    91.384    28.289    -0.000     7.316    -0.000
  33      89.743  -178.847    89.104     0.000     8.700     0.000
  34      89.743  -178.847    89.104     0.000    -8.700    -0.000
  35      89.743  -178.847    89.104    -0.000     8.700     0.000
  36      89.743  -178.847    89.104    -0.000    -8.700    -0.000
  37     -81.667   120.553   -38.886    -0.000   -50.370    -0.000
  38     -81.667   120.553   -38.886    -0.000    50.370     0.000
  39     -81.667   120.553   -38.886     0.000   -50.370     0.000
  40     -81.667   120.553   -38.886     0.000    50.370    -0.000
  41      68.875  -132.147    63.272    -0.000    77.622     0.000
  42      68.875  -132.147    63.272     0.000   -77.622    -0.000
  43      68.875  -132.147    63.272    -0.000    77.622    -0.000
  44      68.875  -132.147    63.272    -0.000   -77.622     0.000
  45     -12.246    90.295   -78.049    -0.000    74.618    -0.000
  46     -12.246    90.295   -78.049     0.000   -74.618    -0.000
  47     -12.246    90.295   -78.049    -0.000    74.618     0.000
  48     -12.246    90.295   -78.049     0.000   -74.618     0.000
```

At Zn2, atom 21 of the table, the tensor's principal values are 4.82, 17.78 and -22.60 V/Å². As 1 V/Å² is 10²⁰ V/m², Vzz = -2.260×10²¹ V/m², and η = |0.482 − (1.778)|/2.260 = 0.57. Its coupling is C_Q = eQVzz/h = 0.02418 × (122) × (-2.260) = -6.668 MHz.

| Site | Atoms | Vzz (10²¹ V/m²) | η |
| --- | --- | --- | --- |
| Na1 | 4 | +0.685 ± 0.004 | 0.33 ± 0.06 |
| Na2 | 4 | +0.410 ± 0.034 | 0.06 ± 0.16 |
| Na3 | 4 | +0.453 ± 0.007 | 0.11 ± 0.11 |
| Na4 | 4 | +0.453 ± 0.004 | 0.47 ± 0.03 |
| Zn1 | 4 | -0.307 ± 0.004 | 0.68 ± 0.12 |
| Zn2 | 4 | -2.260 ± 0.054 | 0.57 ± 0.02 |
| Zn3 | 4 | -1.733 ± 0.050 | 0.79 ± 0.02 |
| Se1 | 4 | -12.601 ± 0.598 | 0.49 ± 0.04 |
| Se2 | 4 | -18.699 ± 0.814 | 0.10 ± <0.01 |
| Se3 | 4 | +12.678 ± 0.622 | 0.91 ± <0.01 |
| Se4 | 4 | +15.067 ± 0.693 | 0.84 ± <0.01 |
| Se5 | 4 | -13.221 ± 0.552 | 0.41 ± 0.02 |

| Site | Nucleus | C_Q (MHz) | Lines with no applied or hyperfine field (MHz) |
| --- | --- | --- | --- |
| Na1 | ²³Na | +1.72 ± 0.01 | 0.88 |
| Na2 | ²³Na | +1.03 ± 0.09 | 0.52 |
| Na3 | ²³Na | +1.14 ± 0.02 | 0.57 |
| Na4 | ²³Na | +1.14 ± 0.01 | 0.59 |
| Zn1 | ⁶⁷Zn | -0.906 ± 0.010 | 0.193, 0.253 |
| Zn2 | ⁶⁷Zn | -6.67 ± 0.16 | 1.31, 1.89 |
| Zn3 | ⁶⁷Zn | -5.11 ± 0.15 | 1.17, 1.40 |

### ZnSe, a competing phase

Within 0.02 Å its space group is F-43m, and its cell of 2 atoms has these vectors in Å, which fix x, y and z: a₁ = (0.0000, 2.8263, 2.8263); a₂ = (2.8263, 0.0000, 2.8263); a₃ = (2.8263, 2.8263, 0.0000). Each atom's number in VASP's tables for this cell (a supercell has its own), its site and its fractional coordinates are:

```
  1 Zn1   0.75000 0.75000 0.75000
  2 Se1   0.50000 0.50000 0.50000
```

| Site | Atoms in the cell | Neighbours (within 1.2 times either atom's nearest, as they are or scaled by covalent radii, with no atom but hydrogen between; a cation among anions lists only those) |
| --- | --- | --- |
| Zn1 | 1 | 4 Se at 2.45 Å |
| Se1 | 1 | 4 Zn at 2.45 Å |

The main run is in r²SCAN, on a 7×7×7 mesh of k-points. Its settings, its last cycles and its gradients are:

```
ENCUT = 600
LASPH = True
EDIFF = 4e-07
ISMEAR = 0
SIGMA = 0.03
METAGGA = R2SCAN
LEFG = True

       N       E                     dE             d eps       ncg     rms          rms(c)
DAV:   7    -0.249071162248E+02   -0.19314E-04   -0.44404E-06   880   0.597E-02    0.132E-03
DAV:   8    -0.249071191787E+02   -0.29539E-05   -0.10919E-07   864   0.333E-03    0.459E-04
DAV:   9    -0.249071190967E+02    0.81962E-07   -0.34010E-08   448   0.201E-03
   1 F= -.24907119E+02 E0= -.24907119E+02  d E =-.239943E-22

Electric field gradients (V/A^2)
---------------------------------------------------------------------
 ion       V_xx      V_yy      V_zz      V_xy      V_xz      V_yz
---------------------------------------------------------------------
   1       0.000     0.000    -0.000    -0.001    -0.001    -0.001
   2       0.000     0.000    -0.000     0.000     0.000     0.000
```

For an error bar it is repeated in LAK, on a 7×7×7 mesh of k-points. Its settings, its last cycles and its gradients are:

```
ENCUT = 600
LASPH = True
EDIFF = 4e-07
ISMEAR = 0
SIGMA = 0.03
METAGGA = LAK
LEFG = True

       N       E                     dE             d eps       ncg     rms          rms(c)
DAV:   7     0.278717829797E+02   -0.14928E-05   -0.69262E-06   784   0.285E-02    0.294E-03
DAV:   8     0.278717898769E+02    0.68972E-05   -0.20541E-06   832   0.204E-02    0.331E-04
DAV:   9     0.278717902346E+02    0.35765E-06   -0.83751E-08   576   0.247E-03
   1 F= 0.27871790E+02 E0= 0.27871790E+02  d E =-.103853E-16

Electric field gradients (V/A^2)
---------------------------------------------------------------------
 ion       V_xx      V_yy      V_zz      V_xy      V_xz      V_yz
---------------------------------------------------------------------
   1       0.000     0.000    -0.000    -0.001    -0.001    -0.001
   2       0.000     0.000    -0.000     0.000     0.000     0.000
```

Every gradient is under 0.005×10²¹ V/m², which is the numerical noise.

| Site | Atoms | Vzz (10²¹ V/m²) | η |
| --- | --- | --- | --- |
| Zn1 | 1 | +0.000 ± <0.001 | none |
| Se1 | 1 | +0.000 ± <0.001 | none |

### Pictures

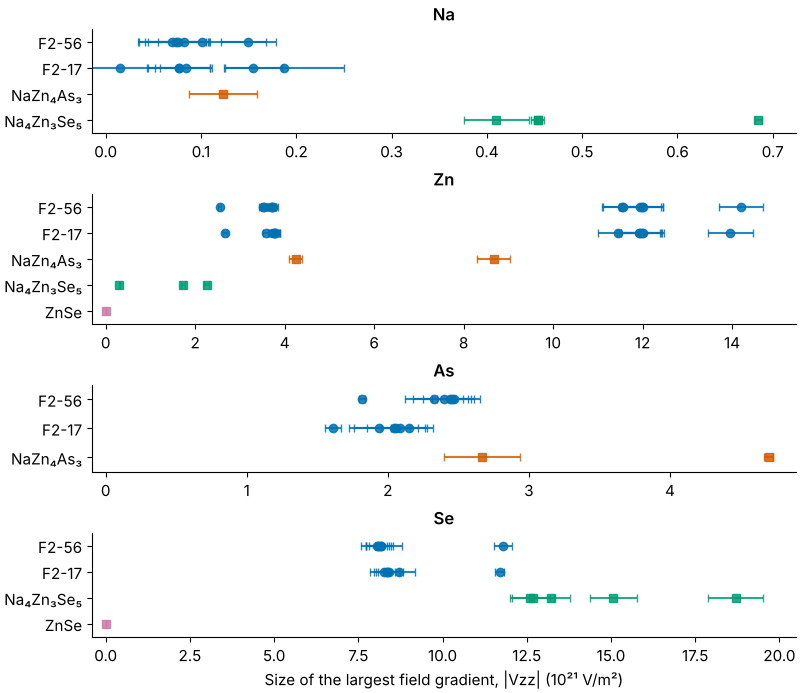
The size of the largest principal field gradient, |Vzz|, at each site of NaZn2AsSe (F2), as circles, and of its competing phases, as squares, in VASP's r²SCAN. A bar is the change to LAK. Each element has its own scale.

### Wall times

Each is the whole time from the start to the converged result. Like runs can differ several times over from one machine to another.

```
VASP, r²SCAN, field gradients, NaZn2AsSe (F2-56), 30 atoms, 600 eV, 7×7×1 k-points: 11.8 min on 16 virtual CPU cores (AMD EPYC)
VASP, LAK, field gradients, NaZn2AsSe (F2-56), 30 atoms, 600 eV, 7×7×1 k-points: 16.4 min on 16 virtual CPU cores (AMD EPYC)
VASP, r²SCAN, field gradients, NaZn2AsSe (F2-17), 30 atoms, 600 eV, 7×7×1 k-points: 29 min on 16 virtual CPU cores
VASP, LAK, field gradients, NaZn2AsSe (F2-17), 30 atoms, 600 eV, 7×7×1 k-points: 23.2 min on 16 virtual CPU cores (AMD EPYC)
VASP, r²SCAN, field gradients, NaZn4As3, 8 atoms, 600 eV, 7×7×2 k-points: 3 min on 16 virtual CPU cores
VASP, LAK, field gradients, NaZn4As3, 8 atoms, 600 eV, 7×7×2 k-points: 2.3 min on 16 virtual CPU cores (AMD EPYC)
VASP, r²SCAN, field gradients, Na4Zn3Se5, 48 atoms, 600 eV, 6×2×2 k-points: 14 min on 60 virtual CPU cores
VASP, LAK, field gradients, Na4Zn3Se5, 48 atoms, 600 eV, 6×2×2 k-points: 13.8 min on 60 virtual CPU cores (Intel(R) Xeon(R) Processor)
VASP, r²SCAN, field gradients, ZnSe, 2 atoms, 600 eV, 7×7×7 k-points: under 0.5 min on 16 virtual CPU cores
VASP, LAK, field gradients, ZnSe, 2 atoms, 600 eV, 7×7×7 k-points: 0.23 min on 16 virtual CPU cores (AMD EPYC)
```

Further known sources of error: the PAW files or their frozen cores.

## Core levels of NaZn2AsSe, polymorph F2

A core electron's binding energy has two parts: the depth of its level in the ground state, and the energy that the other electrons gain as they screen the hole. Only the first is calculated here. The second differs between sites and between crystals, by as much or more, so these aren't the shifts that a spectrum would show. The levels are from r²SCAN, at a cutoff of 500 eV, on the structure that r²SCAN+rVV10 relaxed, and are repeated in LAK, a meta-GGA of another design, for an error bar.

No hole is made. This crystal would need a supercell of 360 atoms, which wasn't run.

Orderings of polymorph F2: F2-56, Cm, 30 atoms, standing for orderings with 45% of the polymorph's weight at 300 K; F2-17, P1, 30 atoms, standing for orderings with 23% of the polymorph's weight at 300 K. Within 0.1 Å F2-56 has the symmetry R3m, so small splittings between sites which that makes alike may be left over from the relaxation. Within 0.1 Å F2-17 has the symmetry R3m, so small splittings between sites which that makes alike may be left over from the relaxation.

For reference, NaZn4As3, Na4Zn3Se5 and ZnSe are relaxed in the same way and put through the same calculation. They made up the lowest mixture of competing phases at 0 K in the learned potential of the structure search. DFT may favour another mixture, so a sample that split could hold other phases, with other spectra.

### NaZn2AsSe, polymorph F2, ordering F2-56

Within 0.02 Å its space group is Cm, and its cell of 30 atoms has these vectors in Å, which fix x, y and z: a₁ = (3.5391, -2.0430, -0.0001); a₂ = (3.5391, 2.0430, -0.0001); a₃ = (-2.3604, 0.0000, 43.6582). Each atom's number in VASP's tables for this cell (a supercell has its own), its site and its fractional coordinates are:

(This output is printed above, under “Field gradients at the nuclei of NaZn2AsSe, polymorph F2”.)

(This table is printed above, under “Field gradients at the nuclei of NaZn2AsSe, polymorph F2”.)

The ground state in r²SCAN, on a 7×7×1 mesh, where the highest filled level is at 3.4516 and the lowest empty one at 4.2348 eV. Its core levels, by atom, are:

```
       N       E                     dE             d eps       ncg     rms          rms(c)
DAV:  12    -0.323015036629E+03    0.14615E-05   -0.23331E-06  3192   0.168E-02
   1 F= -.32301504E+03 E0= -.32301504E+03  d E =-.319114E-25

the core state eigenenergies are
   1-  1s  -1045.0326  2s    -54.1847
   2-  1s  -1045.0066  2s    -54.1564
   3-  1s  -1044.8390  2s    -53.9888
   4-  1s  -1044.8220  2s    -53.9643
   5-  1s  -1044.9464  2s    -54.0965
   6-  1s  -1044.7911  2s    -53.9490
   7-  1s  -9582.0594  2s  -1172.1780  2p  -1019.0965  3s   -130.9108  3p    -84.3001
   8-  1s  -9582.3678  2s  -1172.5606  2p  -1019.4758  3s   -131.1639  3p    -84.5473
   9-  1s  -9582.5040  2s  -1172.6207  2p  -1019.5390  3s   -131.3754  3p    -84.7663
  10-  1s  -9582.3614  2s  -1172.5407  2p  -1019.4561  3s   -131.1815  3p    -84.5669
  11-  1s  -9582.2130  2s  -1172.3906  2p  -1019.3061  3s   -131.0341  3p    -84.4195
  12-  1s  -9582.3570  2s  -1172.4741  2p  -1019.3923  3s   -131.2301  3p    -84.6210
  13-  1s  -9582.1191  2s  -1172.2962  2p  -1019.2117  3s   -130.9411  3p    -84.3266
  14-  1s  -9582.2714  2s  -1172.3880  2p  -1019.3062  3s   -131.1448  3p    -84.5357
  15-  1s  -9582.4363  2s  -1172.5531  2p  -1019.4714  3s   -131.3082  3p    -84.6991
  16-  1s  -9582.3059  2s  -1172.4855  2p  -1019.4009  3s   -131.1260  3p    -84.5113
  17-  1s  -9582.3820  2s  -1172.4990  2p  -1019.4172  3s   -131.2536  3p    -84.6444
  18-  1s  -9582.2620  2s  -1172.4418  2p  -1019.3572  3s   -131.0814  3p    -84.4666
  19-  1s -11780.7433  2s  -1501.3932  2p  -1319.6981  3s   -191.2148  3p   -133.8034
       3d    -38.8017
  20-  1s -11780.7846  2s  -1501.4363  2p  -1319.7411  3s   -191.2588  3p   -133.8475
       3d    -38.8466
  21-  1s -11780.6363  2s  -1501.2878  2p  -1319.5926  3s   -191.1093  3p   -133.6980
       3d    -38.6970
  22-  1s -11780.5461  2s  -1501.1973  2p  -1319.5022  3s   -191.0178  3p   -133.6064
       3d    -38.6054
  23-  1s -11780.7251  2s  -1501.3771  2p  -1319.6818  3s   -191.2003  3p   -133.7890
       3d    -38.7882
  24-  1s -11780.6823  2s  -1501.3343  2p  -1319.6390  3s   -191.1578  3p   -133.7465
       3d    -38.7457
  25-  1s -12568.9650  2s  -1622.9777  2p  -1430.8781  3s   -214.9452  3p   -153.6325
       3d    -51.8838
  26-  1s -12569.5060  2s  -1623.5336  2p  -1431.4320  3s   -215.5284  3p   -154.2168
       3d    -52.4714
  27-  1s -12569.3615  2s  -1623.3887  2p  -1431.2871  3s   -215.3835  3p   -154.0718
       3d    -52.3264
  28-  1s -12569.2726  2s  -1623.2999  2p  -1431.1983  3s   -215.2942  3p   -153.9825
       3d    -52.2371
  29-  1s -12569.4389  2s  -1623.4662  2p  -1431.3646  3s   -215.4603  3p   -154.1486
       3d    -52.4032
  30-  1s -12569.3820  2s  -1623.4090  2p  -1431.3075  3s   -215.4028  3p   -154.0911
       3d    -52.3456
```

The ground state in LAK, on a 7×7×1 mesh, where the highest filled level is at 3.6803 and the lowest empty one at 4.7833 eV. Its core levels, by atom, are:

```
       N       E                     dE             d eps       ncg     rms          rms(c)
DAV:  14     0.319458714647E+03    0.19344E-05   -0.13853E-06  3120   0.125E-02
   1 F= 0.31945871E+03 E0= 0.31945871E+03  d E =-.889504E-11

the core state eigenenergies are
   1-  1s  -1046.6506  2s    -55.7888
   2-  1s  -1046.6222  2s    -55.7592
   3-  1s  -1046.4321  2s    -55.5696
   4-  1s  -1046.3605  2s    -55.4969
   5-  1s  -1046.5612  2s    -55.6981
   6-  1s  -1046.4255  2s    -55.5675
   7-  1s  -9593.6292  2s  -1177.5620  2p  -1025.2000  3s   -133.3794  3p    -86.4024
   8-  1s  -9593.8886  2s  -1177.8985  2p  -1025.5338  3s   -133.6275  3p    -86.6461
   9-  1s  -9594.1181  2s  -1178.0489  2p  -1025.6865  3s   -133.8865  3p    -86.9108
  10-  1s  -9593.9026  2s  -1177.8980  2p  -1025.5334  3s   -133.6580  3p    -86.6782
  11-  1s  -9593.7500  2s  -1177.7436  2p  -1025.3790  3s   -133.5056  3p    -86.5259
  12-  1s  -9593.9567  2s  -1177.8881  2p  -1025.5255  3s   -133.7286  3p    -86.7531
  13-  1s  -9593.6331  2s  -1177.6263  2p  -1025.2617  3s   -133.3895  3p    -86.4099
  14-  1s  -9593.8493  2s  -1177.7802  2p  -1025.4176  3s   -133.6210  3p    -86.6455
  15-  1s  -9594.0485  2s  -1177.9795  2p  -1025.6171  3s   -133.8181  3p    -86.8426
  16-  1s  -9593.8460  2s  -1177.8418  2p  -1025.4771  3s   -133.6015  3p    -86.6218
  17-  1s  -9593.9939  2s  -1177.9251  2p  -1025.5626  3s   -133.7628  3p    -86.7872
  18-  1s  -9593.8051  2s  -1177.8010  2p  -1025.4363  3s   -133.5594  3p    -86.5796
  19-  1s -11794.1911  2s  -1508.0343  2p  -1327.1487  3s   -194.3044  3p   -136.5766
       3d    -40.7400
  20-  1s -11794.2519  2s  -1508.0961  2p  -1327.2105  3s   -194.3659  3p   -136.6383
       3d    -40.8025
  21-  1s -11794.0964  2s  -1507.9406  2p  -1327.0550  3s   -194.2096  3p   -136.4820
       3d    -40.6462
  22-  1s -11793.9871  2s  -1507.8306  2p  -1326.9451  3s   -194.0979  3p   -136.3702
       3d    -40.5342
  23-  1s -11794.1918  2s  -1508.0364  2p  -1327.1507  3s   -194.3068  3p   -136.5792
       3d    -40.7435
  24-  1s -11794.1478  2s  -1507.9926  2p  -1327.1069  3s   -194.2640  3p   -136.5365
       3d    -40.7009
  25-  1s -12583.0533  2s  -1630.0407  2p  -1438.7623  3s   -218.2092  3p   -156.5964
       3d    -54.0845
  26-  1s -12583.6463  2s  -1630.6471  2p  -1439.3670  3s   -218.8402  3p   -157.2283
       3d    -54.7197
  27-  1s -12583.4893  2s  -1630.4898  2p  -1439.2097  3s   -218.6830  3p   -157.0711
       3d    -54.5623
  28-  1s -12583.3840  2s  -1630.3838  2p  -1439.1038  3s   -218.5755  3p   -156.9635
       3d    -54.4546
  29-  1s -12583.5787  2s  -1630.5790  2p  -1439.2989  3s   -218.7713  3p   -157.1594
       3d    -54.6506
  30-  1s -12583.5201  2s  -1630.5203  2p  -1439.2403  3s   -218.7123  3p   -157.1003
       3d    -54.5916
```

A level's depth is the highest filled level less its own energy:

| Site | Shell | Depth in r²SCAN (eV) | Depth in LAK (eV) |
| --- | --- | --- | --- |
| Na1 | 1s | 1048.484 | 1050.331 |
| Na2 | 1s | 1048.458 | 1050.303 |
| Na3 | 1s | 1048.291 | 1050.112 |
| Na4 | 1s | 1048.274 | 1050.041 |
| Na5 | 1s | 1048.398 | 1050.242 |
| Na6 | 1s | 1048.243 | 1050.106 |
| Zn1 | 2p | 1022.548 | 1028.880 |
| Zn2 | 2p | 1022.927 | 1029.214 |
| Zn3 | 2p | 1022.991 | 1029.367 |
| Zn4 | 2p | 1022.908 | 1029.214 |
| Zn5 | 2p | 1022.758 | 1029.059 |
| Zn6 | 2p | 1022.844 | 1029.206 |
| Zn7 | 2p | 1022.663 | 1028.942 |
| Zn8 | 2p | 1022.758 | 1029.098 |
| Zn9 | 2p | 1022.923 | 1029.297 |
| Zn10 | 2p | 1022.852 | 1029.157 |
| Zn11 | 2p | 1022.869 | 1029.243 |
| Zn12 | 2p | 1022.809 | 1029.117 |
| As1 | 3d | 42.253 | 44.420 |
| As2 | 3d | 42.298 | 44.483 |
| As3 | 3d | 42.149 | 44.327 |
| As4 | 3d | 42.057 | 44.215 |
| As5 | 3d | 42.240 | 44.424 |
| As6 | 3d | 42.197 | 44.381 |
| Se1 | 3d | 55.335 | 57.765 |
| Se2 | 3d | 55.923 | 58.400 |
| Se3 | 3d | 55.778 | 58.243 |
| Se4 | 3d | 55.689 | 58.135 |
| Se5 | 3d | 55.855 | 58.331 |
| Se6 | 3d | 55.797 | 58.272 |

### NaZn2AsSe, polymorph F2, ordering F2-17

Within 0.02 Å its space group is P1, and its cell of 30 atoms has these vectors in Å, which fix x, y and z: a₁ = (4.0974, 0.0000, 0.0001); a₂ = (2.0487, 3.5487, 0.0001); a₃ = (2.0464, 1.1811, 43.7532). Each atom's number in VASP's tables for this cell (a supercell has its own), its site and its fractional coordinates are:

(This output is printed above, under “Field gradients at the nuclei of NaZn2AsSe, polymorph F2”.)

(This table is printed above, under “Field gradients at the nuclei of NaZn2AsSe, polymorph F2”.)

The ground state in r²SCAN, on a 7×7×1 mesh, where the highest filled level is at 3.3428 and the lowest empty one at 4.1716 eV. Its core levels, by atom, are:

```
       N       E                     dE             d eps       ncg     rms          rms(c)
DAV:  11    -0.323036934309E+03    0.47624E-05   -0.38855E-06  5152   0.232E-02
   1 F= -.32303693E+03 E0= -.32303693E+03  d E =-.560484E-24

the core state eigenenergies are
   1-  1s  -1045.1035  2s    -54.2522
   2-  1s  -1045.0727  2s    -54.2202
   3-  1s  -1044.9149  2s    -54.0623
   4-  1s  -1044.8266  2s    -53.9724
   5-  1s  -1044.9228  2s    -54.0773
   6-  1s  -1045.0410  2s    -54.1824
   7-  1s  -9582.1419  2s  -1172.2593  2p  -1019.1779  3s   -130.9925  3p    -84.3818
   8-  1s  -9582.4342  2s  -1172.6222  2p  -1019.5377  3s   -131.2303  3p    -84.6140
   9-  1s  -9582.5312  2s  -1172.6466  2p  -1019.5650  3s   -131.4023  3p    -84.7933
  10-  1s  -9582.4089  2s  -1172.5858  2p  -1019.5014  3s   -131.2280  3p    -84.6134
  11-  1s  -9582.3541  2s  -1172.4693  2p  -1019.3877  3s   -131.2257  3p    -84.6167
  12-  1s  -9582.2451  2s  -1172.4224  2p  -1019.3380  3s   -131.0640  3p    -84.4494
  13-  1s  -9582.3340  2s  -1172.4494  2p  -1019.3677  3s   -131.2050  3p    -84.5960
  14-  1s  -9582.2163  2s  -1172.3933  2p  -1019.3089  3s   -131.0351  3p    -84.4204
  15-  1s  -9582.4850  2s  -1172.6004  2p  -1019.5188  3s   -131.3558  3p    -84.7468
  16-  1s  -9582.3747  2s  -1172.5520  2p  -1019.4676  3s   -131.1926  3p    -84.5779
  17-  1s  -9582.3084  2s  -1172.4830  2p  -1019.3987  3s   -131.1290  3p    -84.5145
  18-  1s  -9582.4337  2s  -1172.5494  2p  -1019.4677  3s   -131.3064  3p    -84.6974
  19-  1s -11780.8359  2s  -1501.4830  2p  -1319.7883  3s   -191.2984  3p   -133.8867
       3d    -38.8841
  20-  1s -11780.8492  2s  -1501.4986  2p  -1319.8037  3s   -191.3164  3p   -133.9049
       3d    -38.9032
  21-  1s -11780.6822  2s  -1501.3319  2p  -1319.6369  3s   -191.1501  3p   -133.7386
       3d    -38.7370
  22-  1s -11780.6544  2s  -1501.3039  2p  -1319.6090  3s   -191.1216  3p   -133.7101
       3d    -38.7084
  23-  1s -11780.8140  2s  -1501.4633  2p  -1319.7684  3s   -191.2813  3p   -133.8698
       3d    -38.8681
  24-  1s -11780.7510  2s  -1501.4001  2p  -1319.7053  3s   -191.2165  3p   -133.8050
       3d    -38.8032
  25-  1s -12569.0554  2s  -1623.0662  2p  -1430.9669  3s   -215.0301  3p   -153.7173
       3d    -51.9681
  26-  1s -12569.5380  2s  -1623.5637  2p  -1431.4623  3s   -215.5546  3p   -154.2428
       3d    -52.4970
  27-  1s -12569.3511  2s  -1623.3771  2p  -1431.2757  3s   -215.3684  3p   -154.0566
       3d    -52.3108
  28-  1s -12569.3387  2s  -1623.3643  2p  -1431.2630  3s   -215.3551  3p   -154.0433
       3d    -52.2975
  29-  1s -12569.4904  2s  -1623.5159  2p  -1431.4146  3s   -215.5066  3p   -154.1947
       3d    -52.4489
  30-  1s -12569.4353  2s  -1623.4609  2p  -1431.3596  3s   -215.4522  3p   -154.1404
       3d    -52.3946
```

The ground state in LAK, on a 7×7×1 mesh, where the highest filled level is at 3.5739 and the lowest empty one at 4.7146 eV. Its core levels, by atom, are:

```
       N       E                     dE             d eps       ncg     rms          rms(c)
DAV:  14     0.319373803903E+03    0.42117E-05   -0.13068E-06  4896   0.113E-02
   1 F= 0.31937380E+03 E0= 0.31937380E+03  d E =-.283395E-24

the core state eigenenergies are
   1-  1s  -1046.7280  2s    -55.8648
   2-  1s  -1046.6926  2s    -55.8290
   3-  1s  -1046.5048  2s    -55.6412
   4-  1s  -1046.4006  2s    -55.5379
   5-  1s  -1046.5608  2s    -55.7009
   6-  1s  -1046.6109  2s    -55.7450
   7-  1s  -9593.7280  2s  -1177.6595  2p  -1025.2976  3s   -133.4763  3p    -86.4993
   8-  1s  -9593.9702  2s  -1177.9754  2p  -1025.6109  3s   -133.7064  3p    -86.7251
   9-  1s  -9594.1527  2s  -1178.0824  2p  -1025.7201  3s   -133.9203  3p    -86.9448
  10-  1s  -9593.9586  2s  -1177.9518  2p  -1025.5873  3s   -133.7113  3p    -86.7315
  11-  1s  -9593.9434  2s  -1177.8728  2p  -1025.5105  3s   -133.7102  3p    -86.7347
  12-  1s  -9593.7636  2s  -1177.7572  2p  -1025.3927  3s   -133.5160  3p    -86.5362
  13-  1s  -9593.9214  2s  -1177.8510  2p  -1025.4886  3s   -133.6888  3p    -86.7133
  14-  1s  -9593.7297  2s  -1177.7230  2p  -1025.3585  3s   -133.4821  3p    -86.5023
  15-  1s  -9594.1034  2s  -1178.0329  2p  -1025.6706  3s   -133.8699  3p    -86.8943
  16-  1s  -9593.9229  2s  -1177.9166  2p  -1025.5521  3s   -133.6750  3p    -86.6952
  17-  1s  -9593.8497  2s  -1177.8405  2p  -1025.4760  3s   -133.6030  3p    -86.6234
  18-  1s  -9594.0349  2s  -1177.9648  2p  -1025.6024  3s   -133.8048  3p    -86.8293
  19-  1s -11794.2949  2s  -1508.1354  2p  -1327.2502  3s   -194.3994  3p   -136.6714
       3d    -40.8341
  20-  1s -11794.3223  2s  -1508.1644  2p  -1327.2792  3s   -194.4298  3p   -136.7020
       3d    -40.8655
  21-  1s -11794.1248  2s  -1507.9670  2p  -1327.0817  3s   -194.2328  3p   -136.5050
       3d    -40.6685
  22-  1s -11794.0951  2s  -1507.9370  2p  -1327.0517  3s   -194.2018  3p   -136.4740
       3d    -40.6374
  23-  1s -11794.2834  2s  -1508.1258  2p  -1327.2405  3s   -194.3919  3p   -136.6641
       3d    -40.8277
  24-  1s -11794.2129  2s  -1508.0548  2p  -1327.1696  3s   -194.3189  3p   -136.5911
       3d    -40.7546
  25-  1s -12583.1548  2s  -1630.1408  2p  -1438.8626  3s   -218.3065  3p   -156.6937
       3d    -54.1816
  26-  1s -12583.6848  2s  -1630.6837  2p  -1439.4038  3s   -218.8731  3p   -157.2611
       3d    -54.7521
  27-  1s -12583.4682  2s  -1630.4670  2p  -1439.1871  3s   -218.6557  3p   -157.0436
       3d    -54.5346
  28-  1s -12583.4515  2s  -1630.4504  2p  -1439.1705  3s   -218.6395  3p   -157.0274
       3d    -54.5184
  29-  1s -12583.6332  2s  -1630.6320  2p  -1439.3521  3s   -218.8210  3p   -157.2089
       3d    -54.6999
  30-  1s -12583.5657  2s  -1630.5643  2p  -1439.2844  3s   -218.7533  3p   -157.1412
       3d    -54.6321
```

A level's depth is the highest filled level less its own energy:

| Site | Shell | Depth in r²SCAN (eV) | Depth in LAK (eV) |
| --- | --- | --- | --- |
| Na1 | 1s | 1048.446 | 1050.302 |
| Na2 | 1s | 1048.415 | 1050.267 |
| Na3 | 1s | 1048.258 | 1050.079 |
| Na4 | 1s | 1048.169 | 1049.975 |
| Na5 | 1s | 1048.266 | 1050.135 |
| Na6 | 1s | 1048.384 | 1050.185 |
| Zn1 | 2p | 1022.521 | 1028.872 |
| Zn2 | 2p | 1022.880 | 1029.185 |
| Zn3 | 2p | 1022.908 | 1029.294 |
| Zn4 | 2p | 1022.844 | 1029.161 |
| Zn5 | 2p | 1022.731 | 1029.084 |
| Zn6 | 2p | 1022.681 | 1028.967 |
| Zn7 | 2p | 1022.711 | 1029.062 |
| Zn8 | 2p | 1022.652 | 1028.932 |
| Zn9 | 2p | 1022.862 | 1029.245 |
| Zn10 | 2p | 1022.810 | 1029.126 |
| Zn11 | 2p | 1022.741 | 1029.050 |
| Zn12 | 2p | 1022.811 | 1029.176 |
| As1 | 3d | 42.227 | 44.408 |
| As2 | 3d | 42.246 | 44.439 |
| As3 | 3d | 42.080 | 44.242 |
| As4 | 3d | 42.051 | 44.211 |
| As5 | 3d | 42.211 | 44.402 |
| As6 | 3d | 42.146 | 44.329 |
| Se1 | 3d | 55.311 | 57.756 |
| Se2 | 3d | 55.840 | 58.326 |
| Se3 | 3d | 55.654 | 58.108 |
| Se4 | 3d | 55.640 | 58.092 |
| Se5 | 3d | 55.792 | 58.274 |
| Se6 | 3d | 55.737 | 58.206 |

### NaZn4As3, a competing phase

Within 0.02 Å its space group is R-3m, and its cell of 8 atoms has these vectors in Å, which fix x, y and z: a₁ = (-2.0651, 3.5768, 0.0000); a₂ = (2.0651, 3.5768, 0.0000); a₃ = (-2.0651, -1.1923, -10.7211). Each atom's number in VASP's tables for this cell (a supercell has its own), its site and its fractional coordinates are:

```
  1 Na1   0.50000 0.00000 0.50000
  2 Zn1   0.09151 0.81699 0.72548
  3 Zn1   0.90849 0.18301 0.27452
  4 Zn2   0.30061 0.39877 0.09816
  5 Zn2   0.69939 0.60123 0.90184
  6 As1   0.22521 0.54957 0.32436
  7 As1   0.77479 0.45043 0.67564
  8 As2   0.00000 0.00000 0.00000
```

(This table is printed above, under “Field gradients at the nuclei of NaZn2AsSe, polymorph F2”.)

The ground state in r²SCAN, on a 7×7×2 mesh, where the highest filled level is at 4.1289 and the lowest empty one at 4.5039 eV. Its core levels, by atom, are:

```
       N       E                     dE             d eps       ncg     rms          rms(c)
DAV:  11    -0.861080953457E+02   -0.39285E-06   -0.36118E-07  1792   0.115E-02
   1 F= -.86108095E+02 E0= -.86108095E+02  d E =-.122830E-15

the core state eigenenergies are
   1-  1s  -1044.2149  2s    -53.3675
   2-  1s  -9581.6680  2s  -1171.8256  2p  -1018.7424  3s   -130.4867  3p    -83.8724
   3-  1s  -9581.6680  2s  -1171.8256  2p  -1018.7424  3s   -130.4867  3p    -83.8724
   4-  1s  -9582.0558  2s  -1172.1879  2p  -1019.1059  3s   -130.8953  3p    -84.2835
   5-  1s  -9582.0558  2s  -1172.1879  2p  -1019.1059  3s   -130.8953  3p    -84.2835
   6-  1s -11780.2132  2s  -1500.8542  2p  -1319.1606  3s   -190.6535  3p   -133.2415
       3d    -38.2373
   7-  1s -11780.2132  2s  -1500.8542  2p  -1319.1606  3s   -190.6535  3p   -133.2415
       3d    -38.2373
   8-  1s -11780.8914  2s  -1501.5092  2p  -1319.8187  3s   -191.2684  3p   -133.8546
       3d    -38.8420
```

The ground state in LAK, on a 7×7×2 mesh, where the highest filled level is at 4.3618 and the lowest empty one at 4.9001 eV. Its core levels, by atom, are:

```
       N       E                     dE             d eps       ncg     rms          rms(c)
DAV:  12     0.945087441287E+02    0.50557E-06   -0.49393E-07  1792   0.225E-02
   1 F= 0.94508744E+02 E0= 0.94508744E+02  d E =-.455381E-18

the core state eigenenergies are
   1-  1s  -1045.8039  2s    -54.9418
   2-  1s  -9593.1882  2s  -1177.1612  2p  -1024.7978  3s   -132.9293  3p    -85.9495
   3-  1s  -9593.1882  2s  -1177.1612  2p  -1024.7978  3s   -132.9293  3p    -85.9495
   4-  1s  -9593.6508  2s  -1177.5967  2p  -1025.2343  3s   -133.3949  3p    -86.4170
   5-  1s  -9593.6508  2s  -1177.5967  2p  -1025.2343  3s   -133.3949  3p    -86.4170
   6-  1s -11793.6374  2s  -1507.4722  2p  -1326.5880  3s   -193.7208  3p   -135.9929
       3d    -40.1549
   7-  1s -11793.6374  2s  -1507.4722  2p  -1326.5880  3s   -193.7208  3p   -135.9929
       3d    -40.1549
   8-  1s -11794.3934  2s  -1508.2067  2p  -1327.3253  3s   -194.4157  3p   -136.6864
       3d    -40.8404
```

A level's depth is the highest filled level less its own energy:

| Site | Shell | Depth in r²SCAN (eV) | Depth in LAK (eV) |
| --- | --- | --- | --- |
| Na1 | 1s | 1048.344 | 1050.166 |
| Zn1 | 2p | 1022.871 | 1029.160 |
| Zn2 | 2p | 1023.235 | 1029.596 |
| As1 | 3d | 42.366 | 44.517 |
| As2 | 3d | 42.971 | 45.202 |

### Na4Zn3Se5, a competing phase

Within 0.02 Å its space group is Pnma, and its cell of 48 atoms has these vectors in Å, which fix x, y and z: a₁ = (0.0000, -4.1098, 0.0000); a₂ = (-13.5096, 0.0000, 0.0000); a₃ = (0.0000, 0.0000, -19.1456). Each atom's number in VASP's tables for this cell (a supercell has its own), its site and its fractional coordinates are:

(This output is printed above, under “Field gradients at the nuclei of NaZn2AsSe, polymorph F2”.)

(This table is printed above, under “Field gradients at the nuclei of NaZn2AsSe, polymorph F2”.)

The ground state in r²SCAN, on a 6×2×2 mesh, where the highest filled level is at 1.7117 and the lowest empty one at 3.7903 eV. Its core levels, by atom, are:

```
       N       E                     dE             d eps       ncg     rms          rms(c)
DAV:  11    -0.501801959247E+03   -0.90382E-05   -0.26657E-05  6405   0.461E-02
   1 F= -.50180196E+03 E0= -.50180196E+03  d E =-.310002E-28

the core state eigenenergies are
   1-  1s  -1045.0206  2s    -54.2343
   2-  1s  -1045.0206  2s    -54.2343
   3-  1s  -1045.0206  2s    -54.2343
   4-  1s  -1045.0206  2s    -54.2343
   5-  1s  -1045.7250  2s    -54.8551
   6-  1s  -1045.7250  2s    -54.8551
   7-  1s  -1045.7250  2s    -54.8551
   8-  1s  -1045.7250  2s    -54.8551
   9-  1s  -1045.3769  2s    -54.5337
  10-  1s  -1045.3769  2s    -54.5337
  11-  1s  -1045.3769  2s    -54.5337
  12-  1s  -1045.3769  2s    -54.5337
  13-  1s  -1045.1505  2s    -54.3322
  14-  1s  -1045.1505  2s    -54.3322
  15-  1s  -1045.1505  2s    -54.3322
  16-  1s  -1045.1505  2s    -54.3322
  17-  1s  -9582.7647  2s  -1172.8848  2p  -1019.8022  3s   -131.6609  3p    -85.0529
  18-  1s  -9582.7647  2s  -1172.8848  2p  -1019.8022  3s   -131.6609  3p    -85.0529
  19-  1s  -9582.7647  2s  -1172.8848  2p  -1019.8022  3s   -131.6609  3p    -85.0529
  20-  1s  -9582.7647  2s  -1172.8848  2p  -1019.8022  3s   -131.6609  3p    -85.0529
  21-  1s  -9582.8694  2s  -1172.9936  2p  -1019.9110  3s   -131.7533  3p    -85.1444
  22-  1s  -9582.8694  2s  -1172.9936  2p  -1019.9110  3s   -131.7533  3p    -85.1444
  23-  1s  -9582.8694  2s  -1172.9936  2p  -1019.9110  3s   -131.7533  3p    -85.1444
  24-  1s  -9582.8694  2s  -1172.9936  2p  -1019.9110  3s   -131.7533  3p    -85.1444
  25-  1s  -9582.9616  2s  -1173.0975  2p  -1020.0142  3s   -131.8452  3p    -85.2357
  26-  1s  -9582.9616  2s  -1173.0975  2p  -1020.0142  3s   -131.8452  3p    -85.2357
  27-  1s  -9582.9616  2s  -1173.0975  2p  -1020.0142  3s   -131.8452  3p    -85.2357
  28-  1s  -9582.9616  2s  -1173.0975  2p  -1020.0142  3s   -131.8452  3p    -85.2357
  29-  1s -12569.8282  2s  -1623.8629  2p  -1431.7602  3s   -215.8715  3p   -154.5603
       3d    -52.8164
  30-  1s -12569.8282  2s  -1623.8629  2p  -1431.7602  3s   -215.8715  3p   -154.5603
       3d    -52.8164
  31-  1s -12569.8282  2s  -1623.8629  2p  -1431.7602  3s   -215.8715  3p   -154.5603
       3d    -52.8164
  32-  1s -12569.8282  2s  -1623.8629  2p  -1431.7602  3s   -215.8715  3p   -154.5603
       3d    -52.8164
  33-  1s -12569.2717  2s  -1623.3219  2p  -1431.2172  3s   -215.3544  3p   -154.0440
       3d    -52.3038
  34-  1s -12569.2717  2s  -1623.3219  2p  -1431.2172  3s   -215.3544  3p   -154.0440
       3d    -52.3038
  35-  1s -12569.2717  2s  -1623.3219  2p  -1431.2172  3s   -215.3544  3p   -154.0440
       3d    -52.3038
  36-  1s -12569.2717  2s  -1623.3219  2p  -1431.2172  3s   -215.3544  3p   -154.0440
       3d    -52.3038
  37-  1s -12569.5166  2s  -1623.5402  2p  -1431.4393  3s   -215.5203  3p   -154.2080
       3d    -52.4618
  38-  1s -12569.5166  2s  -1623.5402  2p  -1431.4393  3s   -215.5203  3p   -154.2080
       3d    -52.4618
  39-  1s -12569.5166  2s  -1623.5402  2p  -1431.4393  3s   -215.5203  3p   -154.2080
       3d    -52.4618
  40-  1s -12569.5166  2s  -1623.5402  2p  -1431.4393  3s   -215.5203  3p   -154.2080
       3d    -52.4618
  41-  1s -12569.2981  2s  -1623.3399  2p  -1431.2365  3s   -215.3534  3p   -154.0424
       3d    -52.3003
  42-  1s -12569.2981  2s  -1623.3399  2p  -1431.2365  3s   -215.3534  3p   -154.0424
       3d    -52.3003
  43-  1s -12569.2981  2s  -1623.3399  2p  -1431.2365  3s   -215.3534  3p   -154.0424
       3d    -52.3003
  44-  1s -12569.2981  2s  -1623.3399  2p  -1431.2365  3s   -215.3534  3p   -154.0424
       3d    -52.3003
  45-  1s -12569.8822  2s  -1623.9188  2p  -1431.8158  3s   -215.9327  3p   -154.6216
       3d    -52.8781
  46-  1s -12569.8822  2s  -1623.9188  2p  -1431.8158  3s   -215.9327  3p   -154.6216
       3d    -52.8781
  47-  1s -12569.8822  2s  -1623.9188  2p  -1431.8158  3s   -215.9327  3p   -154.6216
       3d    -52.8781
  48-  1s -12569.8822  2s  -1623.9188  2p  -1431.8158  3s   -215.9327  3p   -154.6216
       3d    -52.8781
```

The ground state in LAK, on a 6×2×2 mesh, where the highest filled level is at 1.8149 and the lowest empty one at 4.3091 eV. Its core levels, by atom, are:

```
       N       E                     dE             d eps       ncg     rms          rms(c)
DAV:  12     0.411754411742E+03    0.45270E-05   -0.58967E-06  4995   0.370E-02
   1 F= 0.41175441E+03 E0= 0.41175441E+03  d E =-.899235E-11

the core state eigenenergies are
   1-  1s  -1046.6816  2s    -55.8649
   2-  1s  -1046.6816  2s    -55.8649
   3-  1s  -1046.6816  2s    -55.8649
   4-  1s  -1046.6816  2s    -55.8649
   5-  1s  -1047.2958  2s    -56.4408
   6-  1s  -1047.2958  2s    -56.4408
   7-  1s  -1047.2958  2s    -56.4408
   8-  1s  -1047.2958  2s    -56.4408
   9-  1s  -1046.9926  2s    -56.1333
  10-  1s  -1046.9926  2s    -56.1333
  11-  1s  -1046.9926  2s    -56.1333
  12-  1s  -1046.9926  2s    -56.1333
  13-  1s  -1046.7344  2s    -55.8928
  14-  1s  -1046.7344  2s    -55.8928
  15-  1s  -1046.7344  2s    -55.8928
  16-  1s  -1046.7344  2s    -55.8928
  17-  1s  -9594.3794  2s  -1178.3141  2p  -1025.9506  3s   -134.1776  3p    -87.2032
  18-  1s  -9594.3794  2s  -1178.3141  2p  -1025.9506  3s   -134.1776  3p    -87.2032
  19-  1s  -9594.3794  2s  -1178.3141  2p  -1025.9506  3s   -134.1776  3p    -87.2032
  20-  1s  -9594.3794  2s  -1178.3141  2p  -1025.9506  3s   -134.1776  3p    -87.2032
  21-  1s  -9594.4939  2s  -1178.4318  2p  -1026.0685  3s   -134.2822  3p    -87.3070
  22-  1s  -9594.4939  2s  -1178.4318  2p  -1026.0685  3s   -134.2822  3p    -87.3070
  23-  1s  -9594.4939  2s  -1178.4318  2p  -1026.0685  3s   -134.2822  3p    -87.3070
  24-  1s  -9594.4939  2s  -1178.4318  2p  -1026.0685  3s   -134.2822  3p    -87.3070
  25-  1s  -9594.5713  2s  -1178.5209  2p  -1026.1568  3s   -134.3703  3p    -87.3951
  26-  1s  -9594.5713  2s  -1178.5209  2p  -1026.1568  3s   -134.3703  3p    -87.3951
  27-  1s  -9594.5713  2s  -1178.5209  2p  -1026.1568  3s   -134.3703  3p    -87.3951
  28-  1s  -9594.5713  2s  -1178.5209  2p  -1026.1568  3s   -134.3703  3p    -87.3951
  29-  1s -12584.0022  2s  -1631.0087  2p  -1439.7277  3s   -219.2134  3p   -157.6015
       3d    -55.0935
  30-  1s -12584.0022  2s  -1631.0087  2p  -1439.7277  3s   -219.2134  3p   -157.6015
       3d    -55.0935
  31-  1s -12584.0022  2s  -1631.0087  2p  -1439.7277  3s   -219.2134  3p   -157.6015
       3d    -55.0935
  32-  1s -12584.0022  2s  -1631.0087  2p  -1439.7277  3s   -219.2134  3p   -157.6015
       3d    -55.0935
  33-  1s -12583.4674  2s  -1630.4854  2p  -1439.2030  3s   -218.7077  3p   -157.0965
       3d    -54.5916
  34-  1s -12583.4674  2s  -1630.4854  2p  -1439.2030  3s   -218.7077  3p   -157.0965
       3d    -54.5916
  35-  1s -12583.4674  2s  -1630.4854  2p  -1439.2030  3s   -218.7077  3p   -157.0965
       3d    -54.5916
  36-  1s -12583.4674  2s  -1630.4854  2p  -1439.2030  3s   -218.7077  3p   -157.0965
       3d    -54.5916
  37-  1s -12583.6928  2s  -1630.6852  2p  -1439.4064  3s   -218.8560  3p   -157.2430
       3d    -54.7326
  38-  1s -12583.6928  2s  -1630.6852  2p  -1439.4064  3s   -218.8560  3p   -157.2430
       3d    -54.7326
  39-  1s -12583.6928  2s  -1630.6852  2p  -1439.4064  3s   -218.8560  3p   -157.2430
       3d    -54.7326
  40-  1s -12583.6928  2s  -1630.6852  2p  -1439.4064  3s   -218.8560  3p   -157.2430
       3d    -54.7326
  41-  1s -12583.4772  2s  -1630.4869  2p  -1439.2059  3s   -218.6900  3p   -157.0782
       3d    -54.5718
  42-  1s -12583.4772  2s  -1630.4869  2p  -1439.2059  3s   -218.6900  3p   -157.0782
       3d    -54.5718
  43-  1s -12583.4772  2s  -1630.4869  2p  -1439.2059  3s   -218.6900  3p   -157.0782
       3d    -54.5718
  44-  1s -12583.4772  2s  -1630.4869  2p  -1439.2059  3s   -218.6900  3p   -157.0782
       3d    -54.5718
  45-  1s -12584.0516  2s  -1631.0604  2p  -1439.7790  3s   -219.2707  3p   -157.6589
       3d    -55.1513
  46-  1s -12584.0516  2s  -1631.0604  2p  -1439.7790  3s   -219.2707  3p   -157.6589
       3d    -55.1513
  47-  1s -12584.0516  2s  -1631.0604  2p  -1439.7790  3s   -219.2707  3p   -157.6589
       3d    -55.1513
  48-  1s -12584.0516  2s  -1631.0604  2p  -1439.7790  3s   -219.2707  3p   -157.6589
       3d    -55.1513
```

A level's depth is the highest filled level less its own energy:

| Site | Shell | Depth in r²SCAN (eV) | Depth in LAK (eV) |
| --- | --- | --- | --- |
| Na1 | 1s | 1046.732 | 1048.496 |
| Na2 | 1s | 1047.437 | 1049.111 |
| Na3 | 1s | 1047.089 | 1048.808 |
| Na4 | 1s | 1046.862 | 1048.549 |
| Zn1 | 2p | 1021.514 | 1027.765 |
| Zn2 | 2p | 1021.623 | 1027.883 |
| Zn3 | 2p | 1021.726 | 1027.972 |
| Se1 | 3d | 54.528 | 56.908 |
| Se2 | 3d | 54.016 | 56.407 |
| Se3 | 3d | 54.173 | 56.547 |
| Se4 | 3d | 54.012 | 56.387 |
| Se5 | 3d | 54.590 | 56.966 |

### ZnSe, a competing phase

Within 0.02 Å its space group is F-43m, and its cell of 2 atoms has these vectors in Å, which fix x, y and z: a₁ = (0.0000, 2.8263, 2.8263); a₂ = (2.8263, 0.0000, 2.8263); a₃ = (2.8263, 2.8263, 0.0000). Each atom's number in VASP's tables for this cell (a supercell has its own), its site and its fractional coordinates are:

```
  1 Zn1   0.75000 0.75000 0.75000
  2 Se1   0.50000 0.50000 0.50000
```

| Site | Atoms in the cell | Neighbours (within 1.2 times either atom's nearest, as they are or scaled by covalent radii, with no atom but hydrogen between; a cation among anions lists only those) |
| --- | --- | --- |
| Zn1 | 1 | 4 Se at 2.45 Å |
| Se1 | 1 | 4 Zn at 2.45 Å |

The ground state in r²SCAN, on a 7×7×7 mesh, where the highest filled level is at 2.4097 and the lowest empty one at 4.2906 eV. Its core levels, by atom, are:

```
       N       E                     dE             d eps       ncg     rms          rms(c)
DAV:  10    -0.249076069654E+02    0.12255E-06   -0.53524E-09   400   0.555E-04
   1 F= -.24907607E+02 E0= -.24907607E+02  d E =-.140065E-22

the core state eigenenergies are
   1-  1s  -9582.2553  2s  -1172.3929  2p  -1019.3093  3s   -131.1476  3p    -84.5385
   2-  1s -12569.4545  2s  -1623.4876  2p  -1431.3847  3s   -215.5086  3p   -154.1976
       3d    -52.4534
```

The ground state in LAK, on a 7×7×7 mesh, where the highest filled level is at 2.6027 and the lowest empty one at 4.9634 eV. Its core levels, by atom, are:

```
       N       E                     dE             d eps       ncg     rms          rms(c)
DAV:  11     0.278735830122E+02    0.14780E-06   -0.18378E-09   368   0.111E-03
   1 F= 0.27873583E+02 E0= 0.27873583E+02  d E =-.647256E-17

the core state eigenenergies are
   1-  1s  -9593.7836  2s  -1177.7369  2p  -1025.3723  3s   -133.5932  3p    -86.6180
   2-  1s -12583.5388  2s  -1630.5494  2p  -1439.2672  3s   -218.7760  3p   -157.1646
       3d    -54.6558
```

A level's depth is the highest filled level less its own energy:

| Site | Shell | Depth in r²SCAN (eV) | Depth in LAK (eV) |
| --- | --- | --- | --- |
| Zn1 | 2p | 1021.719 | 1027.975 |
| Se1 | 3d | 54.863 | 57.258 |

### Shifts

A shift is a site's depth less the mean of that element's depths in the reference, weighted by atoms.

| Line | Phase | Site | Atoms | Reference | That shell's level, without the hole (eV) |
| --- | --- | --- | --- | --- | --- |
| Na 1s | F2-56 | Na1 | 1 | NaZn4As3 | +0.14 ± 0.02 |
| Na 1s | F2-56 | Na2 | 1 | NaZn4As3 | +0.11 ± 0.02 |
| Na 1s | F2-56 | Na3 | 1 | NaZn4As3 | -0.05 ± <0.01 |
| Na 1s | F2-56 | Na4 | 1 | NaZn4As3 | -0.07 ± 0.05 |
| Na 1s | F2-56 | Na5 | 1 | NaZn4As3 | +0.05 ± 0.02 |
| Na 1s | F2-56 | Na6 | 1 | NaZn4As3 | -0.10 ± 0.04 |
| Na 1s | F2-17 | Na1 | 1 | NaZn4As3 | +0.10 ± 0.03 |
| Na 1s | F2-17 | Na2 | 1 | NaZn4As3 | +0.07 ± 0.03 |
| Na 1s | F2-17 | Na3 | 1 | NaZn4As3 | -0.09 ± <0.01 |
| Na 1s | F2-17 | Na4 | 1 | NaZn4As3 | -0.17 ± 0.02 |
| Na 1s | F2-17 | Na5 | 1 | NaZn4As3 | -0.08 ± 0.05 |
| Na 1s | F2-17 | Na6 | 1 | NaZn4As3 | +0.04 ± 0.02 |
| Na 1s | NaZn4As3 | Na1 | 1 | NaZn4As3 | the reference |
| Na 1s | Na4Zn3Se5 | Na1 | 4 | NaZn4As3 | -1.61 ± 0.06 |
| Na 1s | Na4Zn3Se5 | Na2 | 4 | NaZn4As3 | -0.91 ± 0.15 |
| Na 1s | Na4Zn3Se5 | Na3 | 4 | NaZn4As3 | -1.26 ± 0.10 |
| Na 1s | Na4Zn3Se5 | Na4 | 4 | NaZn4As3 | -1.48 ± 0.13 |
| Zn 2p | F2-56 | Zn1 | 1 | NaZn4As3 | -0.50 ± 0.01 |
| Zn 2p | F2-56 | Zn2 | 1 | NaZn4As3 | -0.13 ± 0.04 |
| Zn 2p | F2-56 | Zn3 | 1 | NaZn4As3 | -0.06 ± 0.05 |
| Zn 2p | F2-56 | Zn4 | 1 | NaZn4As3 | -0.15 ± 0.02 |
| Zn 2p | F2-56 | Zn5 | 1 | NaZn4As3 | -0.30 ± 0.02 |
| Zn 2p | F2-56 | Zn6 | 1 | NaZn4As3 | -0.21 ± 0.04 |
| Zn 2p | F2-56 | Zn7 | 1 | NaZn4As3 | -0.39 ± 0.05 |
| Zn 2p | F2-56 | Zn8 | 1 | NaZn4As3 | -0.30 ± 0.02 |
| Zn 2p | F2-56 | Zn9 | 1 | NaZn4As3 | -0.13 ± 0.05 |
| Zn 2p | F2-56 | Zn10 | 1 | NaZn4As3 | -0.20 ± 0.02 |
| Zn 2p | F2-56 | Zn11 | 1 | NaZn4As3 | -0.18 ± 0.05 |
| Zn 2p | F2-56 | Zn12 | 1 | NaZn4As3 | -0.24 ± 0.02 |
| Zn 2p | F2-17 | Zn1 | 1 | NaZn4As3 | -0.53 ± 0.03 |
| Zn 2p | F2-17 | Zn2 | 1 | NaZn4As3 | -0.17 ± 0.02 |
| Zn 2p | F2-17 | Zn3 | 1 | NaZn4As3 | -0.15 ± 0.06 |
| Zn 2p | F2-17 | Zn4 | 1 | NaZn4As3 | -0.21 ± 0.01 |
| Zn 2p | F2-17 | Zn5 | 1 | NaZn4As3 | -0.32 ± 0.03 |
| Zn 2p | F2-17 | Zn6 | 1 | NaZn4As3 | -0.37 ± 0.04 |
| Zn 2p | F2-17 | Zn7 | 1 | NaZn4As3 | -0.34 ± 0.03 |
| Zn 2p | F2-17 | Zn8 | 1 | NaZn4As3 | -0.40 ± 0.04 |
| Zn 2p | F2-17 | Zn9 | 1 | NaZn4As3 | -0.19 ± 0.06 |
| Zn 2p | F2-17 | Zn10 | 1 | NaZn4As3 | -0.24 ± 0.01 |
| Zn 2p | F2-17 | Zn11 | 1 | NaZn4As3 | -0.31 ± 0.02 |
| Zn 2p | F2-17 | Zn12 | 1 | NaZn4As3 | -0.24 ± 0.04 |
| Zn 2p | NaZn4As3 | Zn1 | 2 | NaZn4As3 | -0.18 ± 0.04 |
| Zn 2p | NaZn4As3 | Zn2 | 2 | NaZn4As3 | +0.18 ± 0.04 |
| Zn 2p | Na4Zn3Se5 | Zn1 | 4 | NaZn4As3 | -1.54 ± 0.07 |
| Zn 2p | Na4Zn3Se5 | Zn2 | 4 | NaZn4As3 | -1.43 ± 0.06 |
| Zn 2p | Na4Zn3Se5 | Zn3 | 4 | NaZn4As3 | -1.33 ± 0.08 |
| Zn 2p | ZnSe | Zn1 | 1 | NaZn4As3 | -1.33 ± 0.07 |
| As 3d | F2-56 | As1 | 1 | NaZn4As3 | -0.31 ± 0.01 |
| As 3d | F2-56 | As2 | 1 | NaZn4As3 | -0.27 ± 0.01 |
| As 3d | F2-56 | As3 | 1 | NaZn4As3 | -0.42 ± <0.01 |
| As 3d | F2-56 | As4 | 1 | NaZn4As3 | -0.51 ± 0.02 |
| As 3d | F2-56 | As5 | 1 | NaZn4As3 | -0.33 ± 0.01 |
| As 3d | F2-56 | As6 | 1 | NaZn4As3 | -0.37 ± 0.01 |
| As 3d | F2-17 | As1 | 1 | NaZn4As3 | -0.34 ± <0.01 |
| As 3d | F2-17 | As2 | 1 | NaZn4As3 | -0.32 ± 0.02 |
| As 3d | F2-17 | As3 | 1 | NaZn4As3 | -0.49 ± 0.01 |
| As 3d | F2-17 | As4 | 1 | NaZn4As3 | -0.52 ± 0.02 |
| As 3d | F2-17 | As5 | 1 | NaZn4As3 | -0.36 ± 0.01 |
| As 3d | F2-17 | As6 | 1 | NaZn4As3 | -0.42 ± 0.01 |
| As 3d | NaZn4As3 | As1 | 2 | NaZn4As3 | -0.20 ± 0.03 |
| As 3d | NaZn4As3 | As2 | 1 | NaZn4As3 | +0.40 ± 0.05 |
| Se 3d | F2-56 | Se1 | 1 | Na4Zn3Se5 | +1.07 ± 0.05 |
| Se 3d | F2-56 | Se2 | 1 | Na4Zn3Se5 | +1.66 ± 0.10 |
| Se 3d | F2-56 | Se3 | 1 | Na4Zn3Se5 | +1.51 ± 0.09 |
| Se 3d | F2-56 | Se4 | 1 | Na4Zn3Se5 | +1.42 ± 0.07 |
| Se 3d | F2-56 | Se5 | 1 | Na4Zn3Se5 | +1.59 ± 0.10 |
| Se 3d | F2-56 | Se6 | 1 | Na4Zn3Se5 | +1.53 ± 0.10 |
| Se 3d | F2-17 | Se1 | 1 | Na4Zn3Se5 | +1.05 ± 0.07 |
| Se 3d | F2-17 | Se2 | 1 | Na4Zn3Se5 | +1.58 ± 0.11 |
| Se 3d | F2-17 | Se3 | 1 | Na4Zn3Se5 | +1.39 ± 0.08 |
| Se 3d | F2-17 | Se4 | 1 | Na4Zn3Se5 | +1.38 ± 0.07 |
| Se 3d | F2-17 | Se5 | 1 | Na4Zn3Se5 | +1.53 ± 0.10 |
| Se 3d | F2-17 | Se6 | 1 | Na4Zn3Se5 | +1.47 ± 0.09 |
| Se 3d | Na4Zn3Se5 | Se1 | 4 | Na4Zn3Se5 | +0.26 ± <0.01 |
| Se 3d | Na4Zn3Se5 | Se2 | 4 | Na4Zn3Se5 | -0.25 ± 0.01 |
| Se 3d | Na4Zn3Se5 | Se3 | 4 | Na4Zn3Se5 | -0.09 ± 0.01 |
| Se 3d | Na4Zn3Se5 | Se4 | 4 | Na4Zn3Se5 | -0.25 ± <0.01 |
| Se 3d | Na4Zn3Se5 | Se5 | 4 | Na4Zn3Se5 | +0.33 ± <0.01 |
| Se 3d | ZnSe | Se1 | 1 | Na4Zn3Se5 | +0.60 ± 0.02 |

### Wall times

Each is the whole time from the start to the converged result. Like runs can differ several times over from one machine to another.

```
VASP, r²SCAN, core levels, NaZn2AsSe (F2-56), 30 atoms, 500 eV, 7×7×1 k-points: 9.2 min on 16 virtual CPU cores (AMD EPYC)
VASP, LAK, core levels, NaZn2AsSe (F2-56), 30 atoms, 500 eV, 7×7×1 k-points: 10.2 min on 16 virtual CPU cores (AMD EPYC)
VASP, r²SCAN, core levels, NaZn2AsSe (F2-17), 30 atoms, 500 eV, 7×7×1 k-points: 11 min on 16 virtual CPU cores
VASP, LAK, core levels, NaZn2AsSe (F2-17), 30 atoms, 500 eV, 7×7×1 k-points: 19.0 min on 16 virtual CPU cores (AMD EPYC)
VASP, r²SCAN, core levels, NaZn4As3, 8 atoms, 500 eV, 7×7×2 k-points: 1 min on 16 virtual CPU cores
VASP, LAK, core levels, NaZn4As3, 8 atoms, 500 eV, 7×7×2 k-points: 1.2 min on 16 virtual CPU cores (AMD EPYC)
VASP, r²SCAN, core levels, Na4Zn3Se5, 48 atoms, 500 eV, 6×2×2 k-points: 14 min on 60 virtual CPU cores
VASP, LAK, core levels, Na4Zn3Se5, 48 atoms, 500 eV, 6×2×2 k-points: 8.9 min on 60 virtual CPU cores (Intel(R) Xeon(R) Processor)
VASP, r²SCAN, core levels, ZnSe, 2 atoms, 500 eV, 7×7×7 k-points: 1 min on 16 virtual CPU cores
VASP, LAK, core levels, ZnSe, 2 atoms, 500 eV, 7×7×7 k-points: 0.32 min on 16 virtual CPU cores (AMD EPYC)
```

## Valence photoemission of NaZn2AsSe, polymorph F2

An X-ray ejects a valence electron from close to a nucleus, where its orbital is much as in the free atom. So the spectrum is the density of filled states, with each element's s, p, d and f parts weighted by that atomic shell's cross-section: I(E) = Σ (σ/s) × D(E), with s the share that is explained below. The weights fall at different rates as the photons harden, so two photon energies tell the orbitals apart.

The states are from r²SCAN, at a cutoff of 500 eV, on the structure that r²SCAN+rVV10 relaxed, and are repeated in LAK, a meta-GGA of another design, for an error bar. Their energies are Kohn–Sham levels, which put localised bands at too small a binding energy. Spin–orbit splitting, satellites, lifetimes and the angle of emission are left out. Spectra are broadened to 0.6 eV at half height.

A cross-section is for a whole electron, while D(E) counts only the part of each state that lies inside the atoms' spheres. So each cross-section is divided by the share of the free atom's orbital that lies inside the same sphere. That is rough where the share is small, as for a cation's empty outer shells.

Nothing bound by more than 34 eV is shown.

Orderings of polymorph F2: F2-56, Cm, 30 atoms, standing for orderings with 45% of the polymorph's weight at 300 K; F2-17, P1, 30 atoms, standing for orderings with 23% of the polymorph's weight at 300 K. Within 0.1 Å F2-56 has the symmetry R3m, so small splittings between sites which that makes alike may be left over from the relaxation. Within 0.1 Å F2-17 has the symmetry R3m, so small splittings between sites which that makes alike may be left over from the relaxation.

For reference, NaZn4As3, Na4Zn3Se5 and ZnSe are relaxed in the same way and put through the same calculation. They made up the lowest mixture of competing phases at 0 K in the learned potential of the structure search. DFT may favour another mixture, so a sample that split could hold other phases, with other spectra.

The cross-sections are calculated for free atoms in their ground configurations, in the Hartree–Fock–Slater model, without relativity. For each electron of a shell l they are σ = (4π²αω/3)[l R(l − 1)² + (l + 1) R(l + 1)²]/(2l + 1), with R the radial dipole integral to the continuum. Each orbital is given the cross-section of the element's outermost shell of that kind. Where the filled s or p shell beneath is in the valence too, states within 6 eV of that deep band's peak are given the deep shell's cross-section instead. A d or f part with no such shell in the valence is mostly the neighbours' tails, and gets no weight.

| Shell | Level in the free atom (eV) | Barns per electron at 1.5 keV | Barns per electron at 6 keV | Radius set for the sphere (Å) | Share inside it |
| --- | --- | --- | --- | --- | --- |
| Na 3s | -5.1 | 85.5 | 2.13 | 1.45 | 0.228 |
| Na 3p | -3.0 | 5.25 | 0.0344 | 1.45 | 0.0663 |
| Na 2p | -36.3 | 423 | 2.74 | 1.45 | 0.999 |
| Zn 4s | -8.4 | 408 | 22.3 | 1.22 | 0.432 |
| Zn 4p | -3.8 | 107 | 2.31 | 1.22 | 0.129 |
| Zn 3d | -17.1 | 1080 | 5.15 | 1.22 | 0.985 |
| As 4s | -17.4 | 904 | 52.7 | 1.19 | 0.734 |
| As 4p | -7.9 | 534 | 13.2 | 1.19 | 0.496 |
| Se 4s | -20.4 | 1070 | 63.6 | 1.2 | 0.805 |
| Se 4p | -9.6 | 695 | 18 | 1.2 | 0.602 |

### NaZn2AsSe, polymorph F2, ordering F2-56

In r²SCAN, on a 8×8×1 mesh, the highest filled level is at 3.1090 eV. The settings and the last cycles are below, and then, as a sample of VASP's projections, those of the highest filled band at the first k-point. The atoms are 6 Na, 12 Zn, 6 As, 6 Se, in that order.

```
ENCUT = 500
ISMEAR = 0
SIGMA = 0.03
METAGGA = R2SCAN
LORBIT = 1
RWIGS = 1.45 1.22 1.19 1.2

       N       E                     dE             d eps       ncg     rms          rms(c)
DAV:   9    -0.323211483629E+03    0.47787E-04   -0.64512E-05  6104   0.907E-02    0.719E-03
DAV:  10    -0.323211458233E+03    0.25396E-04   -0.21015E-05  4944   0.718E-02
   1 F= -.32321146E+03 E0= -.32321146E+03  d E =-.191551E-34

band   156 # energy    3.10899574 # occ.  2.00000000
ion      s     py     pz     px    dxy    dyz    dz2    dxz  x2-y2    tot
    1  0.000  0.000  0.000  0.000  0.000  0.000  0.000  0.000  0.000  0.000
    2  0.000  0.000  0.000  0.000  0.000  0.000  0.000  0.000  0.000  0.000
    3  0.000  0.002  0.000  0.000  0.003  0.001  0.000  0.000  0.000  0.005
    4  0.000  0.000  0.000  0.000  0.000  0.000  0.000  0.000  0.000  0.001
    5  0.000  0.000  0.000  0.000  0.000  0.000  0.000  0.000  0.000  0.000
    6  0.000  0.000  0.000  0.000  0.000  0.000  0.000  0.000  0.000  0.000
    7  0.000  0.000  0.000  0.000  0.000  0.000  0.000  0.000  0.000  0.000
    8  0.000  0.000  0.000  0.000  0.000  0.000  0.000  0.000  0.000  0.000
    9  0.000  0.000  0.000  0.000  0.000  0.000  0.000  0.000  0.000  0.000
   10  0.000  0.000  0.000  0.000  0.000  0.000  0.000  0.000  0.000  0.000
   11  0.000  0.006  0.000  0.000  0.006  0.000  0.000  0.000  0.000  0.013
   12  0.000  0.000  0.000  0.000  0.000  0.001  0.000  0.000  0.000  0.001
   13  0.000  0.072  0.000  0.000  0.072  0.003  0.000  0.000  0.000  0.147
   14  0.000  0.002  0.000  0.000  0.001  0.008  0.000  0.000  0.000  0.011
   15  0.000  0.000  0.000  0.000  0.000  0.000  0.000  0.000  0.000  0.000
   16  0.000  0.000  0.000  0.000  0.000  0.000  0.000  0.000  0.000  0.000
   17  0.000  0.000  0.000  0.000  0.000  0.000  0.000  0.000  0.000  0.000
   18  0.000  0.002  0.000  0.000  0.002  0.000  0.000  0.000  0.000  0.004
   19  0.000  0.000  0.000  0.000  0.000  0.000  0.000  0.000  0.000  0.000
   20  0.000  0.000  0.000  0.000  0.000  0.000  0.000  0.000  0.000  0.000
   21  0.000  0.030  0.000  0.000  0.000  0.000  0.000  0.000  0.000  0.031
   22  0.000  0.336  0.000  0.000  0.002  0.000  0.000  0.000  0.000  0.339
   23  0.000  0.000  0.000  0.000  0.000  0.000  0.000  0.000  0.000  0.000
   24  0.000  0.010  0.000  0.000  0.000  0.000  0.000  0.000  0.000  0.010
   25  0.000  0.000  0.000  0.000  0.000  0.000  0.000  0.000  0.000  0.000
   26  0.000  0.000  0.000  0.000  0.000  0.000  0.000  0.000  0.000  0.000
   27  0.000  0.005  0.000  0.000  0.000  0.000  0.000  0.000  0.000  0.005
   28  0.000  0.021  0.000  0.000  0.000  0.000  0.000  0.000  0.000  0.022
   29  0.000  0.000  0.000  0.000  0.000  0.000  0.000  0.000  0.000  0.000
   30  0.000  0.001  0.000  0.000  0.000  0.000  0.000  0.000  0.000  0.001
tot    0.000  0.489  0.000  0.000  0.087  0.014  0.000  0.000  0.000  0.590
```

In LAK, on a 8×8×1 mesh, the highest filled level is at 3.3387 eV. The settings and the last cycles are below, and then, as a sample of VASP's projections, those of the highest filled band at the first k-point. The atoms are 6 Na, 12 Zn, 6 As, 6 Se, in that order.

```
ENCUT = 500
ISMEAR = 0
SIGMA = 0.03
METAGGA = LAK
LORBIT = 1
RWIGS = 1.45 1.22 1.19 1.2

       N       E                     dE             d eps       ncg     rms          rms(c)
DAV:  10     0.319198946959E+03    0.47496E-04   -0.31322E-05  5528   0.107E-01    0.363E-03
DAV:  11     0.319198958302E+03    0.11343E-04   -0.12984E-05  4704   0.389E-02
   1 F= 0.31919896E+03 E0= 0.31919896E+03  d E =-.237367E-18

band   156 # energy    3.33869305 # occ.  2.00000000
ion      s     py     pz     px    dxy    dyz    dz2    dxz  x2-y2    tot
    1  0.000  0.000  0.000  0.000  0.000  0.000  0.000  0.000  0.000  0.000
    2  0.000  0.000  0.000  0.000  0.000  0.000  0.000  0.000  0.000  0.000
    3  0.000  0.000  0.000  0.002  0.000  0.000  0.000  0.001  0.003  0.006
    4  0.000  0.000  0.000  0.000  0.000  0.000  0.000  0.000  0.000  0.001
    5  0.000  0.000  0.000  0.000  0.000  0.000  0.000  0.000  0.000  0.000
    6  0.000  0.000  0.000  0.000  0.000  0.000  0.000  0.000  0.000  0.000
    7  0.000  0.000  0.000  0.000  0.000  0.000  0.000  0.000  0.000  0.000
    8  0.000  0.000  0.000  0.000  0.000  0.000  0.000  0.000  0.000  0.000
    9  0.000  0.000  0.000  0.000  0.000  0.000  0.000  0.000  0.000  0.000
   10  0.000  0.000  0.000  0.000  0.000  0.000  0.000  0.000  0.000  0.000
   11  0.000  0.000  0.000  0.002  0.000  0.000  0.000  0.000  0.002  0.005
   12  0.000  0.000  0.000  0.000  0.000  0.000  0.000  0.000  0.000  0.001
   13  0.000  0.000  0.000  0.079  0.000  0.000  0.000  0.004  0.080  0.163
   14  0.000  0.000  0.000  0.002  0.000  0.000  0.000  0.009  0.001  0.012
   15  0.000  0.000  0.000  0.000  0.000  0.000  0.000  0.000  0.000  0.000
   16  0.000  0.000  0.000  0.000  0.000  0.000  0.000  0.000  0.000  0.000
   17  0.000  0.000  0.000  0.000  0.000  0.000  0.000  0.000  0.000  0.000
   18  0.000  0.000  0.000  0.000  0.000  0.000  0.000  0.000  0.000  0.001
   19  0.000  0.000  0.000  0.000  0.000  0.000  0.000  0.000  0.000  0.000
   20  0.000  0.000  0.000  0.000  0.000  0.000  0.000  0.000  0.000  0.000
   21  0.000  0.000  0.000  0.011  0.000  0.000  0.000  0.000  0.000  0.011
   22  0.000  0.000  0.000  0.355  0.000  0.000  0.000  0.000  0.003  0.359
   23  0.000  0.000  0.000  0.000  0.000  0.000  0.000  0.000  0.000  0.000
   24  0.000  0.000  0.000  0.002  0.000  0.000  0.000  0.000  0.000  0.002
   25  0.000  0.000  0.000  0.000  0.000  0.000  0.000  0.000  0.000  0.000
   26  0.000  0.000  0.000  0.000  0.000  0.000  0.000  0.000  0.000  0.000
   27  0.000  0.000  0.000  0.003  0.000  0.000  0.000  0.000  0.000  0.003
   28  0.000  0.000  0.000  0.022  0.000  0.000  0.000  0.000  0.000  0.023
   29  0.000  0.000  0.000  0.000  0.000  0.000  0.000  0.000  0.000  0.000
   30  0.000  0.000  0.000  0.000  0.000  0.000  0.000  0.000  0.000  0.000
tot    0.000  0.000  0.000  0.480  0.000  0.000  0.000  0.015  0.090  0.585
```

The filled states of r²SCAN, per eV and atom, summed from VASP's projections with a Gaussian of standard deviation 0.15 eV, and the two spectra in barns per eV and atom, are below. Rows with next to no filled states are left out.

| Binding energy (eV) | Na s | Na p | Na d | Zn s | Zn p | Zn d | As s | As p | As d | Se s | Se p | At 1.5 keV | At 6 keV |
| --- | --- | --- | --- | --- | --- | --- | --- | --- | --- | --- | --- | --- | --- |
| -0.2 | 0.000 | 0.000 | 0.000 | 0.000 | 0.000 | 0.000 | 0.000 | 0.002 | 0.000 | 0.000 | 0.000 | 7.02 | 0.148 |
| 0.0 | 0.000 | 0.000 | 0.000 | 0.000 | 0.002 | 0.002 | 0.000 | 0.009 | 0.000 | 0.000 | 0.001 | 18.5 | 0.391 |
| 0.2 | 0.000 | 0.000 | 0.000 | 0.000 | 0.005 | 0.006 | 0.000 | 0.022 | 0.000 | 0.000 | 0.002 | 33.6 | 0.712 |
| 0.4 | 0.000 | 0.000 | 0.000 | 0.000 | 0.008 | 0.008 | 0.000 | 0.032 | 0.000 | 0.000 | 0.003 | 44.6 | 0.95 |
| 0.6 | 0.000 | 0.000 | 0.000 | 0.000 | 0.006 | 0.006 | 0.000 | 0.024 | 0.000 | 0.000 | 0.003 | 53.5 | 1.17 |
| 0.8 | 0.000 | 0.001 | 0.000 | 0.001 | 0.008 | 0.007 | 0.000 | 0.029 | 0.000 | 0.000 | 0.008 | 80.8 | 1.83 |
| 1.0 | 0.000 | 0.002 | 0.001 | 0.003 | 0.018 | 0.016 | 0.001 | 0.064 | 0.001 | 0.000 | 0.027 | 137 | 3.2 |
| 1.2 | 0.001 | 0.003 | 0.002 | 0.006 | 0.022 | 0.022 | 0.002 | 0.083 | 0.001 | 0.000 | 0.054 | 214 | 5.08 |
| 1.4 | 0.002 | 0.004 | 0.003 | 0.010 | 0.030 | 0.030 | 0.003 | 0.111 | 0.001 | 0.000 | 0.089 | 303 | 7.26 |
| 1.6 | 0.004 | 0.007 | 0.005 | 0.013 | 0.043 | 0.043 | 0.004 | 0.160 | 0.001 | 0.001 | 0.129 | 384 | 9.18 |
| 1.8 | 0.005 | 0.008 | 0.005 | 0.014 | 0.047 | 0.048 | 0.003 | 0.164 | 0.001 | 0.001 | 0.154 | 407 | 9.72 |
| 2.0 | 0.004 | 0.006 | 0.003 | 0.010 | 0.038 | 0.038 | 0.002 | 0.114 | 0.001 | 0.001 | 0.132 | 361 | 8.61 |
| 2.2 | 0.004 | 0.004 | 0.002 | 0.008 | 0.030 | 0.027 | 0.002 | 0.071 | 0.001 | 0.001 | 0.109 | 296 | 7.12 |
| 2.4 | 0.002 | 0.003 | 0.002 | 0.007 | 0.026 | 0.022 | 0.002 | 0.043 | 0.000 | 0.001 | 0.112 | 268 | 6.54 |
| 2.6 | 0.003 | 0.004 | 0.002 | 0.011 | 0.029 | 0.026 | 0.003 | 0.045 | 0.001 | 0.002 | 0.127 | 292 | 7.24 |
| 2.8 | 0.005 | 0.006 | 0.003 | 0.017 | 0.043 | 0.036 | 0.005 | 0.065 | 0.001 | 0.002 | 0.177 | 333 | 8.33 |
| 3.0 | 0.005 | 0.007 | 0.002 | 0.017 | 0.044 | 0.033 | 0.005 | 0.064 | 0.001 | 0.002 | 0.175 | 335 | 8.39 |
| 3.2 | 0.004 | 0.006 | 0.002 | 0.013 | 0.035 | 0.025 | 0.003 | 0.050 | 0.001 | 0.001 | 0.131 | 294 | 7.37 |
| 3.4 | 0.005 | 0.006 | 0.001 | 0.013 | 0.030 | 0.021 | 0.002 | 0.039 | 0.001 | 0.001 | 0.116 | 244 | 6.16 |
| 3.6 | 0.005 | 0.004 | 0.001 | 0.015 | 0.024 | 0.020 | 0.003 | 0.032 | 0.001 | 0.001 | 0.092 | 194 | 4.97 |
| 3.8 | 0.004 | 0.002 | 0.000 | 0.011 | 0.015 | 0.014 | 0.002 | 0.020 | 0.000 | 0.001 | 0.056 | 147 | 3.83 |
| 4.0 | 0.002 | 0.001 | 0.000 | 0.011 | 0.011 | 0.012 | 0.003 | 0.013 | 0.000 | 0.000 | 0.040 | 119 | 3.26 |
| 4.2 | 0.002 | 0.001 | 0.000 | 0.018 | 0.011 | 0.015 | 0.005 | 0.019 | 0.000 | 0.001 | 0.034 | 125 | 3.64 |
| 4.4 | 0.002 | 0.001 | 0.001 | 0.033 | 0.012 | 0.023 | 0.009 | 0.028 | 0.001 | 0.003 | 0.039 | 152 | 4.69 |
| 4.6 | 0.002 | 0.002 | 0.001 | 0.043 | 0.009 | 0.027 | 0.010 | 0.029 | 0.001 | 0.006 | 0.040 | 189 | 6.06 |
| 4.8 | 0.003 | 0.002 | 0.001 | 0.062 | 0.008 | 0.036 | 0.010 | 0.035 | 0.001 | 0.008 | 0.052 | 242 | 7.81 |
| 5.0 | 0.004 | 0.003 | 0.001 | 0.098 | 0.011 | 0.056 | 0.011 | 0.050 | 0.001 | 0.009 | 0.078 | 290 | 9.37 |
| 5.2 | 0.004 | 0.003 | 0.001 | 0.099 | 0.010 | 0.054 | 0.008 | 0.048 | 0.001 | 0.007 | 0.077 | 295 | 9.47 |
| 5.4 | 0.003 | 0.003 | 0.001 | 0.080 | 0.008 | 0.040 | 0.005 | 0.033 | 0.001 | 0.003 | 0.070 | 252 | 8.05 |
| 5.6 | 0.002 | 0.002 | 0.001 | 0.061 | 0.007 | 0.028 | 0.003 | 0.020 | 0.000 | 0.001 | 0.064 | 186 | 5.92 |
| 5.8 | 0.001 | 0.001 | 0.000 | 0.033 | 0.004 | 0.014 | 0.002 | 0.010 | 0.000 | 0.000 | 0.037 | 113 | 3.59 |
| 6.0 | 0.000 | 0.000 | 0.000 | 0.010 | 0.001 | 0.004 | 0.000 | 0.003 | 0.000 | 0.000 | 0.011 | 52.1 | 1.64 |
| 6.2 | 0.000 | 0.000 | 0.000 | 0.001 | 0.000 | 0.001 | 0.000 | 0.000 | 0.000 | 0.000 | 0.001 | 22.4 | 0.561 |
| 6.4 | 0.000 | 0.000 | 0.000 | 0.000 | 0.000 | 0.001 | 0.000 | 0.000 | 0.000 | 0.000 | 0.000 | 51.8 | 0.428 |
| 6.6 | 0.000 | 0.000 | 0.000 | 0.000 | 0.000 | 0.041 | 0.001 | 0.000 | 0.000 | 0.000 | 0.000 | 253 | 1.58 |
| 6.8 | 0.000 | 0.000 | 0.000 | 0.003 | 0.001 | 0.385 | 0.008 | 0.001 | 0.000 | 0.001 | 0.002 | 881 | 5.15 |
| 7.0 | 0.001 | 0.001 | 0.000 | 0.007 | 0.003 | 1.591 | 0.015 | 0.004 | 0.001 | 0.003 | 0.006 | 2150 | 11.9 |
| 7.2 | 0.001 | 0.001 | 0.000 | 0.011 | 0.003 | 3.620 | 0.010 | 0.013 | 0.003 | 0.005 | 0.014 | 3770 | 20.3 |
| 7.4 | 0.001 | 0.001 | 0.000 | 0.015 | 0.004 | 5.300 | 0.005 | 0.036 | 0.005 | 0.006 | 0.023 | 4820 | 25.8 |
| 7.6 | 0.001 | 0.001 | 0.000 | 0.019 | 0.004 | 4.864 | 0.004 | 0.048 | 0.004 | 0.003 | 0.035 | 4400 | 23.7 |
| 7.8 | 0.001 | 0.001 | 0.000 | 0.011 | 0.002 | 2.211 | 0.002 | 0.025 | 0.002 | 0.001 | 0.024 | 2750 | 15 |
| 8.0 | 0.000 | 0.000 | 0.000 | 0.002 | 0.000 | 0.374 | 0.000 | 0.004 | 0.000 | 0.000 | 0.005 | 1120 | 6.18 |
| 8.2 | 0.000 | 0.000 | 0.000 | 0.000 | 0.000 | 0.018 | 0.000 | 0.000 | 0.000 | 0.000 | 0.000 | 288 | 1.6 |
| 10.8 | 0.000 | 0.000 | 0.000 | 0.000 | 0.000 | 0.000 | 0.003 | 0.000 | 0.000 | 0.000 | 0.000 | 33 | 1.67 |
| 11.0 | 0.000 | 0.000 | 0.000 | 0.002 | 0.002 | 0.006 | 0.038 | 0.000 | 0.000 | 0.000 | 0.000 | 111 | 5.62 |
| 11.2 | 0.000 | 0.001 | 0.000 | 0.008 | 0.010 | 0.027 | 0.169 | 0.001 | 0.000 | 0.001 | 0.000 | 231 | 11.7 |
| 11.4 | 0.000 | 0.001 | 0.001 | 0.015 | 0.016 | 0.040 | 0.265 | 0.002 | 0.000 | 0.002 | 0.000 | 311 | 15.9 |
| 11.6 | 0.001 | 0.001 | 0.000 | 0.017 | 0.011 | 0.028 | 0.206 | 0.001 | 0.000 | 0.003 | 0.000 | 295 | 15.2 |
| 11.8 | 0.001 | 0.001 | 0.000 | 0.016 | 0.006 | 0.016 | 0.137 | 0.001 | 0.000 | 0.003 | 0.000 | 224 | 11.7 |
| 12.0 | 0.001 | 0.001 | 0.000 | 0.014 | 0.003 | 0.009 | 0.097 | 0.001 | 0.000 | 0.003 | 0.000 | 150 | 7.93 |
| 12.2 | 0.000 | 0.000 | 0.000 | 0.008 | 0.001 | 0.004 | 0.048 | 0.000 | 0.000 | 0.002 | 0.000 | 84.4 | 4.52 |
| 12.4 | 0.000 | 0.000 | 0.000 | 0.002 | 0.000 | 0.001 | 0.011 | 0.000 | 0.000 | 0.000 | 0.000 | 39.1 | 2.12 |
| 12.6 | 0.000 | 0.000 | 0.000 | 0.000 | 0.000 | 0.000 | 0.001 | 0.000 | 0.000 | 0.003 | 0.000 | 28.3 | 1.6 |
| 12.8 | 0.000 | 0.000 | 0.000 | 0.000 | 0.000 | 0.001 | 0.000 | 0.000 | 0.000 | 0.031 | 0.000 | 52.1 | 3 |
| 13.0 | 0.000 | 0.000 | 0.000 | 0.001 | 0.001 | 0.002 | 0.000 | 0.000 | 0.000 | 0.074 | 0.000 | 95.7 | 5.53 |
| 13.2 | 0.000 | 0.000 | 0.000 | 0.002 | 0.001 | 0.002 | 0.000 | 0.000 | 0.000 | 0.080 | 0.000 | 165 | 9.54 |
| 13.4 | 0.000 | 0.001 | 0.000 | 0.003 | 0.003 | 0.005 | 0.001 | 0.000 | 0.000 | 0.188 | 0.000 | 278 | 16.1 |
| 13.6 | 0.000 | 0.001 | 0.001 | 0.005 | 0.005 | 0.009 | 0.001 | 0.000 | 0.000 | 0.348 | 0.000 | 373 | 21.6 |
| 13.8 | 0.001 | 0.001 | 0.000 | 0.007 | 0.004 | 0.006 | 0.001 | 0.000 | 0.000 | 0.297 | 0.000 | 356 | 20.7 |
| 14.0 | 0.001 | 0.001 | 0.000 | 0.007 | 0.002 | 0.002 | 0.001 | 0.000 | 0.000 | 0.168 | 0.000 | 244 | 14.2 |
| 14.2 | 0.000 | 0.000 | 0.000 | 0.003 | 0.000 | 0.001 | 0.001 | 0.000 | 0.000 | 0.065 | 0.000 | 123 | 7.19 |
| 14.4 | 0.000 | 0.000 | 0.000 | 0.001 | 0.000 | 0.000 | 0.000 | 0.000 | 0.000 | 0.011 | 0.000 | 44.5 | 2.6 |
| 14.6 | 0.000 | 0.000 | 0.000 | 0.000 | 0.000 | 0.000 | 0.000 | 0.000 | 0.000 | 0.001 | 0.000 | 10.8 | 0.631 |
| 24.6 | 0.000 | 0.007 | 0.000 | 0.000 | 0.000 | 0.000 | 0.000 | 0.000 | 0.000 | 0.000 | 0.000 | 73 | 0.473 |
| 24.8 | 0.000 | 0.248 | 0.000 | 0.000 | 0.000 | 0.000 | 0.000 | 0.000 | 0.000 | 0.000 | 0.000 | 274 | 1.77 |
| 25.0 | 0.000 | 1.608 | 0.000 | 0.000 | 0.000 | 0.000 | 0.000 | 0.000 | 0.000 | 0.000 | 0.000 | 587 | 3.8 |
| 25.2 | 0.000 | 2.584 | 0.000 | 0.000 | 0.000 | 0.000 | 0.000 | 0.000 | 0.000 | 0.000 | 0.000 | 734 | 4.75 |
| 25.4 | 0.000 | 1.306 | 0.000 | 0.000 | 0.000 | 0.000 | 0.000 | 0.000 | 0.000 | 0.000 | 0.000 | 538 | 3.48 |
| 25.6 | 0.000 | 0.174 | 0.000 | 0.000 | 0.000 | 0.000 | 0.000 | 0.000 | 0.000 | 0.000 | 0.000 | 231 | 1.5 |
| 25.8 | 0.000 | 0.005 | 0.000 | 0.000 | 0.000 | 0.000 | 0.000 | 0.000 | 0.000 | 0.000 | 0.000 | 57.4 | 0.372 |

The peaks at 1.5 keV are below. A peak's place in LAK is the energy that has the same share of the electrons above it.

| Phase | Binding energy (eV) | In LAK (eV) | Height (b/eV per atom) | Made of |
| --- | --- | --- | --- | --- |
| F2-56 | 1.8 ± <0.1 | 1.8 | 407 | Se p 38%, As p 37%, Zn d 11% |
| F2-56 | 2.9 ± <0.1 | 2.9 | 341 | Se p 54%, As p 19%, Zn d 10% |
| F2-56 | 5.1 ± <0.1 | 5.1 | 300 | Zn s 28%, Se p 28%, Zn d 18%, As p 16% |
| F2-56 | 7.4 ± <0.1 | 7.4 | 4820 | Zn d 98% |
| F2-56 | 11.5 ± <0.1 | 11.5 | 314 | As s 81%, Zn d 10% |
| F2-56 | 13.7 ± <0.1 | 13.7 | 381 | Se s 95% |
| F2-56 | 25.2 ± 0.3 | 25.5 | 734 | Na p 100% |

### NaZn2AsSe, polymorph F2, ordering F2-17

In r²SCAN, on a 8×8×1 mesh, the highest filled level is at 3.0025 eV. The settings and the last cycles are below, and then, as a sample of VASP's projections, those of the highest filled band at the first k-point. The atoms are 6 Na, 12 Zn, 6 As, 6 Se, in that order.

```
ENCUT = 500
ISMEAR = 0
SIGMA = 0.03
METAGGA = R2SCAN
LORBIT = 1
RWIGS = 1.45 1.22 1.19 1.2

       N       E                     dE             d eps       ncg     rms          rms(c)
DAV:   9    -0.323232605749E+03    0.92956E-04   -0.72294E-05 10760   0.768E-02    0.388E-03
DAV:  10    -0.323232601191E+03    0.45572E-05   -0.22483E-05  8016   0.521E-02
   1 F= -.32323260E+03 E0= -.32323260E+03  d E =-.170704E-12

band   156 # energy    3.00245274 # occ.  2.00000000
ion      s     py     pz     px    dxy    dyz    dz2    dxz  x2-y2    tot
    1  0.000  0.000  0.000  0.000  0.000  0.000  0.000  0.000  0.000  0.000
    2  0.000  0.000  0.000  0.000  0.000  0.000  0.000  0.000  0.000  0.000
    3  0.000  0.000  0.000  0.001  0.000  0.000  0.000  0.000  0.000  0.001
    4  0.000  0.000  0.000  0.001  0.002  0.000  0.000  0.000  0.001  0.004
    5  0.000  0.000  0.000  0.000  0.000  0.000  0.000  0.000  0.000  0.000
    6  0.000  0.000  0.000  0.000  0.000  0.000  0.000  0.000  0.000  0.000
    7  0.000  0.000  0.000  0.000  0.000  0.000  0.000  0.000  0.000  0.000
    8  0.000  0.000  0.000  0.000  0.000  0.000  0.000  0.000  0.000  0.001
    9  0.000  0.000  0.000  0.000  0.000  0.000  0.000  0.000  0.000  0.000
   10  0.000  0.000  0.000  0.000  0.000  0.000  0.000  0.000  0.000  0.000
   11  0.000  0.000  0.000  0.000  0.000  0.000  0.000  0.001  0.000  0.002
   12  0.000  0.003  0.000  0.009  0.009  0.000  0.000  0.000  0.003  0.024
   13  0.000  0.000  0.000  0.001  0.001  0.002  0.000  0.006  0.000  0.011
   14  0.000  0.018  0.000  0.052  0.051  0.001  0.000  0.002  0.018  0.142
   15  0.000  0.000  0.000  0.000  0.000  0.000  0.000  0.000  0.000  0.000
   16  0.000  0.000  0.000  0.000  0.000  0.000  0.000  0.000  0.000  0.000
   17  0.000  0.000  0.000  0.000  0.000  0.000  0.000  0.000  0.000  0.000
   18  0.000  0.000  0.000  0.000  0.000  0.000  0.000  0.000  0.000  0.000
   19  0.000  0.000  0.000  0.001  0.000  0.000  0.000  0.000  0.000  0.001
   20  0.000  0.000  0.000  0.000  0.000  0.000  0.000  0.000  0.000  0.000
   21  0.000  0.014  0.000  0.040  0.000  0.000  0.000  0.000  0.000  0.054
   22  0.000  0.083  0.000  0.236  0.002  0.000  0.000  0.000  0.001  0.321
   23  0.000  0.000  0.000  0.000  0.000  0.000  0.000  0.000  0.000  0.000
   24  0.000  0.000  0.000  0.000  0.000  0.000  0.000  0.000  0.000  0.000
   25  0.000  0.000  0.000  0.001  0.000  0.000  0.000  0.000  0.000  0.001
   26  0.000  0.000  0.000  0.000  0.000  0.000  0.000  0.000  0.000  0.000
   27  0.000  0.001  0.000  0.002  0.000  0.000  0.000  0.000  0.000  0.003
   28  0.000  0.006  0.000  0.018  0.000  0.000  0.000  0.000  0.000  0.024
   29  0.000  0.000  0.000  0.000  0.000  0.000  0.000  0.000  0.000  0.000
   30  0.000  0.000  0.000  0.000  0.000  0.000  0.000  0.000  0.000  0.000
tot    0.000  0.127  0.000  0.362  0.065  0.003  0.000  0.010  0.023  0.590
```

In LAK, on a 8×8×1 mesh, the highest filled level is at 3.2342 eV. The settings and the last cycles are below, and then, as a sample of VASP's projections, those of the highest filled band at the first k-point. The atoms are 6 Na, 12 Zn, 6 As, 6 Se, in that order.

```
ENCUT = 500
ISMEAR = 0
SIGMA = 0.03
METAGGA = LAK
LORBIT = 1
RWIGS = 1.45 1.22 1.19 1.2

       N       E                     dE             d eps       ncg     rms          rms(c)
DAV:  10     0.319114048361E+03    0.33437E-04   -0.21143E-05  7640   0.646E-02    0.261E-03
DAV:  11     0.319114072363E+03    0.24002E-04   -0.13884E-05  7552   0.399E-02
   1 F= 0.31911407E+03 E0= 0.31911407E+03  d E =-.427450E-20

band   156 # energy    3.23417062 # occ.  2.00000000
ion      s     py     pz     px    dxy    dyz    dz2    dxz  x2-y2    tot
    1  0.000  0.000  0.000  0.000  0.000  0.000  0.000  0.000  0.000  0.000
    2  0.000  0.000  0.000  0.000  0.000  0.000  0.000  0.000  0.000  0.000
    3  0.000  0.000  0.000  0.001  0.000  0.000  0.000  0.000  0.000  0.001
    4  0.000  0.000  0.000  0.001  0.002  0.000  0.000  0.000  0.001  0.004
    5  0.000  0.000  0.000  0.000  0.000  0.000  0.000  0.000  0.000  0.000
    6  0.000  0.000  0.000  0.000  0.000  0.000  0.000  0.000  0.000  0.000
    7  0.000  0.000  0.000  0.000  0.000  0.000  0.000  0.000  0.000  0.000
    8  0.000  0.000  0.000  0.000  0.000  0.000  0.000  0.000  0.000  0.000
    9  0.000  0.000  0.000  0.000  0.000  0.000  0.000  0.000  0.000  0.000
   10  0.000  0.000  0.000  0.000  0.000  0.000  0.000  0.000  0.000  0.000
   11  0.000  0.000  0.000  0.000  0.000  0.000  0.000  0.001  0.000  0.002
   12  0.000  0.003  0.000  0.008  0.008  0.000  0.000  0.000  0.003  0.022
   13  0.000  0.000  0.000  0.001  0.001  0.002  0.000  0.006  0.000  0.011
   14  0.000  0.019  0.000  0.053  0.054  0.001  0.000  0.002  0.019  0.147
   15  0.000  0.000  0.000  0.000  0.000  0.000  0.000  0.000  0.000  0.000
   16  0.000  0.000  0.000  0.000  0.000  0.000  0.000  0.000  0.000  0.000
   17  0.000  0.000  0.000  0.000  0.000  0.000  0.000  0.000  0.000  0.000
   18  0.000  0.000  0.000  0.000  0.000  0.000  0.000  0.000  0.000  0.000
   19  0.000  0.000  0.000  0.001  0.000  0.000  0.000  0.000  0.000  0.001
   20  0.000  0.000  0.000  0.000  0.000  0.000  0.000  0.000  0.000  0.000
   21  0.000  0.013  0.000  0.035  0.000  0.000  0.000  0.000  0.000  0.048
   22  0.000  0.082  0.000  0.235  0.002  0.000  0.000  0.000  0.001  0.320
   23  0.000  0.000  0.000  0.000  0.000  0.000  0.000  0.000  0.000  0.000
   24  0.000  0.000  0.000  0.000  0.000  0.000  0.000  0.000  0.000  0.000
   25  0.000  0.000  0.000  0.001  0.000  0.000  0.000  0.000  0.000  0.001
   26  0.000  0.000  0.000  0.000  0.000  0.000  0.000  0.000  0.000  0.000
   27  0.000  0.001  0.000  0.002  0.000  0.000  0.000  0.000  0.000  0.003
   28  0.000  0.006  0.000  0.017  0.000  0.000  0.000  0.000  0.000  0.023
   29  0.000  0.000  0.000  0.000  0.000  0.000  0.000  0.000  0.000  0.000
   30  0.000  0.000  0.000  0.000  0.000  0.000  0.000  0.000  0.000  0.000
tot    0.000  0.125  0.000  0.355  0.067  0.004  0.000  0.010  0.024  0.585
```

The filled states of r²SCAN, per eV and atom, summed from VASP's projections with a Gaussian of standard deviation 0.15 eV, and the two spectra in barns per eV and atom, are below. Rows with next to no filled states are left out.

| Binding energy (eV) | Na s | Na p | Na d | Zn s | Zn p | Zn d | As s | As p | As d | Se s | Se p | At 1.5 keV | At 6 keV |
| --- | --- | --- | --- | --- | --- | --- | --- | --- | --- | --- | --- | --- | --- |
| -0.2 | 0.000 | 0.000 | 0.000 | 0.000 | 0.000 | 0.001 | 0.000 | 0.002 | 0.000 | 0.000 | 0.000 | 8.26 | 0.174 |
| 0.0 | 0.000 | 0.000 | 0.000 | 0.000 | 0.002 | 0.003 | 0.000 | 0.011 | 0.000 | 0.000 | 0.001 | 20.9 | 0.441 |
| 0.2 | 0.000 | 0.000 | 0.000 | 0.000 | 0.006 | 0.006 | 0.000 | 0.025 | 0.000 | 0.000 | 0.002 | 36.1 | 0.767 |
| 0.4 | 0.000 | 0.000 | 0.000 | 0.000 | 0.008 | 0.008 | 0.000 | 0.033 | 0.000 | 0.000 | 0.003 | 46.1 | 0.987 |
| 0.6 | 0.000 | 0.000 | 0.000 | 0.000 | 0.006 | 0.005 | 0.000 | 0.021 | 0.000 | 0.000 | 0.003 | 57.2 | 1.26 |
| 0.8 | 0.000 | 0.001 | 0.001 | 0.001 | 0.010 | 0.008 | 0.000 | 0.036 | 0.000 | 0.000 | 0.011 | 91.9 | 2.1 |
| 1.0 | 0.000 | 0.002 | 0.001 | 0.003 | 0.019 | 0.018 | 0.001 | 0.071 | 0.001 | 0.000 | 0.033 | 155 | 3.64 |
| 1.2 | 0.001 | 0.003 | 0.002 | 0.007 | 0.023 | 0.023 | 0.002 | 0.087 | 0.001 | 0.000 | 0.063 | 238 | 5.67 |
| 1.4 | 0.002 | 0.005 | 0.004 | 0.011 | 0.033 | 0.033 | 0.003 | 0.126 | 0.001 | 0.001 | 0.102 | 331 | 7.93 |
| 1.6 | 0.004 | 0.007 | 0.005 | 0.014 | 0.046 | 0.046 | 0.004 | 0.169 | 0.001 | 0.001 | 0.141 | 401 | 9.59 |
| 1.8 | 0.005 | 0.008 | 0.004 | 0.013 | 0.046 | 0.046 | 0.003 | 0.154 | 0.001 | 0.001 | 0.155 | 402 | 9.62 |
| 2.0 | 0.004 | 0.006 | 0.003 | 0.009 | 0.036 | 0.034 | 0.002 | 0.101 | 0.001 | 0.001 | 0.125 | 343 | 8.2 |
| 2.2 | 0.003 | 0.003 | 0.002 | 0.007 | 0.028 | 0.024 | 0.002 | 0.058 | 0.000 | 0.001 | 0.107 | 283 | 6.84 |
| 2.4 | 0.002 | 0.003 | 0.002 | 0.008 | 0.026 | 0.022 | 0.002 | 0.041 | 0.001 | 0.001 | 0.118 | 273 | 6.71 |
| 2.6 | 0.004 | 0.004 | 0.002 | 0.013 | 0.034 | 0.029 | 0.004 | 0.053 | 0.001 | 0.002 | 0.146 | 310 | 7.71 |
| 2.8 | 0.005 | 0.006 | 0.003 | 0.017 | 0.046 | 0.036 | 0.005 | 0.067 | 0.001 | 0.002 | 0.187 | 343 | 8.59 |
| 3.0 | 0.005 | 0.006 | 0.002 | 0.016 | 0.042 | 0.031 | 0.004 | 0.061 | 0.001 | 0.001 | 0.164 | 328 | 8.24 |
| 3.2 | 0.004 | 0.006 | 0.001 | 0.013 | 0.033 | 0.023 | 0.003 | 0.046 | 0.001 | 0.001 | 0.125 | 279 | 7.03 |
| 3.4 | 0.005 | 0.005 | 0.001 | 0.014 | 0.028 | 0.020 | 0.003 | 0.037 | 0.001 | 0.001 | 0.110 | 226 | 5.76 |
| 3.6 | 0.005 | 0.003 | 0.001 | 0.014 | 0.021 | 0.018 | 0.003 | 0.029 | 0.000 | 0.001 | 0.076 | 175 | 4.51 |
| 3.8 | 0.003 | 0.002 | 0.000 | 0.010 | 0.013 | 0.012 | 0.002 | 0.017 | 0.000 | 0.001 | 0.047 | 131 | 3.47 |
| 4.0 | 0.002 | 0.001 | 0.000 | 0.011 | 0.010 | 0.011 | 0.003 | 0.014 | 0.000 | 0.001 | 0.035 | 115 | 3.22 |
| 4.2 | 0.002 | 0.001 | 0.000 | 0.024 | 0.011 | 0.018 | 0.007 | 0.024 | 0.000 | 0.002 | 0.034 | 130 | 3.9 |
| 4.4 | 0.002 | 0.001 | 0.001 | 0.035 | 0.010 | 0.023 | 0.009 | 0.029 | 0.000 | 0.004 | 0.037 | 162 | 5.11 |
| 4.6 | 0.002 | 0.002 | 0.001 | 0.049 | 0.008 | 0.028 | 0.010 | 0.031 | 0.001 | 0.007 | 0.044 | 208 | 6.71 |
| 4.8 | 0.003 | 0.003 | 0.001 | 0.077 | 0.009 | 0.043 | 0.010 | 0.041 | 0.001 | 0.009 | 0.064 | 265 | 8.59 |
| 5.0 | 0.004 | 0.003 | 0.001 | 0.106 | 0.011 | 0.057 | 0.010 | 0.053 | 0.001 | 0.009 | 0.082 | 300 | 9.71 |
| 5.2 | 0.004 | 0.003 | 0.001 | 0.094 | 0.009 | 0.048 | 0.007 | 0.044 | 0.001 | 0.006 | 0.073 | 284 | 9.16 |
| 5.4 | 0.003 | 0.002 | 0.001 | 0.075 | 0.008 | 0.034 | 0.004 | 0.028 | 0.001 | 0.002 | 0.071 | 229 | 7.35 |
| 5.6 | 0.002 | 0.002 | 0.001 | 0.051 | 0.006 | 0.022 | 0.002 | 0.016 | 0.000 | 0.001 | 0.055 | 157 | 5.02 |
| 5.8 | 0.001 | 0.001 | 0.000 | 0.021 | 0.003 | 0.009 | 0.001 | 0.007 | 0.000 | 0.000 | 0.024 | 84.7 | 2.7 |
| 6.0 | 0.000 | 0.000 | 0.000 | 0.004 | 0.001 | 0.002 | 0.000 | 0.001 | 0.000 | 0.000 | 0.005 | 33.8 | 1.06 |
| 6.2 | 0.000 | 0.000 | 0.000 | 0.000 | 0.000 | 0.000 | 0.000 | 0.000 | 0.000 | 0.000 | 0.000 | 18.5 | 0.345 |
| 6.4 | 0.000 | 0.000 | 0.000 | 0.000 | 0.000 | 0.003 | 0.000 | 0.000 | 0.000 | 0.000 | 0.000 | 74.7 | 0.525 |
| 6.6 | 0.000 | 0.000 | 0.000 | 0.001 | 0.000 | 0.072 | 0.002 | 0.000 | 0.000 | 0.000 | 0.000 | 353 | 2.17 |
| 6.8 | 0.000 | 0.000 | 0.000 | 0.004 | 0.002 | 0.566 | 0.011 | 0.001 | 0.000 | 0.001 | 0.002 | 1150 | 6.62 |
| 7.0 | 0.001 | 0.001 | 0.000 | 0.008 | 0.003 | 2.083 | 0.015 | 0.005 | 0.001 | 0.004 | 0.007 | 2630 | 14.4 |
| 7.2 | 0.001 | 0.001 | 0.000 | 0.011 | 0.003 | 4.367 | 0.008 | 0.018 | 0.003 | 0.006 | 0.016 | 4280 | 22.9 |
| 7.4 | 0.001 | 0.001 | 0.000 | 0.017 | 0.004 | 5.676 | 0.005 | 0.043 | 0.005 | 0.005 | 0.028 | 4970 | 26.5 |
| 7.6 | 0.001 | 0.001 | 0.000 | 0.018 | 0.004 | 4.174 | 0.003 | 0.044 | 0.003 | 0.002 | 0.034 | 4000 | 21.6 |
| 7.8 | 0.000 | 0.000 | 0.000 | 0.007 | 0.001 | 1.337 | 0.001 | 0.016 | 0.001 | 0.000 | 0.015 | 2150 | 11.7 |
| 8.0 | 0.000 | 0.000 | 0.000 | 0.001 | 0.000 | 0.140 | 0.000 | 0.002 | 0.000 | 0.000 | 0.002 | 736 | 4.06 |
| 8.2 | 0.000 | 0.000 | 0.000 | 0.000 | 0.000 | 0.004 | 0.000 | 0.000 | 0.000 | 0.000 | 0.000 | 156 | 0.864 |
| 10.8 | 0.000 | 0.000 | 0.000 | 0.000 | 0.000 | 0.001 | 0.005 | 0.000 | 0.000 | 0.000 | 0.000 | 48.7 | 2.47 |
| 11.0 | 0.000 | 0.000 | 0.000 | 0.003 | 0.004 | 0.011 | 0.065 | 0.000 | 0.000 | 0.000 | 0.000 | 145 | 7.38 |
| 11.2 | 0.000 | 0.001 | 0.001 | 0.011 | 0.013 | 0.034 | 0.219 | 0.001 | 0.000 | 0.001 | 0.000 | 267 | 13.6 |
| 11.4 | 0.001 | 0.001 | 0.001 | 0.017 | 0.015 | 0.038 | 0.263 | 0.002 | 0.000 | 0.002 | 0.000 | 320 | 16.4 |
| 11.6 | 0.001 | 0.001 | 0.000 | 0.017 | 0.009 | 0.023 | 0.181 | 0.001 | 0.000 | 0.003 | 0.000 | 278 | 14.4 |
| 11.8 | 0.001 | 0.001 | 0.000 | 0.016 | 0.005 | 0.013 | 0.126 | 0.001 | 0.000 | 0.003 | 0.000 | 201 | 10.6 |
| 12.0 | 0.001 | 0.000 | 0.000 | 0.012 | 0.002 | 0.008 | 0.081 | 0.000 | 0.000 | 0.003 | 0.000 | 127 | 6.75 |
| 12.2 | 0.000 | 0.000 | 0.000 | 0.005 | 0.001 | 0.003 | 0.031 | 0.000 | 0.000 | 0.001 | 0.000 | 65 | 3.49 |
| 12.4 | 0.000 | 0.000 | 0.000 | 0.001 | 0.000 | 0.000 | 0.005 | 0.000 | 0.000 | 0.000 | 0.000 | 29.2 | 1.6 |
| 12.6 | 0.000 | 0.000 | 0.000 | 0.000 | 0.000 | 0.000 | 0.000 | 0.000 | 0.000 | 0.006 | 0.000 | 30 | 1.72 |
| 12.8 | 0.000 | 0.000 | 0.000 | 0.000 | 0.001 | 0.001 | 0.000 | 0.000 | 0.000 | 0.042 | 0.000 | 63.7 | 3.68 |
| 13.0 | 0.000 | 0.000 | 0.000 | 0.001 | 0.001 | 0.002 | 0.000 | 0.000 | 0.000 | 0.079 | 0.000 | 122 | 7.07 |
| 13.2 | 0.000 | 0.000 | 0.000 | 0.002 | 0.002 | 0.003 | 0.000 | 0.000 | 0.000 | 0.115 | 0.000 | 219 | 12.7 |
| 13.4 | 0.000 | 0.001 | 0.001 | 0.004 | 0.004 | 0.007 | 0.001 | 0.000 | 0.000 | 0.284 | 0.000 | 339 | 19.6 |
| 13.6 | 0.001 | 0.001 | 0.001 | 0.007 | 0.005 | 0.008 | 0.001 | 0.000 | 0.000 | 0.357 | 0.001 | 387 | 22.4 |
| 13.8 | 0.001 | 0.001 | 0.000 | 0.008 | 0.003 | 0.004 | 0.001 | 0.000 | 0.000 | 0.235 | 0.000 | 313 | 18.2 |
| 14.0 | 0.001 | 0.000 | 0.000 | 0.005 | 0.001 | 0.001 | 0.001 | 0.000 | 0.000 | 0.113 | 0.000 | 184 | 10.7 |
| 14.2 | 0.000 | 0.000 | 0.000 | 0.002 | 0.000 | 0.000 | 0.000 | 0.000 | 0.000 | 0.031 | 0.000 | 78.9 | 4.61 |
| 14.4 | 0.000 | 0.000 | 0.000 | 0.000 | 0.000 | 0.000 | 0.000 | 0.000 | 0.000 | 0.003 | 0.000 | 23.7 | 1.39 |
| 24.6 | 0.000 | 0.024 | 0.000 | 0.000 | 0.000 | 0.000 | 0.000 | 0.000 | 0.000 | 0.000 | 0.000 | 101 | 0.657 |
| 24.8 | 0.000 | 0.434 | 0.000 | 0.000 | 0.000 | 0.000 | 0.000 | 0.000 | 0.000 | 0.000 | 0.000 | 331 | 2.15 |
| 25.0 | 0.000 | 1.883 | 0.000 | 0.000 | 0.000 | 0.000 | 0.000 | 0.000 | 0.000 | 0.000 | 0.000 | 635 | 4.11 |
| 25.2 | 0.000 | 2.499 | 0.000 | 0.000 | 0.000 | 0.000 | 0.000 | 0.000 | 0.000 | 0.000 | 0.000 | 719 | 4.65 |
| 25.4 | 0.000 | 0.997 | 0.000 | 0.000 | 0.000 | 0.000 | 0.000 | 0.000 | 0.000 | 0.000 | 0.000 | 478 | 3.09 |
| 25.6 | 0.000 | 0.092 | 0.000 | 0.000 | 0.000 | 0.000 | 0.000 | 0.000 | 0.000 | 0.000 | 0.000 | 184 | 1.19 |
| 25.8 | 0.000 | 0.002 | 0.000 | 0.000 | 0.000 | 0.000 | 0.000 | 0.000 | 0.000 | 0.000 | 0.000 | 40.6 | 0.263 |

The peaks at 1.5 keV are below. A peak's place in LAK is the energy that has the same share of the electrons above it.

| Phase | Binding energy (eV) | In LAK (eV) | Height (b/eV per atom) | Made of |
| --- | --- | --- | --- | --- |
| F2-17 | 1.7 ± <0.1 | 1.7 | 412 | Se p 38%, As p 38%, Zn d 11% |
| F2-17 | 2.8 ± <0.1 | 2.8 | 343 | Se p 55%, As p 19% |
| F2-17 | 5.0 ± <0.1 | 5.0 | 300 | Zn s 28%, Se p 28%, Zn d 18%, As p 16% |
| F2-17 | 7.4 ± <0.1 | 7.4 | 4970 | Zn d 98% |
| F2-17 | 11.4 ± <0.1 | 11.4 | 320 | As s 81%, Zn d 10% |
| F2-17 | 13.6 ± <0.1 | 13.6 | 387 | Se s 96% |
| F2-17 | 25.1 ± 0.3 | 25.4 | 722 | Na p 100% |

### NaZn4As3, a competing phase

In r²SCAN, on a 8×8×3 mesh, the highest filled level is at 3.4459 eV. The settings and the last cycles are below, and then, as a sample of VASP's projections, those of the highest filled band at the first k-point. The atoms are 1 Na, 4 Zn, 3 As, in that order.

```
ENCUT = 500
ISMEAR = 0
SIGMA = 0.03
METAGGA = R2SCAN
LORBIT = 1
RWIGS = 1.45 1.22 1.19

       N       E                     dE             d eps       ncg     rms          rms(c)
DAV:   9    -0.862069099197E+02    0.84487E-05   -0.68258E-05  7760   0.172E-01    0.482E-03
DAV:  10    -0.862069038660E+02    0.60537E-05   -0.22076E-06  4272   0.760E-02
   1 F= -.86206904E+02 E0= -.86206904E+02  d E =-.462581E-14

band    50 # energy    3.44591304 # occ.  2.00000000
ion      s     py     pz     px    dxy    dyz    dz2    dxz  x2-y2    tot
    1  0.000  0.003  0.000  0.001  0.000  0.000  0.000  0.000  0.000  0.003
    2  0.000  0.020  0.000  0.005  0.006  0.003  0.000  0.001  0.022  0.057
    3  0.000  0.020  0.000  0.005  0.006  0.003  0.000  0.001  0.022  0.057
    4  0.000  0.001  0.000  0.000  0.001  0.008  0.000  0.002  0.005  0.017
    5  0.000  0.001  0.000  0.000  0.001  0.008  0.000  0.002  0.005  0.017
    6  0.000  0.129  0.000  0.035  0.000  0.000  0.000  0.000  0.000  0.165
    7  0.000  0.129  0.000  0.035  0.000  0.000  0.000  0.000  0.000  0.165
    8  0.000  0.079  0.000  0.022  0.000  0.000  0.000  0.000  0.000  0.101
tot    0.000  0.382  0.000  0.104  0.015  0.021  0.000  0.006  0.056  0.585
```

In LAK, on a 8×8×3 mesh, the highest filled level is at 3.6824 eV. The settings and the last cycles are below, and then, as a sample of VASP's projections, those of the highest filled band at the first k-point. The atoms are 1 Na, 4 Zn, 3 As, in that order.

```
ENCUT = 500
ISMEAR = 0
SIGMA = 0.03
METAGGA = LAK
LORBIT = 1
RWIGS = 1.45 1.22 1.19

       N       E                     dE             d eps       ncg     rms          rms(c)
DAV:  11     0.943730213572E+02    0.82286E-05   -0.50320E-06  4000   0.868E-02    0.850E-04
DAV:  12     0.943730258284E+02    0.44711E-05   -0.42431E-06  3826   0.257E-02
   1 F= 0.94373026E+02 E0= 0.94373026E+02  d E =-.131838E-17

band    50 # energy    3.68235626 # occ.  2.00000000
ion      s     py     pz     px    dxy    dyz    dz2    dxz  x2-y2    tot
    1  0.000  0.001  0.000  0.002  0.000  0.000  0.000  0.000  0.000  0.003
    2  0.000  0.007  0.000  0.019  0.021  0.001  0.000  0.003  0.008  0.059
    3  0.000  0.007  0.000  0.019  0.021  0.001  0.000  0.003  0.008  0.059
    4  0.000  0.000  0.000  0.001  0.005  0.003  0.000  0.007  0.002  0.018
    5  0.000  0.000  0.000  0.001  0.005  0.003  0.000  0.007  0.002  0.018
    6  0.000  0.045  0.000  0.116  0.001  0.000  0.000  0.000  0.000  0.162
    7  0.000  0.045  0.000  0.116  0.001  0.000  0.000  0.000  0.000  0.162
    8  0.000  0.027  0.000  0.071  0.000  0.000  0.000  0.000  0.000  0.098
tot    0.000  0.133  0.000  0.345  0.052  0.008  0.000  0.020  0.020  0.579
```

The filled states of r²SCAN, per eV and atom, summed from VASP's projections with a Gaussian of standard deviation 0.15 eV, and the two spectra in barns per eV and atom, are below. Rows with next to no filled states are left out.

| Binding energy (eV) | Na p | Zn s | Zn p | Zn d | As s | As p | As d | At 1.5 keV | At 6 keV |
| --- | --- | --- | --- | --- | --- | --- | --- | --- | --- |
| -0.2 | 0.000 | 0.000 | 0.000 | 0.001 | 0.000 | 0.002 | 0.000 | 8.8 | 0.186 |
| 0.0 | 0.000 | 0.000 | 0.002 | 0.003 | 0.000 | 0.013 | 0.000 | 23.8 | 0.506 |
| 0.2 | 0.000 | 0.000 | 0.005 | 0.007 | 0.000 | 0.033 | 0.000 | 46.5 | 0.997 |
| 0.4 | 0.000 | 0.000 | 0.007 | 0.010 | 0.000 | 0.049 | 0.000 | 74.6 | 1.61 |
| 0.6 | 0.001 | 0.001 | 0.012 | 0.014 | 0.000 | 0.069 | 0.000 | 111 | 2.44 |
| 0.8 | 0.001 | 0.004 | 0.018 | 0.022 | 0.000 | 0.107 | 0.001 | 157 | 3.47 |
| 1.0 | 0.002 | 0.005 | 0.023 | 0.029 | 0.001 | 0.139 | 0.001 | 201 | 4.5 |
| 1.2 | 0.003 | 0.006 | 0.033 | 0.033 | 0.003 | 0.158 | 0.001 | 235 | 5.3 |
| 1.4 | 0.003 | 0.008 | 0.038 | 0.035 | 0.004 | 0.168 | 0.001 | 250 | 5.71 |
| 1.6 | 0.003 | 0.007 | 0.039 | 0.032 | 0.004 | 0.155 | 0.001 | 250 | 5.76 |
| 1.8 | 0.003 | 0.009 | 0.043 | 0.031 | 0.004 | 0.151 | 0.002 | 245 | 5.68 |
| 2.0 | 0.004 | 0.008 | 0.046 | 0.029 | 0.003 | 0.149 | 0.002 | 237 | 5.53 |
| 2.2 | 0.003 | 0.009 | 0.045 | 0.025 | 0.003 | 0.134 | 0.002 | 224 | 5.34 |
| 2.4 | 0.003 | 0.014 | 0.039 | 0.022 | 0.005 | 0.114 | 0.002 | 220 | 5.4 |
| 2.6 | 0.004 | 0.018 | 0.044 | 0.026 | 0.007 | 0.131 | 0.002 | 231 | 5.82 |
| 2.8 | 0.004 | 0.021 | 0.050 | 0.027 | 0.007 | 0.143 | 0.002 | 243 | 6.26 |
| 3.0 | 0.003 | 0.029 | 0.047 | 0.027 | 0.009 | 0.131 | 0.002 | 239 | 6.36 |
| 3.2 | 0.003 | 0.032 | 0.038 | 0.024 | 0.011 | 0.110 | 0.002 | 218 | 6.03 |
| 3.4 | 0.003 | 0.030 | 0.032 | 0.021 | 0.012 | 0.094 | 0.002 | 186 | 5.32 |
| 3.6 | 0.002 | 0.023 | 0.018 | 0.015 | 0.009 | 0.058 | 0.001 | 156 | 4.67 |
| 3.8 | 0.001 | 0.034 | 0.013 | 0.020 | 0.011 | 0.051 | 0.001 | 153 | 4.77 |
| 4.0 | 0.002 | 0.055 | 0.016 | 0.033 | 0.017 | 0.072 | 0.001 | 160 | 5.09 |
| 4.2 | 0.001 | 0.040 | 0.011 | 0.025 | 0.012 | 0.051 | 0.001 | 143 | 4.58 |
| 4.4 | 0.001 | 0.025 | 0.006 | 0.017 | 0.007 | 0.029 | 0.001 | 125 | 3.99 |
| 4.6 | 0.001 | 0.039 | 0.008 | 0.026 | 0.010 | 0.041 | 0.001 | 142 | 4.51 |
| 4.8 | 0.001 | 0.054 | 0.009 | 0.036 | 0.014 | 0.054 | 0.001 | 194 | 6.15 |
| 5.0 | 0.002 | 0.088 | 0.016 | 0.062 | 0.022 | 0.089 | 0.001 | 252 | 7.92 |
| 5.2 | 0.002 | 0.095 | 0.017 | 0.073 | 0.021 | 0.095 | 0.001 | 270 | 8.35 |
| 5.4 | 0.001 | 0.077 | 0.012 | 0.061 | 0.014 | 0.073 | 0.001 | 229 | 6.98 |
| 5.6 | 0.001 | 0.043 | 0.007 | 0.036 | 0.007 | 0.041 | 0.001 | 165 | 4.94 |
| 5.8 | 0.000 | 0.031 | 0.007 | 0.028 | 0.005 | 0.032 | 0.000 | 120 | 3.49 |
| 6.0 | 0.000 | 0.028 | 0.007 | 0.027 | 0.004 | 0.029 | 0.000 | 94.1 | 2.67 |
| 6.2 | 0.000 | 0.022 | 0.005 | 0.023 | 0.002 | 0.022 | 0.000 | 70.2 | 1.94 |
| 6.4 | 0.000 | 0.010 | 0.002 | 0.010 | 0.001 | 0.009 | 0.000 | 53.2 | 1.19 |
| 6.6 | 0.000 | 0.003 | 0.001 | 0.006 | 0.000 | 0.002 | 0.000 | 114 | 1.1 |
| 6.8 | 0.000 | 0.001 | 0.001 | 0.102 | 0.004 | 0.001 | 0.000 | 460 | 2.95 |
| 7.0 | 0.000 | 0.004 | 0.003 | 0.754 | 0.019 | 0.003 | 0.001 | 1420 | 8.2 |
| 7.2 | 0.001 | 0.009 | 0.005 | 2.619 | 0.023 | 0.012 | 0.002 | 3010 | 16.5 |
| 7.4 | 0.001 | 0.014 | 0.006 | 4.948 | 0.013 | 0.038 | 0.005 | 4480 | 23.9 |
| 7.6 | 0.001 | 0.016 | 0.006 | 4.744 | 0.012 | 0.047 | 0.005 | 5040 | 26.7 |
| 7.8 | 0.001 | 0.017 | 0.006 | 4.701 | 0.013 | 0.044 | 0.005 | 4690 | 25 |
| 8.0 | 0.000 | 0.025 | 0.005 | 3.569 | 0.006 | 0.050 | 0.003 | 3540 | 19.2 |
| 8.2 | 0.000 | 0.017 | 0.003 | 1.382 | 0.002 | 0.032 | 0.001 | 1960 | 10.9 |
| 8.4 | 0.000 | 0.003 | 0.000 | 0.184 | 0.000 | 0.005 | 0.000 | 725 | 4.15 |
| 8.6 | 0.000 | 0.000 | 0.000 | 0.006 | 0.000 | 0.000 | 0.000 | 168 | 0.989 |
| 11.0 | 0.000 | 0.001 | 0.001 | 0.003 | 0.017 | 0.000 | 0.000 | 110 | 5.56 |
| 11.2 | 0.001 | 0.006 | 0.010 | 0.029 | 0.171 | 0.001 | 0.000 | 283 | 14.3 |
| 11.4 | 0.002 | 0.017 | 0.023 | 0.064 | 0.398 | 0.003 | 0.000 | 445 | 22.6 |
| 11.6 | 0.002 | 0.020 | 0.018 | 0.048 | 0.340 | 0.003 | 0.000 | 480 | 24.6 |
| 11.8 | 0.001 | 0.022 | 0.013 | 0.034 | 0.283 | 0.002 | 0.000 | 419 | 21.8 |
| 12.0 | 0.001 | 0.022 | 0.010 | 0.024 | 0.234 | 0.001 | 0.000 | 329 | 17.3 |
| 12.2 | 0.000 | 0.019 | 0.005 | 0.012 | 0.146 | 0.001 | 0.000 | 230 | 12.3 |
| 12.4 | 0.000 | 0.013 | 0.003 | 0.005 | 0.083 | 0.001 | 0.000 | 149 | 8.12 |
| 12.6 | 0.000 | 0.012 | 0.001 | 0.002 | 0.062 | 0.000 | 0.000 | 100 | 5.56 |
| 12.8 | 0.000 | 0.011 | 0.001 | 0.001 | 0.050 | 0.000 | 0.000 | 70.9 | 3.98 |
| 13.0 | 0.000 | 0.007 | 0.000 | 0.000 | 0.030 | 0.000 | 0.000 | 43.9 | 2.49 |
| 13.2 | 0.000 | 0.002 | 0.000 | 0.000 | 0.007 | 0.000 | 0.000 | 19.8 | 1.13 |
| 24.6 | 0.001 | 0.000 | 0.000 | 0.000 | 0.000 | 0.000 | 0.000 | 40 | 0.259 |
| 24.8 | 0.093 | 0.000 | 0.000 | 0.000 | 0.000 | 0.000 | 0.000 | 171 | 1.1 |
| 25.0 | 1.030 | 0.000 | 0.000 | 0.000 | 0.000 | 0.000 | 0.000 | 393 | 2.54 |
| 25.2 | 1.935 | 0.000 | 0.000 | 0.000 | 0.000 | 0.000 | 0.000 | 489 | 3.16 |
| 25.4 | 0.615 | 0.000 | 0.000 | 0.000 | 0.000 | 0.000 | 0.000 | 329 | 2.13 |
| 25.6 | 0.033 | 0.000 | 0.000 | 0.000 | 0.000 | 0.000 | 0.000 | 119 | 0.772 |

The peaks at 1.5 keV are below. A peak's place in LAK is the energy that has the same share of the electrons above it.

| Phase | Binding energy (eV) | In LAK (eV) | Height (b/eV per atom) | Made of |
| --- | --- | --- | --- | --- |
| NaZn4As3 | 1.5 ± <0.1 | 1.5 | 251 | As p 68%, Zn d 14%, Zn p 13% |
| NaZn4As3 | 2.9 ± <0.1 | 2.9 | 243 | As p 58%, Zn p 16%, Zn d 12% |
| NaZn4As3 | 5.2 ± <0.1 | 5.2 | 270 | As p 33%, Zn s 29%, Zn d 25% |
| NaZn4As3 | 7.6 ± <0.1 | 7.6 | 5040 | Zn d 98% |
| NaZn4As3 | 11.6 ± 0.1 | 11.5 | 480 | As s 82%, Zn d 10% |
| NaZn4As3 | 25.2 ± 0.3 | 25.5 | 489 | Na p 100% |

### Na4Zn3Se5, a competing phase

In r²SCAN, on a 7×2×2 mesh, the highest filled level is at 1.7117 eV. The settings and the last cycles are below, and then, as a sample of VASP's projections, those of the highest filled band at the first k-point. The atoms are 16 Na, 12 Zn, 20 Se, in that order.

```
ENCUT = 500
ISMEAR = 0
SIGMA = 0.03
METAGGA = R2SCAN
LORBIT = 1
RWIGS = 1.45 1.22 1.2

       N       E                     dE             d eps       ncg     rms          rms(c)
DAV:   8    -0.501809912305E+03    0.24188E-03   -0.83896E-04  9405   0.538E-01    0.107E-02
DAV:   9    -0.501809949518E+03   -0.37213E-04   -0.40552E-04  7095   0.119E-01
   1 F= -.50180995E+03 E0= -.50180995E+03  d E =-.201110E-11

band   188 # energy    1.71169952 # occ.  2.00000000
ion      s     py     pz     px    dxy    dyz    dz2    dxz  x2-y2    tot
    1  0.000  0.002  0.000  0.000  0.002  0.000  0.000  0.000  0.000  0.004
    2  0.000  0.002  0.000  0.000  0.002  0.000  0.000  0.000  0.000  0.004
    3  0.000  0.002  0.000  0.000  0.002  0.000  0.000  0.000  0.000  0.004
    4  0.000  0.002  0.000  0.000  0.002  0.000  0.000  0.000  0.000  0.004
    5  0.000  0.000  0.000  0.000  0.000  0.000  0.000  0.000  0.000  0.000
    6  0.000  0.000  0.000  0.000  0.000  0.000  0.000  0.000  0.000  0.000
    7  0.000  0.000  0.000  0.000  0.000  0.000  0.000  0.000  0.000  0.000
    8  0.000  0.000  0.000  0.000  0.000  0.000  0.000  0.000  0.000  0.000
    9  0.000  0.000  0.000  0.000  0.000  0.000  0.000  0.000  0.000  0.000
   10  0.000  0.000  0.000  0.000  0.000  0.000  0.000  0.000  0.000  0.000
   11  0.000  0.000  0.000  0.000  0.000  0.000  0.000  0.000  0.000  0.000
   12  0.000  0.000  0.000  0.000  0.000  0.000  0.000  0.000  0.000  0.000
   13  0.000  0.002  0.000  0.000  0.000  0.001  0.000  0.000  0.000  0.003
   14  0.000  0.002  0.000  0.000  0.000  0.001  0.000  0.000  0.000  0.003
   15  0.000  0.002  0.000  0.000  0.000  0.001  0.000  0.000  0.000  0.003
   16  0.000  0.002  0.000  0.000  0.000  0.001  0.000  0.000  0.000  0.003
   17  0.000  0.000  0.000  0.000  0.000  0.002  0.000  0.000  0.000  0.003
   18  0.000  0.000  0.000  0.000  0.000  0.002  0.000  0.000  0.000  0.003
   19  0.000  0.000  0.000  0.000  0.000  0.002  0.000  0.000  0.000  0.003
   20  0.000  0.000  0.000  0.000  0.000  0.002  0.000  0.000  0.000  0.003
   21  0.000  0.000  0.000  0.000  0.003  0.002  0.000  0.000  0.000  0.005
   22  0.000  0.000  0.000  0.000  0.003  0.002  0.000  0.000  0.000  0.005
   23  0.000  0.000  0.000  0.000  0.003  0.002  0.000  0.000  0.000  0.005
   24  0.000  0.000  0.000  0.000  0.003  0.002  0.000  0.000  0.000  0.005
   25  0.000  0.000  0.000  0.000  0.000  0.005  0.000  0.000  0.000  0.005
   26  0.000  0.000  0.000  0.000  0.000  0.005  0.000  0.000  0.000  0.005
   27  0.000  0.000  0.000  0.000  0.000  0.005  0.000  0.000  0.000  0.005
   28  0.000  0.000  0.000  0.000  0.000  0.005  0.000  0.000  0.000  0.005
   29  0.000  0.017  0.000  0.000  0.000  0.000  0.000  0.000  0.000  0.017
   30  0.000  0.017  0.000  0.000  0.000  0.000  0.000  0.000  0.000  0.017
   31  0.000  0.017  0.000  0.000  0.000  0.000  0.000  0.000  0.000  0.017
   32  0.000  0.017  0.000  0.000  0.000  0.000  0.000  0.000  0.000  0.017
   33  0.000  0.090  0.000  0.000  0.000  0.000  0.000  0.000  0.000  0.090
   34  0.000  0.090  0.000  0.000  0.000  0.000  0.000  0.000  0.000  0.090
   35  0.000  0.090  0.000  0.000  0.000  0.000  0.000  0.000  0.000  0.090
   36  0.000  0.090  0.000  0.000  0.000  0.000  0.000  0.000  0.000  0.090
   37  0.000  0.012  0.000  0.000  0.000  0.000  0.000  0.000  0.000  0.012
   38  0.000  0.012  0.000  0.000  0.000  0.000  0.000  0.000  0.000  0.012
   39  0.000  0.012  0.000  0.000  0.000  0.000  0.000  0.000  0.000  0.012
   40  0.000  0.012  0.000  0.000  0.000  0.000  0.000  0.000  0.000  0.012
   41  0.000  0.001  0.000  0.000  0.000  0.000  0.000  0.000  0.000  0.001
   42  0.000  0.001  0.000  0.000  0.000  0.000  0.000  0.000  0.000  0.001
   43  0.000  0.001  0.000  0.000  0.000  0.000  0.000  0.000  0.000  0.001
   44  0.000  0.001  0.000  0.000  0.000  0.000  0.000  0.000  0.000  0.001
   45  0.000  0.012  0.000  0.000  0.000  0.000  0.000  0.000  0.000  0.012
   46  0.000  0.012  0.000  0.000  0.000  0.000  0.000  0.000  0.000  0.012
   47  0.000  0.012  0.000  0.000  0.000  0.000  0.000  0.000  0.000  0.012
   48  0.000  0.012  0.000  0.000  0.000  0.000  0.000  0.000  0.000  0.012
tot    0.000  0.541  0.000  0.000  0.023  0.040  0.000  0.000  0.000  0.604
```

In LAK, on a 7×2×2 mesh, the highest filled level is at 1.8150 eV. The settings and the last cycles are below, and then, as a sample of VASP's projections, those of the highest filled band at the first k-point. The atoms are 16 Na, 12 Zn, 20 Se, in that order.

```
ENCUT = 500
ISMEAR = 0
SIGMA = 0.03
METAGGA = LAK
LORBIT = 1
RWIGS = 1.45 1.22 1.2

       N       E                     dE             d eps       ncg     rms          rms(c)
DAV:   9     0.411748185567E+03    0.17446E-03   -0.46188E-04  8025   0.172E-01    0.924E-03
DAV:  10     0.411748206828E+03    0.21262E-04   -0.45711E-05  5835   0.668E-02
   1 F= 0.41174821E+03 E0= 0.41174821E+03  d E =-.104523E-12

band   188 # energy    1.81499873 # occ.  2.00000000
ion      s     py     pz     px    dxy    dyz    dz2    dxz  x2-y2    tot
    1  0.000  0.002  0.000  0.000  0.001  0.000  0.000  0.000  0.000  0.003
    2  0.000  0.002  0.000  0.000  0.001  0.000  0.000  0.000  0.000  0.003
    3  0.000  0.002  0.000  0.000  0.001  0.000  0.000  0.000  0.000  0.003
    4  0.000  0.002  0.000  0.000  0.001  0.000  0.000  0.000  0.000  0.003
    5  0.000  0.000  0.000  0.000  0.000  0.000  0.000  0.000  0.000  0.000
    6  0.000  0.000  0.000  0.000  0.000  0.000  0.000  0.000  0.000  0.000
    7  0.000  0.000  0.000  0.000  0.000  0.000  0.000  0.000  0.000  0.000
    8  0.000  0.000  0.000  0.000  0.000  0.000  0.000  0.000  0.000  0.000
    9  0.000  0.000  0.000  0.000  0.000  0.000  0.000  0.000  0.000  0.000
   10  0.000  0.000  0.000  0.000  0.000  0.000  0.000  0.000  0.000  0.000
   11  0.000  0.000  0.000  0.000  0.000  0.000  0.000  0.000  0.000  0.000
   12  0.000  0.000  0.000  0.000  0.000  0.000  0.000  0.000  0.000  0.000
   13  0.000  0.002  0.000  0.000  0.000  0.001  0.000  0.000  0.000  0.003
   14  0.000  0.002  0.000  0.000  0.000  0.001  0.000  0.000  0.000  0.003
   15  0.000  0.002  0.000  0.000  0.000  0.001  0.000  0.000  0.000  0.003
   16  0.000  0.002  0.000  0.000  0.000  0.001  0.000  0.000  0.000  0.003
   17  0.000  0.001  0.000  0.000  0.001  0.003  0.000  0.000  0.000  0.004
   18  0.000  0.001  0.000  0.000  0.001  0.003  0.000  0.000  0.000  0.004
   19  0.000  0.001  0.000  0.000  0.001  0.003  0.000  0.000  0.000  0.004
   20  0.000  0.001  0.000  0.000  0.001  0.003  0.000  0.000  0.000  0.004
   21  0.000  0.000  0.000  0.000  0.003  0.003  0.000  0.000  0.000  0.006
   22  0.000  0.000  0.000  0.000  0.003  0.003  0.000  0.000  0.000  0.006
   23  0.000  0.000  0.000  0.000  0.003  0.003  0.000  0.000  0.000  0.006
   24  0.000  0.000  0.000  0.000  0.003  0.003  0.000  0.000  0.000  0.006
   25  0.000  0.000  0.000  0.000  0.000  0.005  0.000  0.000  0.000  0.005
   26  0.000  0.000  0.000  0.000  0.000  0.005  0.000  0.000  0.000  0.005
   27  0.000  0.000  0.000  0.000  0.000  0.005  0.000  0.000  0.000  0.005
   28  0.000  0.000  0.000  0.000  0.000  0.005  0.000  0.000  0.000  0.005
   29  0.000  0.019  0.000  0.000  0.000  0.000  0.000  0.000  0.000  0.019
   30  0.000  0.019  0.000  0.000  0.000  0.000  0.000  0.000  0.000  0.019
   31  0.000  0.019  0.000  0.000  0.000  0.000  0.000  0.000  0.000  0.019
   32  0.000  0.019  0.000  0.000  0.000  0.000  0.000  0.000  0.000  0.019
   33  0.000  0.079  0.000  0.000  0.000  0.000  0.000  0.000  0.000  0.079
   34  0.000  0.079  0.000  0.000  0.000  0.000  0.000  0.000  0.000  0.079
   35  0.000  0.079  0.000  0.000  0.000  0.000  0.000  0.000  0.000  0.079
   36  0.000  0.079  0.000  0.000  0.000  0.000  0.000  0.000  0.000  0.079
   37  0.000  0.015  0.000  0.000  0.000  0.000  0.000  0.000  0.000  0.015
   38  0.000  0.015  0.000  0.000  0.000  0.000  0.000  0.000  0.000  0.015
   39  0.000  0.015  0.000  0.000  0.000  0.000  0.000  0.000  0.000  0.015
   40  0.000  0.015  0.000  0.000  0.000  0.000  0.000  0.000  0.000  0.015
   41  0.000  0.003  0.000  0.000  0.000  0.000  0.000  0.000  0.000  0.003
   42  0.000  0.003  0.000  0.000  0.000  0.000  0.000  0.000  0.000  0.003
   43  0.000  0.003  0.000  0.000  0.000  0.000  0.000  0.000  0.000  0.003
   44  0.000  0.003  0.000  0.000  0.000  0.000  0.000  0.000  0.000  0.003
   45  0.000  0.014  0.000  0.000  0.000  0.000  0.000  0.000  0.000  0.014
   46  0.000  0.014  0.000  0.000  0.000  0.000  0.000  0.000  0.000  0.014
   47  0.000  0.014  0.000  0.000  0.000  0.000  0.000  0.000  0.000  0.014
   48  0.000  0.014  0.000  0.000  0.000  0.000  0.000  0.000  0.000  0.014
tot    0.000  0.537  0.000  0.000  0.021  0.046  0.000  0.000  0.000  0.604
```

The filled states of r²SCAN, per eV and atom, summed from VASP's projections with a Gaussian of standard deviation 0.15 eV, and the two spectra in barns per eV and atom, are below. Rows with next to no filled states are left out.

| Binding energy (eV) | Na s | Na p | Na d | Zn s | Zn p | Zn d | Se s | Se p | At 1.5 keV | At 6 keV |
| --- | --- | --- | --- | --- | --- | --- | --- | --- | --- | --- |
| -0.4 | 0.000 | 0.000 | 0.000 | 0.000 | 0.000 | 0.000 | 0.000 | 0.001 | 11.7 | 0.283 |
| -0.2 | 0.000 | 0.000 | 0.000 | 0.000 | 0.000 | 0.001 | 0.000 | 0.013 | 46.7 | 1.13 |
| 0.0 | 0.000 | 0.002 | 0.002 | 0.000 | 0.001 | 0.007 | 0.000 | 0.080 | 121 | 2.95 |
| 0.2 | 0.001 | 0.005 | 0.004 | 0.000 | 0.004 | 0.016 | 0.000 | 0.178 | 227 | 5.5 |
| 0.4 | 0.002 | 0.008 | 0.007 | 0.000 | 0.009 | 0.024 | 0.001 | 0.266 | 340 | 8.26 |
| 0.6 | 0.003 | 0.010 | 0.008 | 0.001 | 0.016 | 0.031 | 0.001 | 0.343 | 447 | 10.9 |
| 0.8 | 0.006 | 0.013 | 0.009 | 0.002 | 0.024 | 0.038 | 0.002 | 0.434 | 530 | 12.9 |
| 1.0 | 0.008 | 0.015 | 0.009 | 0.002 | 0.027 | 0.038 | 0.002 | 0.456 | 558 | 13.7 |
| 1.2 | 0.009 | 0.015 | 0.007 | 0.003 | 0.029 | 0.035 | 0.003 | 0.405 | 526 | 12.9 |
| 1.4 | 0.009 | 0.015 | 0.005 | 0.003 | 0.028 | 0.031 | 0.003 | 0.334 | 462 | 11.4 |
| 1.6 | 0.010 | 0.014 | 0.004 | 0.004 | 0.027 | 0.027 | 0.003 | 0.287 | 396 | 9.79 |
| 1.8 | 0.010 | 0.010 | 0.003 | 0.006 | 0.024 | 0.022 | 0.003 | 0.232 | 340 | 8.46 |
| 2.0 | 0.009 | 0.007 | 0.003 | 0.007 | 0.023 | 0.020 | 0.004 | 0.192 | 308 | 7.69 |
| 2.2 | 0.009 | 0.009 | 0.002 | 0.007 | 0.029 | 0.023 | 0.004 | 0.208 | 303 | 7.56 |
| 2.4 | 0.010 | 0.010 | 0.002 | 0.006 | 0.031 | 0.025 | 0.004 | 0.220 | 301 | 7.48 |
| 2.6 | 0.013 | 0.009 | 0.002 | 0.006 | 0.026 | 0.022 | 0.004 | 0.191 | 278 | 6.9 |
| 2.8 | 0.016 | 0.008 | 0.002 | 0.004 | 0.024 | 0.020 | 0.003 | 0.171 | 229 | 5.73 |
| 3.0 | 0.010 | 0.005 | 0.001 | 0.003 | 0.014 | 0.011 | 0.002 | 0.101 | 164 | 4.23 |
| 3.2 | 0.002 | 0.002 | 0.001 | 0.011 | 0.004 | 0.005 | 0.005 | 0.045 | 111 | 3.17 |
| 3.4 | 0.002 | 0.001 | 0.001 | 0.018 | 0.002 | 0.006 | 0.007 | 0.048 | 93.2 | 2.96 |
| 3.6 | 0.001 | 0.001 | 0.001 | 0.018 | 0.002 | 0.007 | 0.006 | 0.041 | 104 | 3.42 |
| 3.8 | 0.003 | 0.002 | 0.001 | 0.034 | 0.003 | 0.014 | 0.009 | 0.065 | 134 | 4.46 |
| 4.0 | 0.004 | 0.002 | 0.001 | 0.048 | 0.003 | 0.019 | 0.010 | 0.082 | 168 | 5.59 |
| 4.2 | 0.003 | 0.002 | 0.001 | 0.055 | 0.003 | 0.021 | 0.009 | 0.085 | 195 | 6.48 |
| 4.4 | 0.003 | 0.003 | 0.001 | 0.070 | 0.005 | 0.023 | 0.008 | 0.107 | 210 | 6.99 |
| 4.6 | 0.003 | 0.004 | 0.001 | 0.072 | 0.005 | 0.021 | 0.007 | 0.105 | 191 | 6.38 |
| 4.8 | 0.002 | 0.002 | 0.001 | 0.043 | 0.002 | 0.013 | 0.003 | 0.060 | 132 | 4.41 |
| 5.0 | 0.000 | 0.001 | 0.000 | 0.015 | 0.001 | 0.005 | 0.001 | 0.021 | 65.2 | 2.18 |
| 5.2 | 0.000 | 0.000 | 0.000 | 0.002 | 0.000 | 0.000 | 0.000 | 0.002 | 23.3 | 0.738 |
| 5.6 | 0.000 | 0.000 | 0.000 | 0.000 | 0.000 | 0.004 | 0.000 | 0.000 | 165 | 0.917 |
| 5.8 | 0.000 | 0.000 | 0.000 | 0.000 | 0.000 | 0.159 | 0.001 | 0.001 | 735 | 3.98 |
| 6.0 | 0.000 | 0.000 | 0.000 | 0.001 | 0.000 | 1.475 | 0.010 | 0.011 | 1950 | 10.5 |
| 6.2 | 0.001 | 0.001 | 0.000 | 0.005 | 0.001 | 3.744 | 0.015 | 0.042 | 3200 | 17.3 |
| 6.4 | 0.002 | 0.001 | 0.000 | 0.009 | 0.002 | 3.897 | 0.007 | 0.076 | 3330 | 18.1 |
| 6.6 | 0.001 | 0.001 | 0.000 | 0.006 | 0.001 | 1.897 | 0.001 | 0.052 | 2230 | 12.2 |
| 6.8 | 0.000 | 0.000 | 0.000 | 0.001 | 0.000 | 0.317 | 0.000 | 0.010 | 940 | 5.2 |
| 7.0 | 0.000 | 0.000 | 0.000 | 0.000 | 0.000 | 0.013 | 0.000 | 0.000 | 244 | 1.36 |
| 11.4 | 0.000 | 0.000 | 0.000 | 0.000 | 0.000 | 0.000 | 0.006 | 0.000 | 77.4 | 4.46 |
| 11.6 | 0.000 | 0.001 | 0.001 | 0.000 | 0.001 | 0.003 | 0.102 | 0.000 | 255 | 14.7 |
| 11.8 | 0.001 | 0.003 | 0.002 | 0.002 | 0.006 | 0.013 | 0.435 | 0.001 | 509 | 29.4 |
| 12.0 | 0.002 | 0.005 | 0.002 | 0.007 | 0.009 | 0.016 | 0.604 | 0.001 | 661 | 38.2 |
| 12.2 | 0.002 | 0.004 | 0.001 | 0.008 | 0.007 | 0.011 | 0.447 | 0.001 | 631 | 36.4 |
| 12.4 | 0.002 | 0.002 | 0.001 | 0.007 | 0.006 | 0.009 | 0.357 | 0.000 | 535 | 30.9 |
| 12.6 | 0.001 | 0.002 | 0.000 | 0.010 | 0.005 | 0.008 | 0.353 | 0.000 | 442 | 25.6 |
| 12.8 | 0.001 | 0.001 | 0.000 | 0.011 | 0.002 | 0.004 | 0.236 | 0.000 | 318 | 18.5 |
| 13.0 | 0.001 | 0.000 | 0.000 | 0.007 | 0.001 | 0.001 | 0.106 | 0.000 | 177 | 10.3 |
| 13.2 | 0.000 | 0.000 | 0.000 | 0.001 | 0.000 | 0.000 | 0.019 | 0.000 | 69.4 | 4.05 |
| 13.4 | 0.000 | 0.000 | 0.000 | 0.000 | 0.000 | 0.000 | 0.001 | 0.000 | 17.8 | 1.04 |
| 23.2 | 0.000 | 0.016 | 0.000 | 0.000 | 0.000 | 0.000 | 0.000 | 0.000 | 107 | 0.695 |
| 23.4 | 0.000 | 0.416 | 0.000 | 0.000 | 0.000 | 0.000 | 0.000 | 0.000 | 374 | 2.42 |
| 23.6 | 0.000 | 2.196 | 0.000 | 0.000 | 0.000 | 0.000 | 0.000 | 0.000 | 762 | 4.93 |
| 23.8 | 0.000 | 2.973 | 0.000 | 0.000 | 0.000 | 0.000 | 0.000 | 0.000 | 969 | 6.27 |
| 24.0 | 0.000 | 1.988 | 0.000 | 0.000 | 0.000 | 0.000 | 0.000 | 0.000 | 864 | 5.59 |
| 24.2 | 0.000 | 1.568 | 0.000 | 0.000 | 0.000 | 0.000 | 0.000 | 0.000 | 610 | 3.95 |
| 24.4 | 0.000 | 0.668 | 0.000 | 0.000 | 0.000 | 0.000 | 0.000 | 0.000 | 333 | 2.16 |
| 24.6 | 0.000 | 0.057 | 0.000 | 0.000 | 0.000 | 0.000 | 0.000 | 0.000 | 122 | 0.788 |
| 24.8 | 0.000 | 0.001 | 0.000 | 0.000 | 0.000 | 0.000 | 0.000 | 0.000 | 26.4 | 0.171 |

The peaks at 1.5 keV are below. A peak's place in LAK is the energy that has the same share of the electrons above it.

| Phase | Binding energy (eV) | In LAK (eV) | Height (b/eV per atom) | Made of |
| --- | --- | --- | --- | --- |
| Na4Zn3Se5 | 1.0 ± <0.1 | 1.0 | 558 | Se p 87% |
| Na4Zn3Se5 | 4.4 ± 0.1 | 4.3 | 210 | Se p 53%, Zn s 28%, Zn d 11% |
| Na4Zn3Se5 | 6.3 ± 0.1 | 6.2 | 3450 | Zn d 98% |
| Na4Zn3Se5 | 12.1 ± 0.1 | 12.0 | 663 | Se s 96% |
| Na4Zn3Se5 | 23.8 ± 0.2 | 24.0 | 969 | Na p 100% |

### ZnSe, a competing phase

In r²SCAN, on a 8×8×8 mesh, the highest filled level is at 2.4090 eV. The settings and the last cycles are below, and then, as a sample of VASP's projections, those of the highest filled band at the first k-point. The atoms are 1 Zn, 1 Se, in that order.

```
ENCUT = 500
ISMEAR = 0
SIGMA = 0.03
METAGGA = R2SCAN
LORBIT = 1
RWIGS = 1.22 1.2

       N       E                     dE             d eps       ncg     rms          rms(c)
DAV:   8    -0.249085755657E+02   -0.31936E-05   -0.10460E-07   800   0.393E-03    0.493E-04
DAV:   9    -0.249085752196E+02    0.34610E-06   -0.43215E-08   608   0.249E-03
   1 F= -.24908575E+02 E0= -.24908575E+02  d E =-.178020E-26

band     9 # energy    2.40896103 # occ.  2.00000000
ion      s     py     pz     px    dxy    dyz    dz2    dxz  x2-y2    tot
    1  0.000  0.001  0.025  0.000  0.107  0.002  0.000  0.006  0.000  0.141
    2  0.000  0.027  0.492  0.008  0.001  0.000  0.000  0.000  0.000  0.527
tot    0.000  0.028  0.517  0.008  0.107  0.002  0.000  0.006  0.000  0.668
```

In LAK, on a 8×8×8 mesh, the highest filled level is at 2.6018 eV. The settings and the last cycles are below, and then, as a sample of VASP's projections, those of the highest filled band at the first k-point. The atoms are 1 Zn, 1 Se, in that order.

```
ENCUT = 500
ISMEAR = 0
SIGMA = 0.03
METAGGA = LAK
LORBIT = 1
RWIGS = 1.22 1.2

       N       E                     dE             d eps       ncg     rms          rms(c)
DAV:   6     0.278728735544E+02   -0.55307E-04   -0.10265E-04  1264   0.129E-01    0.633E-03
DAV:   7     0.278728720807E+02   -0.14736E-05   -0.53627E-06  1136   0.230E-02
   1 F= 0.27872872E+02 E0= 0.27872872E+02  d E =-.510285E-20

band     9 # energy    2.60175148 # occ.  2.00000000
ion      s     py     pz     px    dxy    dyz    dz2    dxz  x2-y2    tot
    1  0.000  0.004  0.017  0.007  0.073  0.030  0.000  0.016  0.000  0.146
    2  0.000  0.069  0.320  0.129  0.001  0.000  0.000  0.000  0.000  0.518
tot    0.000  0.072  0.337  0.136  0.074  0.030  0.000  0.016  0.000  0.665
```

The filled states of r²SCAN, per eV and atom, summed from VASP's projections with a Gaussian of standard deviation 0.15 eV, and the two spectra in barns per eV and atom, are below. Rows with next to no filled states are left out.

| Binding energy (eV) | Zn s | Zn p | Zn d | Se s | Se p | Se d | At 1.5 keV | At 6 keV |
| --- | --- | --- | --- | --- | --- | --- | --- | --- |
| -0.2 | 0.000 | 0.000 | 0.001 | 0.000 | 0.007 | 0.000 | 29.1 | 0.653 |
| 0.0 | 0.000 | 0.003 | 0.010 | 0.000 | 0.046 | 0.000 | 74.7 | 1.68 |
| 0.2 | 0.000 | 0.007 | 0.020 | 0.000 | 0.096 | 0.000 | 137 | 3.08 |
| 0.4 | 0.000 | 0.013 | 0.027 | 0.000 | 0.135 | 0.000 | 213 | 4.83 |
| 0.6 | 0.001 | 0.021 | 0.038 | 0.000 | 0.195 | 0.001 | 316 | 7.2 |
| 0.8 | 0.003 | 0.040 | 0.060 | 0.001 | 0.322 | 0.002 | 430 | 9.89 |
| 1.0 | 0.004 | 0.048 | 0.066 | 0.002 | 0.359 | 0.002 | 510 | 11.9 |
| 1.2 | 0.010 | 0.051 | 0.067 | 0.006 | 0.362 | 0.002 | 552 | 13 |
| 1.4 | 0.010 | 0.059 | 0.069 | 0.005 | 0.385 | 0.002 | 573 | 13.5 |
| 1.6 | 0.011 | 0.065 | 0.068 | 0.003 | 0.394 | 0.003 | 569 | 13.4 |
| 1.8 | 0.008 | 0.063 | 0.059 | 0.002 | 0.355 | 0.003 | 532 | 12.6 |
| 2.0 | 0.006 | 0.058 | 0.047 | 0.002 | 0.305 | 0.002 | 494 | 11.8 |
| 2.2 | 0.014 | 0.055 | 0.052 | 0.006 | 0.294 | 0.002 | 485 | 11.7 |
| 2.4 | 0.024 | 0.062 | 0.066 | 0.008 | 0.329 | 0.003 | 483 | 11.9 |
| 2.6 | 0.025 | 0.052 | 0.060 | 0.010 | 0.277 | 0.002 | 434 | 10.7 |
| 2.8 | 0.016 | 0.035 | 0.044 | 0.006 | 0.180 | 0.001 | 355 | 8.71 |
| 3.0 | 0.013 | 0.038 | 0.046 | 0.005 | 0.187 | 0.001 | 281 | 6.88 |
| 3.2 | 0.012 | 0.020 | 0.029 | 0.005 | 0.102 | 0.001 | 212 | 5.32 |
| 3.4 | 0.022 | 0.007 | 0.029 | 0.009 | 0.058 | 0.000 | 164 | 4.41 |
| 3.6 | 0.028 | 0.006 | 0.035 | 0.011 | 0.059 | 0.001 | 149 | 4.2 |
| 3.8 | 0.028 | 0.004 | 0.034 | 0.009 | 0.052 | 0.001 | 149 | 4.28 |
| 4.0 | 0.029 | 0.005 | 0.033 | 0.008 | 0.053 | 0.001 | 175 | 5.05 |
| 4.2 | 0.052 | 0.007 | 0.053 | 0.011 | 0.086 | 0.001 | 245 | 7.16 |
| 4.4 | 0.085 | 0.009 | 0.073 | 0.014 | 0.131 | 0.002 | 351 | 10.5 |
| 4.6 | 0.148 | 0.011 | 0.089 | 0.011 | 0.206 | 0.004 | 448 | 13.8 |
| 4.8 | 0.183 | 0.013 | 0.088 | 0.009 | 0.252 | 0.004 | 445 | 13.9 |
| 5.0 | 0.089 | 0.010 | 0.037 | 0.004 | 0.136 | 0.002 | 313 | 9.88 |
| 5.2 | 0.029 | 0.005 | 0.010 | 0.002 | 0.051 | 0.000 | 156 | 4.91 |
| 5.4 | 0.007 | 0.001 | 0.001 | 0.000 | 0.012 | 0.000 | 77.6 | 1.9 |
| 5.6 | 0.001 | 0.000 | 0.005 | 0.000 | 0.002 | 0.000 | 188 | 1.49 |
| 5.8 | 0.001 | 0.000 | 0.162 | 0.003 | 0.001 | 0.000 | 831 | 4.79 |
| 6.0 | 0.007 | 0.002 | 1.440 | 0.016 | 0.009 | 0.002 | 2490 | 13.7 |
| 6.2 | 0.017 | 0.003 | 4.946 | 0.019 | 0.031 | 0.007 | 4860 | 26.4 |
| 6.4 | 0.023 | 0.006 | 7.014 | 0.006 | 0.117 | 0.011 | 6370 | 35 |
| 6.6 | 0.027 | 0.010 | 6.309 | 0.001 | 0.229 | 0.009 | 5750 | 32.4 |
| 6.8 | 0.014 | 0.004 | 2.619 | 0.000 | 0.117 | 0.003 | 3470 | 20.1 |
| 7.0 | 0.002 | 0.000 | 0.265 | 0.000 | 0.013 | 0.000 | 1310 | 7.76 |
| 7.2 | 0.000 | 0.000 | 0.006 | 0.000 | 0.000 | 0.000 | 295 | 1.76 |
| 12.2 | 0.000 | 0.000 | 0.000 | 0.002 | 0.000 | 0.000 | 78.8 | 4.46 |
| 12.4 | 0.000 | 0.002 | 0.004 | 0.074 | 0.000 | 0.000 | 312 | 17.7 |
| 12.6 | 0.005 | 0.015 | 0.026 | 0.528 | 0.000 | 0.000 | 725 | 41.1 |
| 12.8 | 0.018 | 0.027 | 0.045 | 0.996 | 0.001 | 0.000 | 1040 | 58.9 |
| 13.0 | 0.024 | 0.018 | 0.029 | 0.768 | 0.001 | 0.000 | 973 | 55.5 |
| 13.2 | 0.022 | 0.008 | 0.011 | 0.416 | 0.001 | 0.000 | 670 | 38.5 |
| 13.4 | 0.017 | 0.003 | 0.004 | 0.230 | 0.000 | 0.000 | 387 | 22.4 |
| 13.6 | 0.011 | 0.001 | 0.001 | 0.118 | 0.000 | 0.000 | 199 | 11.6 |
| 13.8 | 0.004 | 0.000 | 0.000 | 0.036 | 0.000 | 0.000 | 85.3 | 4.98 |
| 14.0 | 0.000 | 0.000 | 0.000 | 0.004 | 0.000 | 0.000 | 26.6 | 1.56 |

The peaks at 1.5 keV are below. A peak's place in LAK is the energy that has the same share of the electrons above it.

| Phase | Binding energy (eV) | In LAK (eV) | Height (b/eV per atom) | Made of |
| --- | --- | --- | --- | --- |
| ZnSe | 1.5 ± <0.1 | 1.5 | 575 | Se p 76%, Zn d 13% |
| ZnSe | 4.7 ± 0.1 | 4.6 | 465 | Se p 49%, Zn s 28%, Zn d 18% |
| ZnSe | 6.4 ± 0.1 | 6.3 | 6370 | Zn d 97% |
| ZnSe | 12.9 ± <0.1 | 12.9 | 1050 | Se s 94% |

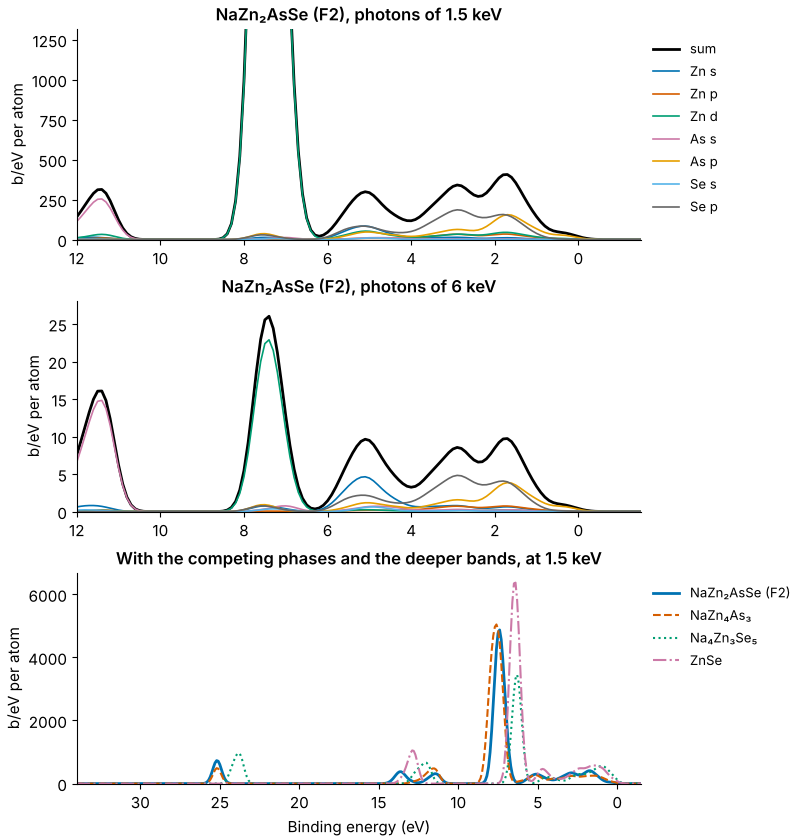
The valence photoemission of NaZn2AsSe (F2) in r²SCAN without spin–orbit coupling, by orbital at two photon energies, and beside its competing phases. Each crystal's energies are counted from its own valence top, or Fermi level if it has no gap, and lines are drawn 0.6 eV wide. The first two panels are scaled to the upper band, so a deeper peak may run off them.

### Wall times

Each is the whole time from the start to the converged result. Like runs can differ several times over from one machine to another.

```
VASP, r²SCAN, valence states, NaZn2AsSe (F2-56), 30 atoms, 500 eV, 8×8×1 k-points: 10.9 min on 16 virtual CPU cores (AMD EPYC)
VASP, LAK, valence states, NaZn2AsSe (F2-56), 30 atoms, 500 eV, 8×8×1 k-points: 8.0 min on 16 virtual CPU cores (Intel(R) Xeon(R) Processor)
VASP, r²SCAN, valence states, NaZn2AsSe (F2-17), 30 atoms, 500 eV, 8×8×1 k-points: 16.7 min on 16 virtual CPU cores (AMD EPYC)
VASP, LAK, valence states, NaZn2AsSe (F2-17), 30 atoms, 500 eV, 8×8×1 k-points: 18.1 min on 16 virtual CPU cores (AMD EPYC)
VASP, r²SCAN, valence states, NaZn4As3, 8 atoms, 500 eV, 8×8×3 k-points: 1.8 min on 16 virtual CPU cores (AMD EPYC)
VASP, LAK, valence states, NaZn4As3, 8 atoms, 500 eV, 8×8×3 k-points: 2.5 min on 16 virtual CPU cores (AMD EPYC)
VASP, r²SCAN, valence states, Na4Zn3Se5, 48 atoms, 500 eV, 7×2×2 k-points: 4.6 min on 60 virtual CPU cores (AMD EPYC)
VASP, LAK, valence states, Na4Zn3Se5, 48 atoms, 500 eV, 7×2×2 k-points: 13.7 min on 60 virtual CPU cores (Intel(R) Xeon(R) Processor)
VASP, r²SCAN, valence states, ZnSe, 2 atoms, 500 eV, 8×8×8 k-points: 0.15 min on 16 virtual CPU cores (Intel(R) Xeon(R) Processor)
VASP, LAK, valence states, ZnSe, 2 atoms, 500 eV, 8×8×8 k-points: 0.23 min on 16 virtual CPU cores (AMD EPYC)
```

## Surface energies, cleavage and equilibrium shape of NaZn₂AsSe, polymorph F2

### Set-up

The slabs are cut from F2-56, the ordering of polymorph F2 that stands for the most weight at 300 K, 45%. Miller indices refer to the conventional Cm cell with a = 7.078, b = 4.086 and c = 43.722 Å, α = 90.0°, β = 93.1° and γ = 90.0°.

A face's energy γ is what it costs to make a unit of its area, found from a slab with two faces: γ = (E_slab − N e_crystal)/2A, where the slab has N atoms and A is the area of one side. It sets which faces a crystal shows, where it cleaves, and how much small particles or thin films pay for their surface.

The many faces and cuts are ranked first in PET-MAD, an open machine-learned potential trained on r²SCAN, with the D3 dispersion correction added. The faces tried are the lattice's densest planes and those whose planes of atoms lie furthest apart. Each is cut between every two planes of atoms, through a plane whose atoms can be shared between the two sides, and along the path that breaks the weakest bonds, which needn't be flat. Every slab has the crystal's own composition. The lowest cuts are relaxed with their middle held, first in their own symmetry and then after a random shake of 0.1 Å.

### The ranking in PET-MAD

| Face | Spacing of lattice planes (Å) | Widest empty space between planes of atoms (Å) | Faces of its kind, with their opposites |
| --- | --- | --- | --- |
| (001) | 43.66 | 2.30 | 2 |
| (2 0 −1) | 3.54 | 0.21 | 2 |
| (110) | 3.54 | 0.21 | 4 |
| (100) | 3.53 | 0.25 | 2 |
| (1 1 −1) | 3.53 | 0.29 | 4 |
| (1 0 −1) | 3.52 | 0.39 | 2 |
| (111) | 3.52 | 0.36 | 4 |
| (201) | 3.51 | 0.32 | 2 |
| (1 1 −2) | 3.51 | 0.32 | 4 |
| (2 0 −3) | 3.48 | 0.32 | 2 |
| (010) | 2.04 | 2.04 | 2 |
| (3 1 −1) | 2.04 | 2.02 | 4 |
| (3 1 17) | 1.56 | 0.86 | 4 |
| (019) | 1.56 | 0.86 | 4 |

For the cuts that were relaxed the program returned the following, with energies in J/m². Each relaxation has at most 90 steps, and a shake is kept only if it gains over 0.02 J/m² and 4%. A result is rejected if an atom moves over 3 Å, atoms come too close, the slab swells by 2.4 Å or its surface energy falls below −0.03 J/m², which may also drop a real reconstruction. Broken bonds are counted for one surface cell, whose area is given. A bond's cutoff is put in the widest gap among that pair's distances in the crystal, between 1.15 and 1.4 times the shortest, which gives 3.87 Å for Na–As, 3.02 Å for Zn–As, 3.82 Å for Na–Se and 3.33 Å for Zn–Se.

| Face | Atoms | Area (Å²) | Like sides | Broken bonds | Largest move (Å) | As cut | Relaxed | Shaken |
| --- | --- | --- | --- | --- | --- | --- | --- | --- |
| (001) | 60 | 28.9 | no | 3 Na–Se, 3 Na–As | 0.46 | 0.744 | 0.616 | 0.616 |
| (001) | 60 | 28.9 | no | 3 Na–Se, 3 Na–As | 0.45 | 0.744 | 0.617 | 0.617 |
| (001) | 60 | 28.9 | no | 6 Na–As | 0.38 | 0.741 | 0.620 | 0.620 |
| (001) | 60 | 28.9 | no | 3 Na–Se, 3 Na–As | 0.49 | 0.740 | 0.620 | 0.621 |
| (010) | 150 | 309.0 | yes | 12 Zn–Se, 12 Na–Se, 12 Na–As, 12 Zn–As | 0.77 | 1.021 | 0.673 | 0.673 |
| (3 1 −1) | 150 | 309.0 | no | 12 Na–Se, 12 Na–As, 12 Zn–As, 12 Zn–Se | 0.77 | 1.024 | 0.675 | 0.675 |
| (2 0 −1) | 180 | 356.9 | no | 13 Zn–Se, 19 Na–Se, 12 Zn–As, 16 Na–As | 1.16 | 1.151 | 0.778 | 0.778 |
| (110) | 180 | 356.9 | no | 13 Zn–Se, 19 Na–Se, 16 Na–As, 12 Zn–As | 1.16 | 1.150 | 0.778 | 0.778 |
| (1 0 −1) | 180 | 358.9 | no | 15 Zn–Se, 15 Na–Se, 14 Zn–As, 16 Na–As | 1.11 | 1.203 | 0.805 | 0.805 |
| (2 0 −1) | 90 | 178.5 | no | 6 Zn–Se, 6 Zn–As, 8 Na–As, 9 Na–Se | 0.81 | 1.133 | 0.808 | 0.808 |
| (110) | 90 | 178.5 | no | 6 Zn–Se, 9 Na–Se, 8 Na–As, 6 Zn–As | 0.82 | 1.133 | 0.809 | 0.809 |
| (100) | 180 | 357.3 | no | 21 Na–Se, 15 Na–As, 12 Zn–As, 12 Zn–Se | 0.74 | 1.177 | 0.809 | 0.809 |
| (1 1 −1) | 180 | 357.3 | no | 21 Na–Se, 15 Na–As, 12 Zn–Se, 12 Zn–As | 0.77 | 1.178 | 0.812 | 0.812 |
| (019) | 180 | 404.0 | no | 18 Na–As, 18 Zn–As, 17 Zn–Se, 18 Na–Se | 1.72 | 1.191 | 0.815 | 0.815 |
| (3 1 17) | 180 | 404.0 | no | 18 Na–As, 18 Zn–As, 17 Zn–Se, 18 Na–Se | 1.70 | 1.194 | 0.817 | 0.817 |
| (1 1 −1) | 90 | 178.7 | no | 11 Na–Se, 7 Na–As, 6 Zn–Se, 6 Zn–As | 0.82 | 1.189 | 0.821 | 0.821 |
| (110) | 180 | 356.9 | no | 15 Na–As, 13 Zn–As, 13 Zn–Se, 18 Na–Se | 1.02 | 1.161 | 0.821 | 0.821 |
| (2 0 −3) | 90 | 181.5 | no | 7 Zn–Se, 8 Zn–As, 8 Na–As, 6 Na–Se | 2.11 | 1.195 | 0.830 | 0.830 |
| (019) | 180 | 404.0 | no | 18 Na–As, 19 Zn–As, 17 Zn–Se, 17 Na–Se | 2.84 | 1.220 | 0.831 | 0.831 |
| (3 1 17) | 180 | 404.0 | no | 18 Na–As, 19 Zn–As, 17 Zn–Se, 17 Na–Se | 2.86 | 1.222 | 0.832 | 0.832 |
| (111) | 90 | 179.4 | no | 7 Zn–As, 8 Zn–Se, 9 Na–Se, 7 Na–As | 1.21 | 1.253 | 0.832 | 0.832 |
| (2 0 −3) | 90 | 181.5 | no | 6 Na–Se, 9 Na–As, 6 Zn–As, 6 Zn–Se | 0.70 | 1.043 | 0.835 | 0.835 |
| (1 0 −1) | 180 | 358.9 | no | 15 Zn–Se, 15 Na–Se, 14 Zn–As, 16 Na–As | 1.15 | 1.226 | 0.863 | 0.863 |
| (1 0 −1) | 180 | 358.9 | no | 14 Zn–Se, 16 Zn–As, 13 Na–Se, 17 Na–As | 2.09 | 1.224 | 0.869 | 0.859 |
| (2 0 −1) | 90 | 178.5 | no | 11 Na–As, 6 Na–Se, 6 Zn–Se, 6 Zn–As | 0.71 | 1.150 | 0.873 | 0.873 |
| (110) | 90 | 178.5 | no | 6 Zn–Se, 6 Na–Se, 11 Na–As, 6 Zn–As | 0.74 | 1.153 | 0.874 | 0.874 |
| (111) | 180 | 358.9 | no | 15 Zn–As, 16 Zn–Se, 15 Na–Se, 16 Na–As | 2.19 | 1.270 | 0.875 | 0.875 |
| (2 0 −3) | 180 | 363.1 | no | 17 Zn–As, 15 Zn–Se, 16 Na–As, 12 Na–Se | 2.64 | 1.264 | 0.876 | 0.876 |
| (2 0 −3) | 180 | 363.1 | no | 15 Zn–Se, 17 Zn–As, 16 Na–As, 12 Na–Se | 2.58 | 1.264 | 0.882 | 0.881 |
| (019) | 180 | 404.0 | no | 12 Zn–Se, 36 Na–Se, 12 Zn–As, 18 Na–As | 0.86 | 1.083 | 0.884 | 0.884 |
| (3 1 17) | 180 | 404.0 | no | 12 Zn–Se, 36 Na–Se, 12 Zn–As, 18 Na–As | 0.84 | 1.088 | 0.886 | 0.886 |
| (111) | 90 | 179.4 | no | 8 Zn–Se, 7 Zn–As, 8 Na–Se, 8 Na–As | 1.17 | 1.265 | 0.891 | 0.891 |
| (1 0 −1) | 90 | 179.4 | no | 10 Na–As, 6 Zn–Se, 6 Zn–As, 6 Na–Se | 0.69 | 1.102 | 0.909 | 0.909 |
| (111) | 90 | 179.4 | no | 6 Zn–Se, 6 Na–Se, 6 Zn–As, 10 Na–As | 0.70 | 1.105 | 0.912 | 0.912 |
| (019) | 180 | 404.0 | no | 13 Zn–Se, 12 Zn–As, 33 Na–Se, 18 Na–As | 0.87 | 1.089 | 0.914 | 0.914 |
| (3 1 17) | 180 | 404.0 | no | 13 Zn–Se, 12 Zn–As, 33 Na–Se, 18 Na–As | 0.87 | 1.094 | 0.917 | 0.917 |
| (201) | 180 | 360.0 | no | 14 Zn–Se, 19 Na–Se, 17 Na–As, 14 Zn–As | 1.52 | 1.347 | 0.920 | 0.920 |
| (100) | 90 | 178.6 | no | 12 Na–As, 6 Zn–As, 6 Zn–Se, 6 Na–Se | 0.72 | 1.187 | 0.929 | 0.929 |
| (1 1 −1) | 90 | 178.7 | no | 6 Zn–As, 12 Na–As, 6 Zn–Se, 6 Na–Se | 0.71 | 1.189 | 0.931 | 0.931 |
| (1 1 −2) | 90 | 180.0 | no | 6 Zn–As, 12 Na–As, 6 Zn–Se, 7 Na–Se | 0.75 | 1.236 | 0.949 | 0.949 |
| (201) | 90 | 180.0 | no | 7 Na–Se, 12 Na–As, 6 Zn–As, 6 Zn–Se | 0.77 | 1.234 | 0.951 | 0.951 |
| (1 1 −2) | 90 | 180.0 | no | 10 Na–As, 7 Zn–As, 8 Na–Se, 7 Zn–Se | 0.88 | 1.348 | 0.957 | 0.957 |
| (201) | 90 | 180.0 | no | 10 Na–As, 7 Zn–As, 8 Na–Se, 7 Zn–Se | 0.86 | 1.347 | 0.957 | 0.957 |
| (2 0 −1) | 90 | 178.5 | no | 6 Zn–Se, 6 Zn–As, 11 Na–As, 6 Na–Se | 0.71 | 1.143 | 0.974 | 0.974 |
| (001) | 30 | 14.5 | no | 3 Na–Se | 0.36 | 1.142 | 0.982 | 0.982 |
| (1 1 −2) | 180 | 360.1 | no | 18 Na–Se, 14 Zn–Se, 14 Zn–As, 18 Na–As | 0.89 | 1.365 | 0.984 | 0.956 |
| (201) | 90 | 180.0 | no | 12 Na–As, 6 Zn–As, 6 Zn–Se, 7 Na–Se | 0.72 | 1.195 | 0.991 | 0.991 |
| (1 1 −2) | 90 | 180.0 | no | 6 Zn–As, 12 Na–As, 6 Zn–Se, 7 Na–Se | 0.71 | 1.196 | 0.991 | 0.991 |
| (001) | 30 | 14.5 | no | 3 Na–Se | 0.18 | 1.215 | 1.146 | 1.147 |

A face's best cut is its lowest, though a tie within 5% goes to one with like sides, and then to the one with fewest atoms. The whole ranking took 18 minutes on a machine with 16 CPU cores.

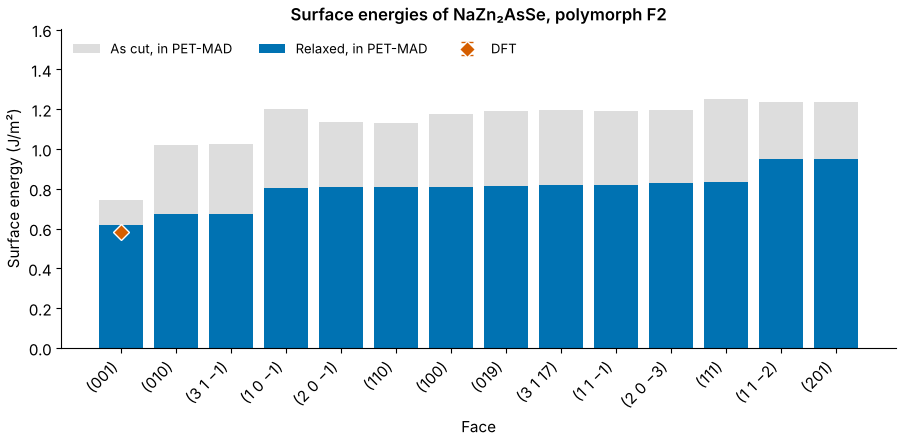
The energy of each face's best cut, before and after relaxing in PET-MAD, and in DFT for the faces that were run there, with their numerical errors where those are larger than the markers.

### The equilibrium shape

By Wulff's construction, the shape of least surface energy for its volume has each face at a distance from the centre in proportion to its γ. A face whose plane lies outside the others' doesn't appear. Where a slab's sides differ, both get their mean energy.

| Face | γ (J/m²) | Share of the area |
| --- | --- | --- |
| (001) | 0.616 | 29% |
| (010) | 0.673 | 17% |
| (3 1 −1) | 0.675 | 39% |
| (1 0 −1) | 0.805 | under 1% |
| (2 0 −1) | 0.808 | none |
| (110) | 0.809 | none |
| (100) | 0.809 | none |
| (019) | 0.815 | 7% |
| (3 1 17) | 0.817 | 7% |
| (1 1 −1) | 0.821 | none |
| (2 0 −3) | 0.830 | 1% |
| (111) | 0.832 | none |
| (1 1 −2) | 0.949 | none |
| (201) | 0.951 | none |

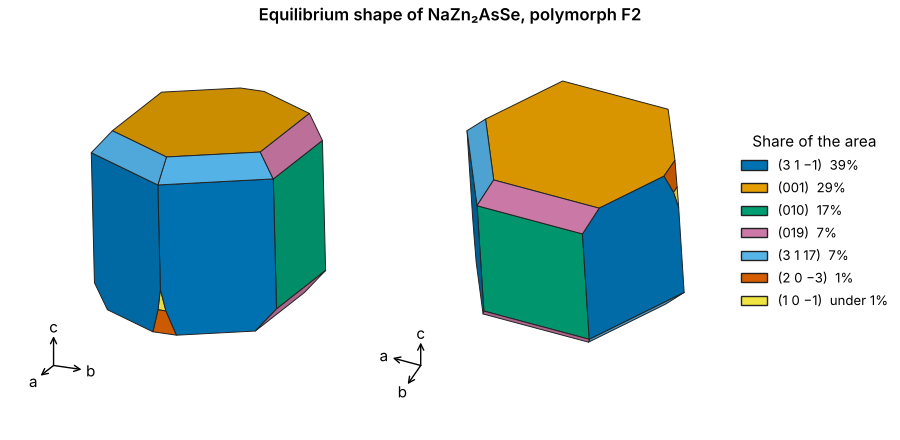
The equilibrium shape by Wulff's construction from PET-MAD's surface energies, seen from two directions. Faces that symmetry makes equal share a colour with their opposites, and the arrows are the cell's edges.

The mean over the area is Σ share × γ = 0.678 J/m², and the faces' spread about it is 9% of that. With the distances in units of γ, the shape has an area of 8.328 and a volume of 1.883, so its shape factor A/V^(2/3) is 5.46, against (36π)^(1/3) = 4.84 for a sphere. The crystal has 21.04 Å³ an atom, so a particle whose volume is that of a cube of side L has a surface energy per atom of 42.34 meV/Å² × 5.46 × 21.04 Å³/L, which is 97 meV for 5 nm, 24 meV for 20 nm and 5 meV for 100 nm.

### Slabs in DFT

The face (001) is calculated in r²SCAN+rVV10, in VASP with a 600 eV cutoff. Each run starts from PET-MAD's slab. After each DFT point, the next geometry is the least of PET-MAD's energy with its slope corrected to DFT's forces, within 0.2 Å.

#### The (001) face

The slab has 60 atoms in 1 repeat of the crystal, and as cut is 43.7 Å thick between its outermost atoms, with 14.8 Å of vacuum. Its surface cell is 4.086 by 7.077 Å at 90.0°, with an area of 28.92 Å², and its k-mesh is 6×4×1. The cut breaks 3 Na–Se bonds and 3 Na–As bonds in each surface cell. For speed the projectors are applied in real space, here and in the crystal's run. The cell is twice the face's smallest, so that a plane of atoms can be shared between the two sides. Its two sides differ, so a dipole correction is applied, and the energy is the mean of the two. The 42 atoms nearest the middle are held.

The crystal itself is calculated first, in a cell with the same surface vectors and a 6×4×1 mesh, so that errors of the mesh cancel. VASP printed:

```
  FREE ENERGIE OF THE ION-ELECTRON SYSTEM (eV)
  ---------------------------------------------------
  free  energy   TOTEN  =      -625.52348364 eV

  energy  without entropy=     -625.52348364  energy(sigma->0) =     -625.52348364

 POSITION                                       TOTAL-FORCE (eV/Angst)
 -----------------------------------------------------------------------------------
     -6.12903      3.55944      3.32828         0.010154      0.003668      0.011313
     -6.12903      3.53383     10.56728        -0.002996      0.021239      0.018016
     -6.12903      3.53511     32.28319        -0.009295     -0.002891      0.008381
     -6.12903      3.55083     39.52027         0.006082      0.005493     -0.014990
     -6.12903      3.52925     17.81003        -0.003391     -0.003539      0.012032
     -6.12903      3.52841     25.05493         0.000575      0.016080     -0.012719
     -2.04301      3.55944      3.32828         0.010154      0.003668      0.011313
     -2.04301      3.53383     10.56728        -0.002996      0.021239      0.018016
     -2.04301      3.53511     32.28319        -0.009295     -0.002891      0.008381
     -2.04301      3.55083     39.52027         0.006082      0.005493     -0.014990
     -2.04301      3.52925     17.81003        -0.003391     -0.003539      0.012032
     -2.04301      3.52841     25.05493         0.000575      0.016080     -0.012719
     -6.12903      3.55575     42.50705         0.002302      0.004155     -0.003085
     -4.08602      2.37682      1.15109         0.000179      0.002176     -0.016166
     -4.08602      4.73192      6.16082        -0.004261      0.000832     -0.001463
     -4.08602      2.36196      8.25462        -0.001082     -0.001153      0.013455
     -4.08602      4.70760     27.36065         0.000867      0.003157      0.000774
     -4.08602      2.35257     29.43419         0.001082      0.003629     -0.017583
     -4.08602      4.72111     34.60214        -0.004149     -0.002817      0.006407
     -4.08602      2.36776     36.66961         0.004943     -0.006410     -0.017630
     -4.08602      4.71158     13.40563         0.001628     -0.003864     -0.007920
     -4.08602      2.35178     15.50397        -0.001839     -0.002572     -0.008377
     -4.08602      4.70792     20.64995         0.007389      0.000105     -0.039176
     -4.08602      2.35010     22.74860        -0.000005     -0.001617     -0.003162
     -2.04301      3.55575     42.50705         0.002302      0.004155     -0.003085
     -0.00000      2.37682      1.15109         0.000179      0.002176     -0.016166
     -2.04301      1.19286      6.16082        -0.004261      0.000832     -0.001463
      0.00000      2.36196      8.25462        -0.001082     -0.001153      0.013455
     -2.04301      1.16854     27.36065         0.000867      0.003157      0.000774
     -0.00000      2.35257     29.43419         0.001082      0.003629     -0.017583
     -2.04301      1.18205     34.60214        -0.004149     -0.002817      0.006407
     -0.00000      2.36776     36.66961         0.004943     -0.006410     -0.017630
     -2.04301      1.17251     13.40563         0.001628     -0.003864     -0.007920
      0.00000      2.35178     15.50397        -0.001839     -0.002572     -0.008377
     -2.04301      1.16885     20.64995         0.007389      0.000105     -0.039176
      0.00000      2.35010     22.74860        -0.000005     -0.001617     -0.003162
     -4.08602      4.73600      1.32371         0.003183     -0.002253     -0.004662
     -4.08602      4.72090      8.61860         0.000163     -0.001536     -0.003732
     -4.08602      2.34849     26.97008         0.001271     -0.001788      0.016629
     -4.08602      2.36163     34.20480         0.009058     -0.001662      0.024201
     -4.08602      4.71092     15.86218         0.005202     -0.002181      0.003646
     -4.08602      4.70907     23.10376         0.002204      0.002434      0.040132
     -2.04301      1.19694      1.32371         0.003183     -0.002253     -0.004662
     -2.04301      1.18184      8.61860         0.000163     -0.001536     -0.003732
      0.00000      2.34849     26.97008         0.001271     -0.001788      0.016629
     -0.00000      2.36163     34.20480         0.009058     -0.001662      0.024201
     -2.04301      1.17185     15.86218         0.005202     -0.002181      0.003646
     -2.04301      1.17001     23.10376         0.002204      0.002434      0.040132
     -4.08602      2.37573     41.52339         0.023472     -0.011260      0.017128
     -4.08602      2.37371      5.17821        -0.012213      0.005806      0.005625
     -4.08602      4.71236     30.40379         0.013081     -0.002804     -0.015101
     -4.08602      4.72706     37.64231        -0.018721     -0.017116      0.001851
     -4.08602      2.35279     12.42354        -0.028990     -0.001030     -0.016884
     -4.08602      2.34878     19.66516        -0.005893     -0.002279      0.003060
     -0.00000      2.37573     41.52339         0.023472     -0.011260      0.017128
      0.00000      2.37371      5.17821        -0.012213      0.005806      0.005625
     -2.04301      1.17330     30.40379         0.013081     -0.002804     -0.015101
     -2.04301      1.18799     37.64231        -0.018721     -0.017116      0.001851
     -0.00000      2.35279     12.42354        -0.028990     -0.001030     -0.016884
      0.00000      2.34878     19.66516        -0.005893     -0.002279      0.003060
 -----------------------------------------------------------------------------------
    total drift:                               -0.123008     -0.017567     -0.139102
```

Its 60 atoms have −625.5235 eV, or −10.42539 eV each, and its largest force is 0.040 eV/Å. Those leftover forces are taken off the slab's, and the work that they do is added back to its energy, so that only the face moves the atoms.

The slab's point 1:

```
       N       E                     dE             d eps       ncg     rms          rms(c)
DAV:   1    -0.623886373248E+03   -0.62389E+03   -0.15197E+01 15780   0.220E+01    0.408E+00
DAV:   2    -0.623493346263E+03    0.39303E+00   -0.23832E+00 17160   0.130E+01    0.253E+00
DAV:   3    -0.623417136806E+03    0.76209E-01   -0.11480E+00 14595   0.109E+01    0.893E-01
DAV:   4    -0.623423219647E+03   -0.60828E-02   -0.16370E-01 15375   0.324E+00    0.625E-01
DAV:   5    -0.623408904996E+03    0.14315E-01   -0.33674E-02 16350   0.231E+00    0.336E-01
DAV:   6    -0.623404791777E+03    0.41132E-02   -0.27539E-02 16710   0.143E+00    0.185E-01
DAV:   7    -0.623405556011E+03   -0.76423E-03   -0.18098E-02 15555   0.949E-01    0.143E-01
DAV:   8    -0.623404492646E+03    0.10634E-02   -0.23568E-03 15615   0.518E-01    0.697E-02
DAV:   9    -0.623403725749E+03    0.76690E-03   -0.12177E-03 15870   0.336E-01    0.341E-02
DAV:  10    -0.623404043426E+03   -0.31768E-03   -0.10991E-03 13905   0.192E-01    0.289E-02
DAV:  11    -0.623404173162E+03   -0.12974E-03   -0.11328E-04 11835   0.661E-02    0.249E-02
DAV:  12    -0.623404706533E+03   -0.53337E-03   -0.25221E-04 11775   0.122E-01    0.134E-02
DAV:  13    -0.623404967079E+03   -0.26055E-03   -0.10171E-04 12285   0.509E-02    0.127E-02
DAV:  14    -0.623405177901E+03   -0.21082E-03   -0.37008E-05 10245   0.449E-02    0.929E-03
DAV:  15    -0.623405559910E+03   -0.38201E-03   -0.97196E-05 10335   0.404E-02    0.763E-03
DAV:  16    -0.623405826275E+03   -0.26637E-03   -0.71779E-05  9915   0.363E-02    0.656E-03
DAV:  17    -0.623405994463E+03   -0.16819E-03   -0.49758E-05  9060   0.322E-02    0.458E-03
DAV:  18    -0.623406085870E+03   -0.91408E-04   -0.33578E-05  9195   0.352E-02    0.332E-03
DAV:  19    -0.623406135492E+03   -0.49622E-04   -0.28068E-05  8760   0.228E-02    0.274E-03
DAV:  20    -0.623406154031E+03   -0.18539E-04   -0.12517E-05  8730   0.221E-02    0.210E-03
DAV:  21    -0.623406159245E+03   -0.52138E-05   -0.62643E-06  8280   0.161E-02
   1 F= -.62340616E+03 E0= -.62340603E+03  d E =-.260063E-03

  FREE ENERGIE OF THE ION-ELECTRON SYSTEM (eV)
  ---------------------------------------------------
  free  energy   TOTEN  =      -623.40615924 eV

  energy  without entropy=     -623.40589918  energy(sigma->0) =     -623.40602921

 dipolmoment           0.000000      0.000000     -0.140084 electrons x Angstroem

 POSITION                                       TOTAL-FORCE (eV/Angst)
 -----------------------------------------------------------------------------------
     -2.03155      3.51538      7.86579         0.014075      0.004019     -0.073707
     -4.08602      7.06832     14.65276         0.014492      0.002437     -0.003846
     -2.04301      3.52925     14.65276         0.007353      0.008017      0.026361
     -4.08602      7.06748     21.89765         0.010955      0.003965     -0.045671
     -2.04301      3.52841     21.89765         0.010533      0.004211     -0.045736
     -4.08602      7.07418     29.12591         0.007155      0.004060     -0.032253
     -2.04301      3.53511     29.12591         0.007127      0.004074     -0.032254
     -0.00000      0.01176     36.36299        -0.011936     -0.008413     -0.058365
     -2.04301      3.55083     36.36299        -0.011832     -0.008478     -0.058370
     -0.00000      2.38228     43.82914        -0.004199     -0.007446     -0.012656
     -4.08602      2.38228     43.82914        -0.030738      0.008389      0.000200
     -0.04911      2.39523     50.71195        -0.002929     -0.002038      0.001471
     -4.12531      4.72589     10.22540        -0.031821      0.011223     -0.036490
      0.03950      4.68223     10.29796         0.008345     -0.006337     -0.050744
     -2.03417      5.88304     12.37393        -0.006891      0.000251     -0.025826
     -0.01472      2.35735     12.33651         0.003754     -0.007467     -0.009870
     -4.08602      4.70792     17.49267        -0.017226      0.001367     -0.061846
     -0.00000      4.70792     17.49267        -0.000648     -0.008208     -0.070904
     -2.04301      5.88916     19.59132         0.000726     -0.007913     -0.016728
      0.00000      2.35010     19.59132         0.001732     -0.008470     -0.023858
     -4.08602      4.70760     24.20337        -0.004247      0.000753     -0.025057
      0.00000      4.70760     24.20337        -0.004556      0.000946     -0.025089
     -2.04301      5.89164     26.27691         0.001277     -0.006451     -0.040492
     -0.00000      2.35257     26.27691         0.001397     -0.006531     -0.040202
     -4.08602      4.72111     31.44486        -0.003553      0.000279     -0.013184
     -2.04301      1.18205     31.44486        -0.003584      0.000299     -0.013134
     -4.08602      2.36776     33.51233         0.010073     -0.001735     -0.049544
      0.00000      2.36776     33.51233         0.010011     -0.001727     -0.049488
     -0.00000      0.01669     39.34977         0.010700     -0.000898     -0.039104
     -2.04301      3.55575     39.34977         0.009489     -0.000168     -0.042292
     -4.08602      4.73872     41.65196         0.000046     -0.000885     -0.027043
     -2.04301      1.19965     41.65196         0.004168     -0.003256     -0.024397
     -6.11892      3.55105     46.67766         0.007866      0.003516     -0.048880
     -2.04406      3.55964     46.66788        -0.000639      0.001721     -0.030778
     -4.04398      4.70363     48.98252         0.014670     -0.006134     -0.070981
     -2.06623      1.20959     48.67968        -0.009481      0.003527     -0.061673
     -4.09029      4.71079     12.67904        -0.008510     -0.001691     -0.015682
     -0.00088      4.70852     12.76491         0.002902     -0.004923     -0.004214
     -4.08602      4.70907     19.94648        -0.004766     -0.000793      0.064167
      0.00000      4.70907     19.94648        -0.009270      0.001823      0.062071
     -2.04301      5.88756     23.81280        -0.000140     -0.005215      0.046209
     -0.00000      2.34849     23.81280        -0.000085     -0.005243      0.045673
     -4.08602      2.36163     31.04752        -0.000953     -0.002926      0.055819
      0.00000      2.36163     31.04752        -0.000925     -0.002942      0.055752
     -0.00000      0.01978     41.82458         0.002183      0.004932      0.022683
     -2.04301      3.55884     41.82458        -0.000730      0.006676      0.028806
      0.00260      0.00766     49.15405         0.004815     -0.002413      0.055017
     -2.02652      3.54581     49.12772        -0.014373      0.008322      0.029201
     -2.04321      5.88260      9.26471        -0.038395      0.062098      0.107774
     -0.00323      2.34998      9.29323         0.036596     -0.030261     -0.016538
     -2.04301      5.88784     16.50788        -0.003134      0.026895      0.048417
      0.00000      2.34878     16.50788         0.014867      0.016589      0.069571
     -4.08602      4.71236     27.24651         0.005115      0.004052      0.088149
     -0.00000      4.71236     27.24651         0.005264      0.003967      0.088002
     -4.08602      4.72706     34.48504         0.003713      0.001975      0.095791
     -2.04301      1.18799     34.48504         0.003751      0.001953      0.095585
     -4.08602      2.37573     38.36611         0.002849     -0.006400      0.020696
      0.00000      2.37573     38.36611         0.001145     -0.005437      0.021131
     -4.08664      4.73788     45.70261        -0.003560     -0.039131      0.071428
     -2.02975      1.19234     45.67050        -0.010025     -0.002405      0.096919
 -----------------------------------------------------------------------------------
    total drift:                                0.004736      0.023970      0.159767
```

The slab's point 2, which is its lowest:

```
       N       E                     dE             d eps       ncg     rms          rms(c)
DAV:   1    -0.622770799590E+03   -0.62277E+03   -0.23656E+02 15390   0.239E+01    0.856E-01
DAV:   2    -0.623394944949E+03   -0.62415E+00   -0.40065E+00 15510   0.474E+00    0.428E-01
DAV:   3    -0.623407554130E+03   -0.12609E-01   -0.11391E-01 17025   0.112E+00    0.339E-01
DAV:   4    -0.623407941141E+03   -0.38701E-03   -0.64402E-03 17400   0.565E-01    0.199E-01
DAV:   5    -0.623408859780E+03   -0.91864E-03   -0.53688E-03 16245   0.576E-01    0.648E-02
DAV:   6    -0.623409127383E+03   -0.26760E-03   -0.26253E-03 16680   0.289E-01    0.457E-02
DAV:   7    -0.623409158383E+03   -0.31000E-04   -0.20976E-04 14220   0.738E-02    0.299E-02
DAV:   8    -0.623409195765E+03   -0.37382E-04   -0.10136E-04 12240   0.640E-02    0.136E-02
DAV:   9    -0.623409224164E+03   -0.28399E-04   -0.23449E-05  9750   0.251E-02    0.687E-03
DAV:  10    -0.623409250170E+03   -0.26006E-04   -0.11356E-05  8250   0.187E-02    0.429E-03
DAV:  11    -0.623409278651E+03   -0.28481E-04   -0.89793E-06  7905   0.165E-02    0.261E-03
DAV:  12    -0.623409287188E+03   -0.85371E-05   -0.56161E-06  8535   0.138E-02
   1 F= -.62340929E+03 E0= -.62340923E+03  d E =-.116054E-03

  FREE ENERGIE OF THE ION-ELECTRON SYSTEM (eV)
  ---------------------------------------------------
  free  energy   TOTEN  =      -623.40928719 eV

  energy  without entropy=     -623.40917113  energy(sigma->0) =     -623.40922916

 dipolmoment           0.000000      0.000000     -0.132002 electrons x Angstroem

 POSITION                                       TOTAL-FORCE (eV/Angst)
 -----------------------------------------------------------------------------------
     -2.02119      3.56338      7.84020        -0.010255      0.019476      0.010980
     -4.08602      7.06832     14.65276         0.028733      0.000348     -0.026817
     -2.04301      3.52925     14.65276         0.005280      0.016007     -0.012939
     -4.08602      7.06748     21.89765         0.010778      0.003433     -0.047515
     -2.04301      3.52841     21.89765         0.010621      0.003541     -0.047600
     -4.08602      7.07418     29.12591         0.007105      0.003453     -0.035118
     -2.04301      3.53511     29.12591         0.007093      0.003456     -0.035149
     -0.00000      0.01176     36.36299        -0.011947     -0.009025     -0.061557
     -2.04301      3.55083     36.36299        -0.011927     -0.009044     -0.061515
     -0.00000      2.38228     43.82914         0.002837     -0.022196     -0.000266
     -4.08602      2.38228     43.82914        -0.024207     -0.009418      0.010231
     -0.03473      2.35884     50.68990         0.013830      0.019330     -0.004984
     -4.12298      4.77287     10.21442         0.016396     -0.001324     -0.014620
     -1.94864      1.15116     10.26366         0.005534      0.006507     -0.022031
     -4.07090      2.35202     12.32961         0.003190      0.005046     -0.003699
     -0.00109      2.35972     12.36377         0.001897     -0.002619     -0.033231
     -4.08602      4.70792     17.49267        -0.015119     -0.000370     -0.062705
     -0.00000      4.70792     17.49267        -0.002702     -0.007473     -0.069443
     -2.04301      5.88916     19.59132         0.000865     -0.008667     -0.017727
      0.00000      2.35010     19.59132         0.001380     -0.008959     -0.023509
     -4.08602      4.70760     24.20337        -0.004354      0.000215     -0.025282
      0.00000      4.70760     24.20337        -0.004525      0.000328     -0.025320
     -2.04301      5.89164     26.27691         0.001218     -0.007051     -0.042143
     -0.00000      2.35257     26.27691         0.001312     -0.007094     -0.041946
     -4.08602      4.72111     31.44486        -0.003627     -0.000302     -0.013742
     -2.04301      1.18205     31.44486        -0.003636     -0.000303     -0.013704
     -4.08602      2.36776     33.51233         0.010001     -0.002337     -0.051392
      0.00000      2.36776     33.51233         0.009980     -0.002313     -0.051298
     -0.00000      0.01669     39.34977         0.010784     -0.001968     -0.042815
     -2.04301      3.55575     39.34977         0.009737     -0.001146     -0.044591
     -4.08602      4.73872     41.65196         0.000833     -0.002163     -0.026094
     -2.04301      1.19965     41.65196         0.003531     -0.003726     -0.024280
     -6.10961      3.52845     46.67683         0.001835     -0.011360     -0.002458
     -2.03012      3.53915     46.67902        -0.007027      0.007309      0.005882
     -4.03911      4.68106     48.90572        -0.004799     -0.008193     -0.007253
     -2.06303      1.19173     48.62005        -0.004786     -0.002283      0.023367
     -4.07950      4.71675     12.67051         0.008374     -0.006766      0.016847
      0.00650      4.71437     12.73384         0.007348      0.001473      0.003497
     -4.08602      4.70907     19.94648        -0.005258     -0.000953      0.066109
      0.00000      4.70907     19.94648        -0.008597      0.000968      0.065113
     -2.04301      5.88756     23.81280        -0.000182     -0.005849      0.049320
     -0.00000      2.34849     23.81280        -0.000129     -0.005885      0.048844
     -4.08602      2.36163     31.04752        -0.000986     -0.003551      0.059268
      0.00000      2.36163     31.04752        -0.000975     -0.003553      0.059261
     -0.00000      0.01978     41.82458         0.001973      0.003789      0.028941
     -2.04301      3.55884     41.82458        -0.000023      0.005400      0.032338
     -4.07983      7.06323     49.14964         0.005538     -0.003040     -0.009433
     -2.02095      3.52689     49.13629        -0.001900     -0.004767     -0.005322
     -4.05347      2.38328      9.29694        -0.011465     -0.050229     -0.066274
      0.03000      2.37308      9.23243        -0.031071     -0.020664      0.044930
     -2.04301      5.88784     16.50788         0.001053      0.025568      0.050073
      0.00000      2.34878     16.50788         0.012992      0.018467      0.069522
     -4.08602      4.71236     27.24651         0.005084      0.003450      0.092087
     -0.00000      4.71236     27.24651         0.005177      0.003401      0.091967
     -4.08602      4.72706     34.48504         0.003661      0.001364      0.099485
     -2.04301      1.18799     34.48504         0.003697      0.001341      0.099338
     -4.08602      2.37573     38.36611         0.002669     -0.007067      0.024270
      0.00000      2.37573     38.36611         0.001451     -0.006518      0.024764
     -4.07442      4.70862     45.71173        -0.033558      0.075468     -0.023065
     -2.01988      1.17323     45.67882        -0.020733      0.019037      0.020405
 -----------------------------------------------------------------------------------
    total drift:                                0.008289      0.059788      0.108807
```

The whole job in r²SCAN+rVV10, with the crystal's run, took 72 minutes on a machine with 60 CPU cores. For each point the relaxation's driver returned the following. Its force is the largest on a free atom, after the crystal's are taken off.

| Point | Energy (eV) | Work added back (eV) | Largest force (eV/Å) | Surface energy (J/m²) | Expected further fall (J/m²) | Electronic cycles |
| --- | --- | --- | --- | --- | --- | --- |
| 1 | −623.4060 | 0.0018 | 0.140 | 0.5870 | 0.0038 | 21 |
| 2 | −623.4092 | −0.0017 | 0.078 | 0.5852 | 0.0020 | 12 |

At the lowest point, γ = (E_slab + W − N e_crystal)/2A = (−623.4092 + (−0.0017) − 60 × (−10.42539))/(2 × 28.92) = 0.03652 eV/Å², or 0.585 J/m². PET-MAD gave 0.616. The largest force on a held atom is 0.10 eV/Å. The relaxation ends here, since a further step is expected to gain under 0.004 J/m².

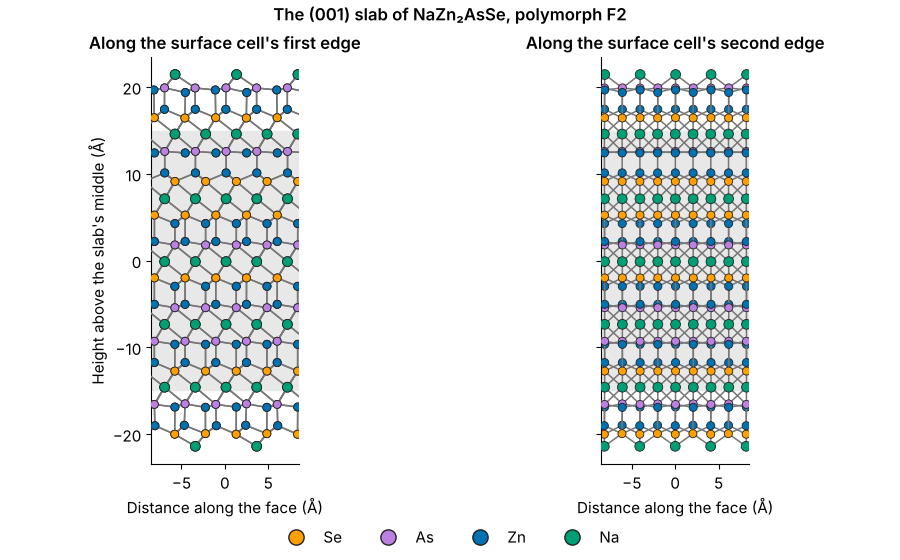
The (001) slab at its lowest point in DFT, seen edge on from two directions, with vacuum above and below. The grey band spans the atoms that were held where the crystal has them.

The crystal has a gap of 0.75 eV, but this slab has only 0.10 eV, from 1.990 to 2.089 eV. The vacuum levels of its two sides differ by 0.82 eV, so it is polar, and charge can cross it by an amount that depends on the thickness. PET-MAD has no long-range field and can't test that, so this γ is rough and has no error bar.

To test the mesh, the first point is run again on 8×5×1, with the crystal on 8×5×1. The crystal's energy and then the slab's:

```
  FREE ENERGIE OF THE ION-ELECTRON SYSTEM (eV)
  ---------------------------------------------------
  free  energy   TOTEN  =      -625.57814953 eV

  energy  without entropy=     -625.57814953  energy(sigma->0) =     -625.57814953

  FREE ENERGIE OF THE ION-ELECTRON SYSTEM (eV)
  ---------------------------------------------------
  free  energy   TOTEN  =      -623.46065500 eV

  energy  without entropy=     -623.46014128  energy(sigma->0) =     -623.46039814
```

With 0.0019 eV of work added back, they give 0.5871 J/m² against 0.5870, a change of +0.0001.

Once relaxed it has Na outermost. The atom that moved most is Na 1, by 0.43 Å. The atoms are numbered in the order of VASP's output. In the table x and y lie in the face and z is the height above the slab's middle, all in Å. The move is from the atom's place in the crystal, and a positive outward move is away from the middle. Neighbours are counted out to the bonds' cutoffs.

| Atom | x | y | z | Move | Outward | Neighbours in the crystal, as cut and relaxed |
| --- | --- | --- | --- | --- | --- | --- |
| Na 1 | −2.021 | 3.563 | −21.399 | 0.432 | −0.430 | 6, 3, 3 |
| Na 2 | −4.086 | 7.068 | −14.586 | held |  | 6, 6, 6 |
| Na 3 | −2.043 | 3.529 | −14.586 | held |  | 6, 6, 6 |
| Na 4 | −4.086 | 7.067 | −7.341 | held |  | 6, 6, 6 |
| Na 5 | −2.043 | 3.528 | −7.341 | held |  | 6, 6, 6 |
| Na 6 | −4.086 | 7.074 | −0.113 | held |  | 6, 6, 6 |
| Na 7 | −2.043 | 3.535 | −0.113 | held |  | 6, 6, 6 |
| Na 8 | 0.000 | 0.012 | 7.124 | held |  | 6, 6, 6 |
| Na 9 | −2.043 | 3.551 | 7.124 | held |  | 6, 6, 6 |
| Na 10 | 0.000 | 2.382 | 14.590 | held |  | 6, 6, 6 |
| Na 11 | −4.086 | 2.382 | 14.590 | held |  | 6, 6, 6 |
| Na 12 | −0.035 | 2.359 | 21.451 | 0.380 | −0.378 | 6, 3, 3 |
| Zn 13 | −4.123 | 4.773 | −19.025 | 0.079 | +0.034 | 4, 4, 4 |
| Zn 14 | 0.094 | 4.690 | −18.975 | 0.098 | −0.015 | 4, 4, 4 |
| Zn 15 | −2.028 | 5.891 | −16.909 | 0.023 | +0.017 | 4, 4, 4 |
| Zn 16 | −0.001 | 2.360 | −16.875 | 0.019 | −0.017 | 4, 4, 4 |
| Zn 17 | −4.086 | 4.708 | −11.746 | held |  | 4, 4, 4 |
| Zn 18 | 0.000 | 4.708 | −11.746 | held |  | 4, 4, 4 |
| Zn 19 | −2.043 | 5.889 | −9.648 | held |  | 4, 4, 4 |
| Zn 20 | 0.000 | 2.350 | −9.648 | held |  | 4, 4, 4 |
| Zn 21 | −4.086 | 4.708 | −5.036 | held |  | 4, 4, 4 |
| Zn 22 | 0.000 | 4.708 | −5.036 | held |  | 4, 4, 4 |
| Zn 23 | −2.043 | 5.892 | −2.962 | held |  | 4, 4, 4 |
| Zn 24 | 0.000 | 2.353 | −2.962 | held |  | 4, 4, 4 |
| Zn 25 | −4.086 | 4.721 | 2.206 | held |  | 4, 4, 4 |
| Zn 26 | −2.043 | 1.182 | 2.206 | held |  | 4, 4, 4 |
| Zn 27 | −4.086 | 2.368 | 4.273 | held |  | 4, 4, 4 |
| Zn 28 | 0.000 | 2.368 | 4.273 | held |  | 4, 4, 4 |
| Zn 29 | 0.000 | 0.017 | 10.111 | held |  | 4, 4, 4 |
| Zn 30 | −2.043 | 3.556 | 10.111 | held |  | 4, 4, 4 |
| Zn 31 | −4.086 | 4.739 | 12.413 | held |  | 3, 3, 3 |
| Zn 32 | −2.043 | 1.200 | 12.413 | held |  | 3, 3, 3 |
| Zn 33 | 0.019 | −0.011 | 17.438 | 0.036 | +0.015 | 4, 4, 4 |
| Zn 34 | −2.030 | 3.539 | 17.440 | 0.027 | +0.017 | 4, 4, 4 |
| Zn 35 | −4.039 | 4.681 | 19.667 | 0.163 | +0.150 | 4, 4, 4 |
| Zn 36 | −2.063 | 1.192 | 19.381 | 0.137 | −0.135 | 4, 4, 4 |
| As 37 | −4.080 | 4.717 | −16.569 | 0.035 | +0.034 | 7, 7, 7 |
| As 38 | 0.006 | 4.714 | −16.505 | 0.030 | −0.029 | 7, 7, 7 |
| As 39 | −4.086 | 4.709 | −9.293 | held |  | 7, 7, 7 |
| As 40 | 0.000 | 4.709 | −9.293 | held |  | 7, 7, 7 |
| As 41 | −2.043 | 5.888 | −5.426 | held |  | 7, 7, 7 |
| As 42 | 0.000 | 2.348 | −5.426 | held |  | 7, 7, 7 |
| As 43 | −4.086 | 2.362 | 1.808 | held |  | 7, 7, 7 |
| As 44 | 0.000 | 2.362 | 1.808 | held |  | 7, 7, 7 |
| As 45 | 0.000 | 0.020 | 12.586 | held |  | 7, 7, 7 |
| As 46 | −2.043 | 3.559 | 12.586 | held |  | 7, 7, 7 |
| As 47 | 0.006 | −0.015 | 19.911 | 0.036 | +0.030 | 7, 6, 6 |
| As 48 | −2.021 | 3.527 | 19.897 | 0.032 | +0.017 | 7, 5, 5 |
| Se 49 | −2.010 | 5.922 | −19.942 | 0.054 | −0.031 | 7, 6, 6 |
| Se 50 | 0.030 | 2.373 | −20.007 | 0.050 | +0.034 | 7, 5, 5 |
| Se 51 | −2.043 | 5.888 | −12.731 | held |  | 7, 7, 7 |
| Se 52 | 0.000 | 2.349 | −12.731 | held |  | 7, 7, 7 |
| Se 53 | −4.086 | 4.712 | −1.993 | held |  | 7, 7, 7 |
| Se 54 | 0.000 | 4.712 | −1.993 | held |  | 7, 7, 7 |
| Se 55 | −4.086 | 4.727 | 5.246 | held |  | 7, 7, 7 |
| Se 56 | −2.043 | 1.188 | 5.246 | held |  | 7, 7, 7 |
| Se 57 | −4.086 | 2.376 | 9.127 | held |  | 6, 6, 6 |
| Se 58 | 0.000 | 2.376 | 9.127 | held |  | 6, 6, 6 |
| Se 59 | −4.074 | 4.709 | 16.473 | 0.044 | +0.033 | 7, 7, 7 |
| Se 60 | −2.020 | 1.173 | 16.440 | 0.033 | 0.000 | 7, 7, 7 |

These are the cut slab's bonds that have an atom within 2 Å of the outermost ones, with the same pairs of atoms after relaxing.

| Bond | Count | Mean and range as cut (Å) | Relaxed (Å) |
| --- | --- | --- | --- |
| Na–As | 3 | 3.060 (3.05 to 3.06) | 2.817 (2.78 to 2.84) |
| Zn–As | 8 | 2.405 (2.39 to 2.46) | 2.412 (2.34 to 2.47) |
| Na–Se | 3 | 3.002 (3.00) | 2.762 (2.75 to 2.77) |
| Zn–Se | 9 | 2.730 (2.56 to 3.08) | 2.742 (2.48 to 3.19) |

### What the slabs give

| Face | DFT (J/m²) | PET-MAD (J/m²) | Ratio | 2γ in DFT (meV/Å²) |
| --- | --- | --- | --- | --- |
| (001) | 0.585 | 0.616 | 0.95 | 73.0 |

The least work that parts the crystal along (001) is that of making two faces, 2γ = 1.170 J/m². A real crack takes more.

### Other orderings of this polymorph

Each of these is ranked in the same way, and the faces below are calculated in DFT. Its indices refer to its own conventional cell, so they needn't name the same plane.

#### F2-17

It stands for 23% of the weight, and its P1 cell has a = 4.097, b = 4.098 and c = 43.817 Å, α = 87.3°, β = 87.3° and γ = 60.0°. In PET-MAD its faces have (001) 0.606, (121) 0.672, (1 −1 0) 0.672, (211) 0.673, (111) 0.761, (1 0 −1) 0.777, (0 1 −1) 0.779, (112) 0.779, (100) 0.796, (010) 0.798, (2 1 19) 0.806, (101) 0.842, (110) 0.846 and (011) 0.854 J/m².

##### The (001) face of F2-17

The slab has 60 atoms in 1 repeat of the crystal, and as cut is 43.8 Å thick between its outermost atoms, with 14.8 Å of vacuum. Its surface cell is 4.098 by 7.097 Å at 90.0°, with an area of 29.08 Å², and its k-mesh is 6×3×1. The cut breaks 6 Na–Se bonds in each surface cell. For speed the projectors are applied in real space, here and in the crystal's run. The cell is twice the face's smallest, so that a plane of atoms can be shared between the two sides. Its two sides differ, so a dipole correction is applied, and the energy is the mean of the two. The 42 atoms nearest the middle are held.

The crystal itself is calculated first, in a cell with the same surface vectors and a 6×3×1 mesh, so that errors of the mesh cancel. VASP printed:

```
  FREE ENERGIE OF THE ION-ELECTRON SYSTEM (eV)
  ---------------------------------------------------
  free  energy   TOTEN  =      -625.48159464 eV

  energy  without entropy=     -625.48159464  energy(sigma->0) =     -625.48159464

 POSITION                                       TOTAL-FORCE (eV/Angst)
 -----------------------------------------------------------------------------------
     -2.04399      3.53969      3.34118         0.007901     -0.002308      0.024251
     -2.05247      3.53889     10.60044         0.012431      0.002303      0.003169
     -2.03615      3.54322     32.35939        -0.009361      0.009434      0.000844
     -2.03686      3.55192     39.61339        -0.000643     -0.004696      0.008816
     -2.05121      3.53895     17.86035         0.010210     -0.009555     -0.009493
     -2.05900      3.54336     25.10757         0.009828      0.003814     -0.013112
      2.05344      3.53969      3.34118         0.007901     -0.002308      0.024251
      2.04496      3.53889     10.60044         0.012431      0.002303      0.003169
      2.06128      3.54322     32.35939        -0.009361      0.009434      0.000844
      2.06057      3.55192     39.61339        -0.000643     -0.004696      0.008816
      2.04622      3.53895     17.86035         0.010210     -0.009555     -0.009493
      2.03843      3.54336     25.10757         0.009828      0.003814     -0.013112
     -2.04336      3.54875     42.61437         0.005323      0.002962     -0.040954
     -4.09189      4.72674      1.13874        -0.007396      0.002790      0.031420
     -2.04635      5.90722      6.18439         0.004431     -0.003478     -0.028291
     -4.09782      4.72418      8.29132        -0.004485      0.004418     -0.006190
     -2.05183      5.91145     27.94006         0.002138      0.006108     -0.045062
     -4.09058      4.72937     30.05399        -0.004793      0.002123      0.000221
     -2.03738      5.91268     35.19822         0.004216     -0.007715     -0.036457
     -4.08715      4.73330     37.30594        -0.007086      0.001609      0.000301
     -2.05132      5.90698     13.44120        -0.000631      0.000231     -0.039102
     -4.09813      4.72451     15.55583        -0.006318      0.001577     -0.003407
     -2.05098      5.90882     20.17078         0.005799     -0.004522     -0.010210
     -4.10303      4.72761     22.24660         0.000584     -0.000771      0.024564
      2.05407      3.54875     42.61437         0.005323      0.002962     -0.040954
      0.00554      4.72674      1.13874        -0.007396      0.002790      0.031420
      0.00239      2.35850      6.18439         0.004431     -0.003478     -0.028291
     -0.00039      4.72418      8.29132        -0.004485      0.004418     -0.006190
     -0.00309      2.36274     27.94006         0.002138      0.006108     -0.045062
      0.00685      4.72937     30.05399        -0.004793      0.002123      0.000221
      0.01136      2.36396     35.19822         0.004216     -0.007715     -0.036457
      0.01028      4.73330     37.30594        -0.007086      0.001609      0.000301
     -0.00259      2.35826     13.44120        -0.000631      0.000231     -0.039102
     -0.00070      4.72451     15.55583        -0.006318      0.001577     -0.003407
     -0.00224      2.36010     20.17078         0.005799     -0.004522     -0.010210
     -0.00560      4.72761     22.24660         0.000584     -0.000771      0.024564
     -2.04315      5.90988      1.33392         0.007887      0.001312     -0.010317
     -2.04911      5.90715      8.63894         0.003600     -0.004758      0.023533
     -2.04178      5.91227     30.39369         0.004795     -0.006057      0.045279
     -2.03844      5.91632     37.65229         0.000359      0.001551      0.029021
     -2.04945      5.90742     15.89614        -0.002215     -0.003021      0.030432
     -4.09968      4.72575     19.78671        -0.008377      0.004303     -0.025412
      0.00558      2.36116      1.33392         0.007887      0.001312     -0.010317
     -0.00037      2.35843      8.63894         0.003600     -0.004758      0.023533
      0.00695      2.36355     30.39369         0.004795     -0.006057      0.045279
      0.01029      2.36760     37.65229         0.000359      0.001551      0.029021
     -0.00071      2.35870     15.89614        -0.002215     -0.003021      0.030432
     -0.00225      4.72575     19.78671        -0.008377      0.004303     -0.025412
     -4.09136      4.73188     41.62967        -0.002689     -0.005992      0.010747
     -4.09462      4.72415      5.20393        -0.016821     -0.007116     -0.011099
     -4.10102      4.72844     26.95750        -0.014319     -0.000927      0.024143
     -4.08631      4.72946     34.21596         0.006343      0.006045     -0.001935
     -4.10002      4.72391     12.46060         0.002622      0.001196      0.011958
     -2.05462      5.91063     23.21691        -0.003333      0.009140      0.012343
      0.00607      4.73188     41.62967        -0.002689     -0.005992      0.010747
      0.00281      4.72415      5.20393        -0.016821     -0.007116     -0.011099
     -0.00359      4.72844     26.95750        -0.014319     -0.000927      0.024143
      0.01112      4.72946     34.21596         0.006343      0.006045     -0.001935
     -0.00259      4.72391     12.46060         0.002622      0.001196      0.011958
     -0.00588      2.36191     23.21691        -0.003333      0.009140      0.012343
 -----------------------------------------------------------------------------------
    total drift:                                0.102675     -0.047533      0.060198
```

Its 60 atoms have −625.4816 eV, or −10.42469 eV each, and its largest force is 0.046 eV/Å. Those leftover forces are taken off the slab's, and the work that they do is added back to its energy, so that only the face moves the atoms.

The slab's point 1:

```
       N       E                     dE             d eps       ncg     rms          rms(c)
DAV:   1    -0.629438410284E+03   -0.62944E+03   -0.45771E+01 11715   0.341E+01    0.694E+00
DAV:   2    -0.186209120109E+04   -0.12327E+04   -0.32085E+03 14610   0.916E+01    0.196E+02
DAV:   3    -0.646381003608E+03    0.12157E+04   -0.19205E+03 13275   0.123E+02    0.233E+01
DAV:   4    -0.599240119115E+03    0.47141E+02   -0.29269E+02 12150   0.369E+01    0.708E+00
DAV:   5    -0.622422978318E+03   -0.23183E+02   -0.22028E+02 12105   0.254E+01    0.299E+00
DAV:   6    -0.623729549630E+03   -0.13066E+01   -0.14055E+01 12180   0.825E+00    0.258E+00
DAV:   7    -0.623856633907E+03   -0.12708E+00   -0.13347E+00 11655   0.528E+00    0.188E+00
DAV:   8    -0.624236017267E+03   -0.37938E+00   -0.14804E+00 12075   0.452E+00    0.172E+00
DAV:   9    -0.624095453881E+03    0.14056E+00   -0.17818E-01 12420   0.175E+00    0.160E+00
DAV:  10    -0.624033412342E+03    0.62042E-01   -0.17545E-02 12195   0.118E+00    0.147E+00
DAV:  11    -0.623970072059E+03    0.63340E-01   -0.18905E-01 12315   0.139E+00    0.136E+00
DAV:  12    -0.623969651503E+03    0.42056E-03   -0.16996E-02 12240   0.887E-01    0.129E+00
DAV:  13    -0.623913401909E+03    0.56250E-01   -0.64767E-03 12795   0.113E+00    0.124E+00
DAV:  14    -0.623823016522E+03    0.90385E-01   -0.12788E-02 12930   0.159E+00    0.118E+00
DAV:  15    -0.623824073932E+03   -0.10574E-02   -0.11872E-02 11250   0.276E-01    0.118E+00
DAV:  16    -0.623819797841E+03    0.42761E-02   -0.54480E-04 10410   0.204E-01    0.118E+00
DAV:  17    -0.623812325863E+03    0.74720E-02   -0.33901E-04 10305   0.265E-01    0.117E+00
DAV:  18    -0.623744721310E+03    0.67605E-01   -0.80940E-03 11685   0.211E+00    0.110E+00
DAV:  19    -0.623701335366E+03    0.43386E-01   -0.10372E-02 12780   0.981E-01    0.105E+00
DAV:  20    -0.623684647776E+03    0.16688E-01   -0.41248E-03 11985   0.458E-01    0.103E+00
DAV:  21    -0.623681756407E+03    0.28914E-02   -0.10806E-03 10575   0.120E-01    0.102E+00
DAV:  22    -0.623683722715E+03   -0.19663E-02   -0.93507E-05  8640   0.703E-02    0.103E+00
DAV:  23    -0.623663757982E+03    0.19965E-01   -0.27306E-03  9510   0.486E-01    0.997E-01
DAV:  24    -0.623597022121E+03    0.66736E-01   -0.29891E-01 11010   0.196E+00    0.936E-01
DAV:  25    -0.623595588890E+03    0.14332E-02   -0.79886E-03 11880   0.398E-01    0.924E-01
DAV:  26    -0.623591416920E+03    0.41720E-02   -0.13566E-03 11505   0.244E-01    0.915E-01
DAV:  27    -0.623584692825E+03    0.67241E-02   -0.34102E-04  9525   0.271E-01    0.897E-01
DAV:  28    -0.623573952981E+03    0.10740E-01   -0.10850E-03 11160   0.446E-01    0.866E-01
DAV:  29    -0.623568177165E+03    0.57758E-02   -0.78129E-04 12465   0.346E-01    0.846E-01
DAV:  30    -0.623567613371E+03    0.56379E-03   -0.47843E-04 11055   0.993E-02    0.843E-01
DAV:  31    -0.623567013972E+03    0.59940E-03   -0.74588E-05  7980   0.669E-02    0.841E-01
DAV:  32    -0.623566819230E+03    0.19474E-03   -0.72715E-06  5820   0.366E-02    0.841E-01
DAV:  33    -0.623561162890E+03    0.56563E-02   -0.10374E-03  9840   0.502E-01    0.823E-01
DAV:  34    -0.623554867910E+03    0.62950E-02   -0.13825E-02 11790   0.681E-01    0.767E-01
DAV:  35    -0.623556155138E+03   -0.12872E-02   -0.28219E-03 10650   0.133E-01    0.761E-01
DAV:  36    -0.623557662100E+03   -0.15070E-02   -0.14179E-04  8790   0.555E-02    0.763E-01
DAV:  37    -0.623554475277E+03    0.31868E-02   -0.10202E-04  6540   0.163E-01    0.757E-01
DAV:  38    -0.623551170835E+03    0.33044E-02   -0.18162E-02 11085   0.547E-01    0.774E-01
DAV:  39    -0.623537275670E+03    0.13895E-01   -0.38609E-03 11430   0.556E-01    0.723E-01
DAV:  40    -0.623520244493E+03    0.17031E-01   -0.88894E-03 12075   0.842E-01    0.647E-01
DAV:  41    -0.623514321773E+03    0.59227E-02   -0.13947E-03 11985   0.284E-01    0.629E-01
DAV:  42    -0.623509968937E+03    0.43528E-02   -0.55327E-04  9525   0.198E-01    0.622E-01
DAV:  43    -0.623502251715E+03    0.77172E-02   -0.35333E-03  9975   0.386E-01    0.586E-01
DAV:  44    -0.623488176542E+03    0.14075E-01   -0.22309E-03 11115   0.665E-01    0.550E-01
DAV:  45    -0.623479136606E+03    0.90399E-02   -0.14382E-03 12345   0.478E-01    0.526E-01
DAV:  46    -0.623474431029E+03    0.47056E-02   -0.15726E-03 11175   0.334E-01    0.506E-01
DAV:  47    -0.623437497816E+03    0.36933E-01   -0.47007E-01 11460   0.603E+00    0.264E-01
DAV:  48    -0.623441533819E+03   -0.40360E-02   -0.30524E-02 11805   0.555E-01    0.221E-01
DAV:  49    -0.623441979149E+03   -0.44533E-03   -0.19718E-03 10365   0.176E-01    0.222E-01
DAV:  50    -0.623442048828E+03   -0.69679E-04   -0.11654E-04  8265   0.185E-01    0.219E-01
DAV:  51    -0.623442137629E+03   -0.88801E-04   -0.63175E-05  8835   0.399E-02    0.219E-01
DAV:  52    -0.623439332086E+03    0.28055E-02   -0.30615E-03 10275   0.195E+00    0.219E-01
DAV:  53    -0.623436307653E+03    0.30244E-02   -0.66451E-03 12615   0.115E+00    0.230E-01
DAV:  54    -0.623433079991E+03    0.32277E-02   -0.42582E-03 11775   0.844E-01    0.232E-01
DAV:  55    -0.623432786513E+03    0.29348E-03   -0.15206E-03 10845   0.268E-01    0.243E-01
DAV:  56    -0.623432958626E+03   -0.17211E-03   -0.38930E-04 11145   0.610E-01    0.238E-01
DAV:  57    -0.623429312546E+03    0.36461E-02   -0.43817E-03 11100   0.217E+00    0.209E-01
DAV:  58    -0.623429123949E+03    0.18860E-03   -0.45624E-03 12090   0.301E-01    0.204E-01
DAV:  59    -0.623429720102E+03   -0.59615E-03   -0.36641E-04 10425   0.167E-01    0.204E-01
DAV:  60    -0.623430516172E+03   -0.79607E-03   -0.12280E-04  8820   0.285E-01    0.189E-01
DAV:  61    -0.623433671782E+03   -0.31556E-02   -0.64292E-04 10890   0.861E-01    0.173E-01
DAV:  62    -0.623434667450E+03   -0.99567E-03   -0.11858E-03 11700   0.265E-01    0.162E-01
DAV:  63    -0.623434769909E+03   -0.10246E-03   -0.35835E-04 10050   0.578E-02    0.161E-01
DAV:  64    -0.623434682540E+03    0.87369E-04   -0.78769E-06  5985   0.339E-02    0.161E-01
DAV:  65    -0.623435357974E+03   -0.67543E-03   -0.14865E-05  5910   0.126E-01    0.154E-01
DAV:  66    -0.623439845782E+03   -0.44878E-02   -0.80789E-04 10845   0.567E-01    0.141E-01
DAV:  67    -0.623437963333E+03    0.18824E-02   -0.34178E-04  9810   0.244E-01    0.137E-01
DAV:  68    -0.623437786609E+03    0.17672E-03   -0.92580E-05  8745   0.627E-02    0.137E-01
DAV:  69    -0.623437791210E+03   -0.46016E-05   -0.27354E-05  7110   0.255E-02
   1 F= -.62343779E+03 E0= -.62343779E+03  d E =-.305205E-12

  FREE ENERGIE OF THE ION-ELECTRON SYSTEM (eV)
  ---------------------------------------------------
  free  energy   TOTEN  =      -623.43779121 eV

  energy  without entropy=     -623.43779121  energy(sigma->0) =     -623.43779121

 dipolmoment           0.000000      0.000000     -0.051349 electrons x Angstroem

 POSITION                                       TOTAL-FORCE (eV/Angst)
 -----------------------------------------------------------------------------------
      2.03079      3.54887      7.86987         0.012270      0.015452     -0.075640
     -2.03615      3.54322     14.66182         0.001506     -0.001494      0.059089
     -6.13358      3.54322     14.66182         0.003253     -0.001974      0.083316
     -2.03686      3.55192     21.91582        -0.007331     -0.015479     -0.006172
     -6.13429      3.55192     21.91582        -0.006988     -0.015683     -0.006359
      0.00390      4.72095     29.39673         0.016592      0.006233     -0.006749
     -4.09353      4.72095     29.39673         0.016700      0.006154     -0.006756
     -0.00458      4.72015     36.65598         0.012196      0.014537     -0.015802
     -4.10201      4.72015     36.65598         0.012729      0.014213     -0.016211
     -0.00332      4.72020     43.91589         0.011887      0.015053     -0.093420
     -4.10075      4.72020     43.91589         0.014854      0.012465     -0.062158
      0.00624      4.71342     50.63202         0.015045     -0.003718      0.125396
     -2.00815      5.88595     10.21746         0.027836     -0.020398     -0.087381
     -0.04708      2.39607     10.28161         0.005005      0.001533     -0.102944
     -4.09984      4.73371     12.36863        -0.003289     -0.000634     -0.015330
     -2.02810      1.17590     12.34292        -0.010742      0.004253     -0.020962
     -4.08607      2.36396     17.50065         0.005346     -0.002822     -0.004344
      0.01136      2.36396     17.50065        -0.010430      0.006205     -0.012144
     -4.08715      4.73330     19.60837        -0.008172      0.002108      0.009991
     -2.03842      1.18458     19.60837        -0.008397      0.002284      0.002577
     -2.04336      3.54875     24.91680        -0.008616      0.004840     -0.064666
     -6.14079      3.54875     24.91680        -0.008481      0.004800     -0.064833
     -2.04400      5.90800     27.19428        -0.006542      0.001328      0.034580
      0.00474      2.35928     27.19428        -0.006536      0.001321      0.034730
     -2.04715      3.53976     32.23994         0.001017     -0.006948     -0.066053
     -4.09589      7.08848     32.23994         0.001305     -0.007147     -0.066149
     -2.04993      5.90543     34.34687        -0.009584      0.003763     -0.016970
     -0.00119      2.35672     34.34687        -0.010016      0.004007     -0.016938
     -2.05212      3.53952     39.49674        -0.000707     -0.009945     -0.085611
     -4.10086      7.08823     39.49674         0.005045     -0.013287     -0.072472
     -2.05024      5.90577     41.61137        -0.017898      0.006603     -0.033262
     -0.00150      2.35705     41.61137        -0.003775     -0.001439     -0.020649
     -2.04153      3.53536     46.18591        -0.009449      0.000166      0.006583
      2.02947      3.55046     46.24089         0.016824     -0.010474     -0.024289
     -2.09061      5.92669     48.29990        -0.034908      0.014366      0.007600
      0.03928      2.33454     48.23836         0.000945     -0.006242      0.014635
     -4.08832      2.36148     12.66770         0.013796     -0.011134      0.002796
      0.00871      2.36564     12.74451        -0.006635     -0.004119      0.012932
     -4.08714      2.36760     19.95472         0.001633     -0.006403      0.024393
      0.01029      2.36760     19.95472         0.005960     -0.008728      0.023289
     -2.04395      3.54242     27.38947         0.007103     -0.003325      0.019385
     -4.09269      7.09113     27.38947         0.006909     -0.003299      0.019334
     -2.04991      3.53969     34.69449         0.004012     -0.001575      0.058373
     -4.09864      7.08841     34.69449         0.003972     -0.001610      0.058958
     -2.05025      3.53996     41.95168         0.001342     -0.002317      0.087218
     -4.09899      7.08868     41.95168         0.004715     -0.004250      0.065801
     -2.05692      5.90999     45.84993        -0.015423      0.005326      0.060707
     -0.00256      2.35790     45.77403         0.011060     -0.010999      0.040850
     -4.09905      4.72719      9.25501         0.044403     -0.022391      0.138066
     -2.04534      1.18652      9.26931        -0.060356      0.008933      0.098150
     -4.08631      4.72946     16.51839        -0.015744      0.008608     -0.080864
     -2.03758      1.18074     16.51839        -0.031482      0.018140     -0.059657
     -4.09136      4.73188     23.93209        -0.009615      0.001619      0.008916
     -2.04263      1.18316     23.93209        -0.009669      0.001690      0.008521
     -2.04673      5.90541     31.25947         0.002146      0.000069      0.014203
      0.00200      2.35669     31.25947         0.002330     -0.000052      0.014305
     -2.05213      5.90517     38.51614         0.011925      0.001077      0.046351
     -0.00340      2.35645     38.51614         0.004535      0.005399      0.049111
     -2.05479      3.54072     49.25286        -0.028845      0.021978     -0.021650
     -4.09949      7.09207     49.23234         0.043437     -0.016636     -0.003723
 -----------------------------------------------------------------------------------
    total drift:                                0.043076      0.084650     -0.339418
```

For each point the relaxation's driver returned the following. Its force is the largest on a free atom, after the crystal's are taken off.

| Point | Energy (eV) | Work added back (eV) | Largest force (eV/Å) | Surface energy (J/m²) | Expected further fall (J/m²) | Electronic cycles |
| --- | --- | --- | --- | --- | --- | --- |
| 1 | −623.4378 | −0.0002 | 0.130 | 0.5629 | 0.0040 | 69 |

At the lowest point, γ = (E_slab + W − N e_crystal)/2A = (−623.4378 + (−0.0002) − 60 × (−10.42469))/(2 × 29.08) = 0.03514 eV/Å², or 0.563 J/m². PET-MAD gave 0.606. The largest force on a held atom is 0.10 eV/Å. No step was taken in DFT, so this is its energy at PET-MAD's geometry, and a step is expected to gain 0.0040 J/m².

To test the thickness, the same cut is relaxed in PET-MAD with more repeats and a deeper skin of free atoms, in the cut's own symmetry. It returned:

| Atoms | Thickness (Å) | Energy (eV) | Crystal's energy per atom (eV) | γ (J/m²) |
| --- | --- | --- | --- | --- |
| 60 | 43.75 | −207.2994 | −3.491667 | 0.6062 |
| 120 | 87.51 | −416.8089 | −3.491667 | 0.6036 |
| 180 | 131.26 | −626.3166 | −3.491667 | 0.6015 |

Once relaxed it has Na outermost. The atom that moved most is Na 12, by 0.53 Å. The atoms are numbered in the order of VASP's output. In the table x and y lie in the face and z is the height above the slab's middle, all in Å. The move is from the atom's place in the crystal, and a positive outward move is away from the middle. Neighbours are counted out to the bonds' cutoffs.

| Atom | x | y | z | Move | Outward | Neighbours in the crystal, as cut and relaxed |
| --- | --- | --- | --- | --- | --- | --- |
| Na 1 | 2.031 | 3.549 | −21.417 | 0.460 | −0.460 | 6, 3, 3 |
| Na 2 | −2.036 | 3.543 | −14.625 | held |  | 6, 6, 6 |
| Na 3 | −6.134 | 3.543 | −14.625 | held |  | 6, 6, 6 |
| Na 4 | −2.037 | 3.552 | −7.371 | held |  | 6, 6, 6 |
| Na 5 | −6.134 | 3.552 | −7.371 | held |  | 6, 6, 6 |
| Na 6 | 0.004 | 4.721 | 0.110 | held |  | 6, 6, 6 |
| Na 7 | −4.094 | 4.721 | 0.110 | held |  | 6, 6, 6 |
| Na 8 | −0.005 | 4.720 | 7.369 | held |  | 6, 6, 6 |
| Na 9 | −4.102 | 4.720 | 7.369 | held |  | 6, 6, 6 |
| Na 10 | −0.003 | 4.720 | 14.629 | held |  | 6, 6, 6 |
| Na 11 | −4.101 | 4.720 | 14.629 | held |  | 6, 6, 6 |
| Na 12 | 0.006 | 4.713 | 21.345 | 0.531 | −0.531 | 6, 3, 3 |
| Zn 13 | −2.008 | 5.886 | −19.069 | 0.056 | +0.025 | 4, 4, 4 |
| Zn 14 | −0.047 | 2.396 | −19.005 | 0.068 | −0.039 | 4, 4, 4 |
| Zn 15 | −4.100 | 4.734 | −16.918 | 0.016 | −0.012 | 4, 4, 4 |
| Zn 16 | −2.028 | 1.176 | −16.944 | 0.020 | +0.014 | 4, 4, 4 |
| Zn 17 | −4.086 | 2.364 | −11.786 | held |  | 4, 4, 4 |
| Zn 18 | 0.011 | 2.364 | −11.786 | held |  | 4, 4, 4 |
| Zn 19 | −4.087 | 4.733 | −9.678 | held |  | 4, 4, 4 |
| Zn 20 | −2.038 | 1.185 | −9.678 | held |  | 4, 4, 4 |
| Zn 21 | −2.043 | 3.549 | −4.370 | held |  | 4, 4, 4 |
| Zn 22 | −6.141 | 3.549 | −4.370 | held |  | 4, 4, 4 |
| Zn 23 | −2.044 | 5.908 | −2.092 | held |  | 3, 3, 3 |
| Zn 24 | 0.005 | 2.359 | −2.092 | held |  | 3, 3, 3 |
| Zn 25 | −2.047 | 3.540 | 2.953 | held |  | 4, 4, 4 |
| Zn 26 | −4.096 | 7.088 | 2.953 | held |  | 4, 4, 4 |
| Zn 27 | −2.050 | 5.905 | 5.060 | held |  | 4, 4, 4 |
| Zn 28 | −0.001 | 2.357 | 5.060 | held |  | 4, 4, 4 |
| Zn 29 | −2.052 | 3.540 | 10.210 | held |  | 4, 4, 4 |
| Zn 30 | −4.101 | 7.088 | 10.210 | held |  | 4, 4, 4 |
| Zn 31 | −2.050 | 5.906 | 12.325 | held |  | 4, 4, 4 |
| Zn 32 | −0.002 | 2.357 | 12.325 | held |  | 4, 4, 4 |
| Zn 33 | −2.042 | 3.535 | 16.899 | 0.042 | −0.040 | 4, 4, 4 |
| Zn 34 | −4.117 | 7.099 | 16.954 | 0.024 | +0.015 | 4, 4, 4 |
| Zn 35 | −2.091 | 5.927 | 19.013 | 0.040 | −0.002 | 4, 4, 4 |
| Zn 36 | 0.039 | 2.335 | 18.952 | 0.083 | −0.064 | 4, 4, 4 |
| As 37 | −4.088 | 2.361 | −16.619 | 0.029 | +0.028 | 7, 7, 7 |
| As 38 | 0.009 | 2.366 | −16.542 | 0.048 | −0.048 | 7, 7, 7 |
| As 39 | −4.087 | 2.368 | −9.332 | held |  | 7, 7, 7 |
| As 40 | 0.010 | 2.368 | −9.332 | held |  | 7, 7, 7 |
| As 41 | −2.044 | 3.542 | −1.897 | held |  | 7, 7, 7 |
| As 42 | −4.093 | 7.091 | −1.897 | held |  | 7, 7, 7 |
| As 43 | −2.050 | 3.540 | 5.408 | held |  | 7, 7, 7 |
| As 44 | −4.099 | 7.088 | 5.408 | held |  | 7, 7, 7 |
| As 45 | −2.050 | 3.540 | 12.665 | held |  | 7, 7, 7 |
| As 46 | −4.099 | 7.089 | 12.665 | held |  | 7, 7, 7 |
| As 47 | −2.057 | 5.910 | 16.563 | 0.010 | +0.008 | 7, 7, 7 |
| As 48 | −0.003 | 2.358 | 16.487 | 0.068 | −0.068 | 7, 7, 7 |
| Se 49 | −4.099 | 4.727 | −20.032 | 0.005 | +0.005 | 7, 6, 6 |
| Se 50 | 0.003 | 4.735 | −20.017 | 0.014 | −0.009 | 7, 5, 5 |
| Se 51 | −4.086 | 4.729 | −12.768 | held |  | 7, 7, 7 |
| Se 52 | −2.038 | 1.181 | −12.768 | held |  | 7, 7, 7 |
| Se 53 | −4.091 | 4.732 | −5.354 | held |  | 6, 6, 6 |
| Se 54 | −2.043 | 1.183 | −5.354 | held |  | 6, 6, 6 |
| Se 55 | −2.047 | 5.905 | 1.973 | held |  | 7, 7, 7 |
| Se 56 | 0.002 | 2.357 | 1.973 | held |  | 7, 7, 7 |
| Se 57 | −2.052 | 5.905 | 9.230 | held |  | 7, 7, 7 |
| Se 58 | −0.003 | 2.356 | 9.230 | held |  | 7, 7, 7 |
| Se 59 | −2.055 | 3.541 | 19.966 | 0.020 | −0.020 | 7, 6, 6 |
| Se 60 | 2.047 | 3.543 | 19.946 | 0.040 | −0.040 | 7, 5, 5 |

These are the cut slab's bonds that have an atom within 2 Å of the outermost ones, with the same pairs of atoms after relaxing.

| Bond | Count | Mean and range as cut (Å) | Relaxed (Å) |
| --- | --- | --- | --- |
| Na–Se | 6 | 3.016 (3.00 to 3.03) | 2.743 (2.73 to 2.75) |
| Zn–Se | 16 | 2.687 (2.56 to 3.10) | 2.686 (2.50 to 3.11) |

#### F2-37

It stands for 18% of the weight, and its Cm cell has a = 7.107, b = 4.104 and c = 43.983 Å, α = 90.0°, β = 93.1° and γ = 90.0°. In PET-MAD its faces have (001) 0.600, (010) 0.666, (3 1 −1) 0.667, (110) 0.782, (100) 0.786, (1 1 −1) 0.788, (019) 0.788, (112) 0.792, (2 0 −1) 0.792, (3 1 −19) 0.797, (1 0 −1) 0.808, (111) 0.810, (201) 0.914 and (1 1 −2) 0.915 J/m².

##### The (001) face of F2-37

The slab has 60 atoms in 1 repeat of the crystal, and as cut is 43.9 Å thick between its outermost atoms, with 14.8 Å of vacuum. Its surface cell is 4.103 by 7.108 Å at 90.0°, with an area of 29.17 Å², and its k-mesh is 6×3×1. The cut breaks 6 Na–Se bonds in each surface cell. For speed the projectors are applied in real space, here and in the crystal's run. The cell is twice the face's smallest, so that a plane of atoms can be shared between the two sides. Its two sides differ, so a dipole correction is applied, and the energy is the mean of the two. The 42 atoms nearest the middle are held.

The crystal itself is calculated first, in a cell with the same surface vectors and a 6×3×1 mesh, so that errors of the mesh cancel. VASP printed:

```
  FREE ENERGIE OF THE ION-ELECTRON SYSTEM (eV)
  ---------------------------------------------------
  free  energy   TOTEN  =      -625.47737500 eV

  energy  without entropy=     -625.47737500  energy(sigma->0) =     -625.47737500

 POSITION                                       TOTAL-FORCE (eV/Angst)
 -----------------------------------------------------------------------------------
     -6.15203      3.55582      3.34604        -0.014546      0.001095      0.001892
     -6.14919      3.55746     10.62522        -0.007212      0.002190     -0.006071
     -6.17636      3.54177     32.46848         0.003827      0.002482      0.003677
     -6.16737      3.54697     39.74538        -0.010713      0.004519      0.002557
     -6.14505      3.55985     17.91446        -0.005173      0.009852     -0.004769
     -6.14787      3.55822     25.19439        -0.014422     -0.003937      0.010550
     -2.04855      3.55582      3.34604        -0.014546      0.001095      0.001892
     -2.04572      3.55746     10.62522        -0.007212      0.002190     -0.006071
     -2.07289      3.54177     32.46848         0.003827      0.002482      0.003677
     -2.06389      3.54697     39.74538        -0.010713      0.004519      0.002557
     -2.04158      3.55985     17.91446        -0.005173      0.009852     -0.004769
     -2.04440      3.55822     25.19439        -0.014422     -0.003937      0.010550
     -6.16653      3.54745     42.75530        -0.005627     -0.002735     -0.014200
     -4.10482      2.36854      1.16399         0.008523     -0.005890     -0.013405
     -4.10028      4.74049      5.66695        -0.007117      0.000200      0.000367
     -4.09875      2.37205      7.75571        -0.002804      0.001554      0.015829
     -4.10392      4.73839     27.50990        -0.008147      0.002085     -0.007911
     -4.11520      2.36255     29.59905         0.009222     -0.000315      0.025148
     -4.12356      4.72705     34.79387        -0.003322      0.001719     -0.008638
     -4.11941      2.36012     36.87951         0.006458     -0.005944     -0.005469
     -4.09645      4.74270     13.47905         0.004842     -0.004536     -0.027036
     -4.09421      2.37467     15.59758         0.006853     -0.003853     -0.008711
     -4.09502      4.74353     20.76438         0.003500     -0.004562     -0.035456
     -4.09556      2.37389     22.88581         0.007773     -0.004650     -0.004079
     -2.06306      3.54745     42.75530        -0.005627     -0.002735     -0.014200
     -0.00135      2.36854      1.16399         0.008523     -0.005890     -0.013405
     -2.04830      1.18664      5.66695        -0.007117      0.000200      0.000367
      0.00472      2.37205      7.75571        -0.002804      0.001554      0.015829
     -2.05195      1.18454     27.50990        -0.008147      0.002085     -0.007911
     -0.01173      2.36255     29.59905         0.009222     -0.000315      0.025148
     -2.07159      1.17320     34.79387        -0.003322      0.001719     -0.008638
     -0.01594      2.36012     36.87951         0.006458     -0.005944     -0.005469
     -2.04448      1.18885     13.47905         0.004842     -0.004536     -0.027036
      0.00926      2.37467     15.59758         0.006853     -0.003853     -0.008711
     -2.04305      1.18968     20.76438         0.003500     -0.004562     -0.035456
      0.00792      2.37389     22.88581         0.007773     -0.004650     -0.004079
     -4.10506      4.73773      1.31543        -0.002349     -0.002711      0.011414
     -4.10021      2.37121      5.29140         0.010586     -0.001331     -0.012382
     -4.10374      2.36917     27.13553         0.006413     -0.002085     -0.013586
     -4.12343      2.35780     34.41335         0.002807     -0.006295      0.002874
     -4.09434      4.74392     15.93844        -0.008597     -0.000085      0.026198
     -4.09566      4.74316     23.22355        -0.002024     -0.000988      0.026348
     -2.05308      1.18389      1.31543        -0.002349     -0.002711      0.011414
      0.00327      2.37121      5.29140         0.010586     -0.001331     -0.012382
     -0.00026      2.36917     27.13553         0.006413     -0.002085     -0.013586
     -0.01996      2.35780     34.41335         0.002807     -0.006295      0.002874
     -2.04237      1.19007     15.93844        -0.008597     -0.000085      0.026198
     -2.04369      1.18931     23.22355        -0.002024     -0.000988      0.026348
     -4.11528      2.36251     41.77454         0.005358      0.007101      0.018039
     -4.09882      4.74133      8.72733        -0.010318      0.020167     -0.002102
     -4.11621      4.73129     30.57002         0.031229     -0.002934      0.000183
     -4.11923      4.72955     37.84969        -0.005867     -0.001009     -0.004313
     -4.09639      2.37342     12.49754        -0.008790     -0.005300      0.001729
     -4.09468      2.37440     19.78437         0.009637      0.006195      0.021321
     -0.01180      2.36251     41.77454         0.005358      0.007101      0.018039
     -2.04685      1.18748      8.72733        -0.010318      0.020167     -0.002102
     -2.06424      1.17744     30.57002         0.031229     -0.002934      0.000183
     -2.06726      1.17570     37.84969        -0.005867     -0.001009     -0.004313
      0.00709      2.37342     12.49754        -0.008790     -0.005300      0.001729
      0.00880      2.37440     19.78437         0.009637      0.006195      0.021321
 -----------------------------------------------------------------------------------
    total drift:                               -0.044205      0.146261     -0.026367
```

Its 60 atoms have −625.4774 eV, or −10.42462 eV each, and its largest force is 0.036 eV/Å. Those leftover forces are taken off the slab's, and the work that they do is added back to its energy, so that only the face moves the atoms.

The slab's point 1:

```
       N       E                     dE             d eps       ncg     rms          rms(c)
DAV:   1    -0.624865509883E+03   -0.62487E+03   -0.18794E+01 11460   0.261E+01    0.438E+00
DAV:   2    -0.650375695090E+03   -0.25510E+02   -0.80391E+01 13740   0.322E+01    0.161E+01
DAV:   3    -0.622938767436E+03    0.27437E+02   -0.24356E+02 13185   0.209E+01    0.263E+00
DAV:   4    -0.623529878721E+03   -0.59111E+00   -0.14901E+00 11385   0.744E+00    0.163E+00
DAV:   5    -0.623599234649E+03   -0.69356E-01   -0.54205E-01 11415   0.512E+00    0.757E-01
DAV:   6    -0.623581244510E+03    0.17990E-01   -0.11259E-01 10905   0.218E+00    0.525E-01
DAV:   7    -0.623544198154E+03    0.37046E-01   -0.21819E-02 12075   0.159E+00    0.382E-01
DAV:   8    -0.623518514660E+03    0.25683E-01   -0.11842E-01 13365   0.106E+00    0.343E-01
DAV:   9    -0.623519290877E+03   -0.77622E-03   -0.13190E-02 10725   0.594E-01    0.300E-01
DAV:  10    -0.623516632895E+03    0.26580E-02   -0.80330E-04 10755   0.220E-01    0.285E-01
DAV:  11    -0.623497303484E+03    0.19329E-01   -0.30197E-03 10755   0.973E-01    0.213E-01
DAV:  12    -0.623479294152E+03    0.18009E-01   -0.67924E-03 11730   0.105E+00    0.152E-01
DAV:  13    -0.623474678132E+03    0.46160E-02   -0.43092E-03 11385   0.256E-01    0.151E-01
DAV:  14    -0.623473929843E+03    0.74829E-03   -0.53797E-04 10065   0.686E-02    0.149E-01
DAV:  15    -0.623472084432E+03    0.18454E-02   -0.17457E-05  6090   0.865E-02    0.148E-01
DAV:  16    -0.623442866574E+03    0.29218E-01   -0.53709E-03 10440   0.104E+00    0.137E-01
DAV:  17    -0.623440590385E+03    0.22762E-02   -0.11756E-03 11685   0.192E-01    0.143E-01
DAV:  18    -0.623440321502E+03    0.26888E-03   -0.24035E-04  8580   0.136E-01    0.161E-01
DAV:  19    -0.623438262216E+03    0.20593E-02   -0.71173E-05  7800   0.288E-01    0.164E-01
DAV:  20    -0.623434296503E+03    0.39657E-02   -0.63265E-04  9765   0.688E-01    0.129E-01
DAV:  21    -0.623433975944E+03    0.32056E-03   -0.10328E-03 11655   0.114E-01    0.113E-01
DAV:  22    -0.623433996695E+03   -0.20752E-04   -0.72889E-05  8595   0.337E-02    0.112E-01
DAV:  23    -0.623433870743E+03    0.12595E-03   -0.53094E-06  5745   0.581E-02    0.107E-01
DAV:  24    -0.623432936504E+03    0.93424E-03   -0.22526E-04  8760   0.362E-01    0.114E-01
DAV:  25    -0.623432440411E+03    0.49609E-03   -0.29679E-04 10800   0.218E-01    0.131E-01
DAV:  26    -0.623431632381E+03    0.80803E-03   -0.16129E-04  9600   0.166E-01    0.122E-01
DAV:  27    -0.623429802057E+03    0.18303E-02   -0.46753E-04 11025   0.416E-01    0.111E-01
DAV:  28    -0.623429380456E+03    0.42160E-03   -0.55434E-04 10710   0.135E-01    0.104E-01
DAV:  29    -0.623429396517E+03   -0.16061E-04   -0.21427E-04  9555   0.565E-02    0.105E-01
DAV:  30    -0.623429388477E+03    0.80396E-05   -0.60444E-06  6150   0.142E-02
   1 F= -.62342939E+03 E0= -.62342937E+03  d E =-.300731E-04

  FREE ENERGIE OF THE ION-ELECTRON SYSTEM (eV)
  ---------------------------------------------------
  free  energy   TOTEN  =      -623.42938848 eV

  energy  without entropy=     -623.42935840  energy(sigma->0) =     -623.42937344

 dipolmoment           0.000000      0.000000     -0.148062 electrons x Angstroem

 POSITION                                       TOTAL-FORCE (eV/Angst)
 -----------------------------------------------------------------------------------
     -2.03628      3.55071      7.93507         0.007348     -0.005198     -0.107188
     -6.14505      3.55985     14.69924         0.006430     -0.016677      0.001963
     -2.04158      3.55985     14.69924        -0.002220     -0.012665      0.028124
     -6.14787      3.55822     21.97917        -0.004650     -0.014357     -0.040174
     -2.04440      3.55822     21.97917        -0.004955     -0.014188     -0.040379
      2.03058      3.54177     29.25326        -0.013900      0.017072     -0.052367
     -2.07289      3.54177     29.25326        -0.013888      0.017038     -0.052270
      2.03958      3.54697     36.53016        -0.000710      0.017266     -0.047965
     -2.06389      3.54697     36.53016        -0.002648      0.018339     -0.047058
     -0.00022      2.36920     44.05011        -0.000982     -0.000939     -0.094793
     -2.05219      5.92305     44.05011        -0.001469     -0.000308     -0.063227
     -0.01263      2.37423     50.78013        -0.008775      0.008565      0.144915
     -4.14016      4.76556     10.27164        -0.026951      0.024433     -0.110567
     -1.99676      1.15910     10.33993         0.006255      0.009873     -0.128636
     -4.08590      2.37014     12.39954         0.006845      0.000013     -0.030547
     -0.00450      2.38185     12.37574         0.014079     -0.005817     -0.040813
     -4.09502      4.74353     17.54916        -0.012500      0.016091     -0.080472
     -2.04305      1.18968     17.54916         0.002228      0.007557     -0.088687
     -4.09556      2.37389     19.67060         0.009003     -0.000849     -0.027385
      0.00792      2.37389     19.67060         0.009786     -0.001313     -0.033258
     -4.10392      4.73839     24.29468        -0.006045      0.004081     -0.007458
     -0.00045      4.73839     24.29468        -0.006122      0.004155     -0.007207
     -2.06370      5.91640     26.38384         0.005699     -0.012020     -0.013363
     -0.01173      2.36255     26.38384         0.005904     -0.012275     -0.013015
     -4.12356      4.72705     31.57865        -0.003809      0.002833     -0.018939
     -0.02009      4.72705     31.57865        -0.003599      0.002837     -0.019322
     -2.06791      5.91397     33.66429         0.007522     -0.009043     -0.034144
     -0.01594      2.36012     33.66429         0.007859     -0.009325     -0.034087
      2.04042      3.54745     39.54008         0.010204     -0.014049     -0.063778
     -2.06306      3.54745     39.54008         0.002583     -0.009625     -0.052542
     -4.10847      4.73576     41.86806         0.016250     -0.006539     -0.004171
     -0.00499      4.73576     41.86806         0.001646      0.001941      0.006985
     -0.00906      0.00649     46.32222         0.010658     -0.005399      0.017048
     -2.03430      3.54433     46.38367        -0.019209      0.012751     -0.024416
     -4.06771      4.71665     48.44136         0.022512     -0.011051      0.126318
     -2.09156      1.21094     48.38009         0.010611     -0.003549      0.107187
     -4.09774      4.74620     12.72204        -0.013467      0.000399      0.026283
     -2.04417      1.19043     12.80236         0.005515     -0.007735      0.028007
     -4.09566      4.74316     20.00834        -0.000932      0.000855      0.070827
     -2.04369      1.18931     20.00834        -0.004795      0.003117      0.068880
     -2.05224      5.92302     23.92032         0.008570     -0.002514      0.023834
     -0.00026      2.36917     23.92032         0.008752     -0.002640      0.022894
     -2.07193      5.91165     31.19814         0.009431      0.001173      0.048680
     -0.01996      2.35780     31.19814         0.009395      0.001208      0.048634
      2.04675      3.55111     42.01950         0.000554      0.008620      0.054734
     -2.05672      3.55111     42.01950        -0.006344      0.012636      0.032103
     -4.09741      4.73609     45.99145         0.019519     -0.012306      0.041580
     -2.05131      1.18503     45.91453        -0.010918      0.005928      0.032393
     -4.10042      2.37286      9.31494        -0.032995      0.030458      0.086025
      0.00569      2.37435      9.33148         0.050567     -0.022965      0.096320
     -4.09468      2.37440     16.56915        -0.030277      0.004016      0.051144
      0.00880      2.37440     16.56915        -0.013747     -0.005506      0.071017
     -4.11621      4.73129     27.35480         0.004442      0.004570      0.046341
     -0.01274      4.73129     27.35480         0.004649      0.004459      0.046194
     -4.11923      4.72955     34.63447        -0.015452     -0.008073      0.056407
     -0.01576      4.72955     34.63447        -0.015072     -0.008285      0.056997
     -2.06378      5.91636     38.55932         0.004506      0.002129      0.060310
     -0.01180      2.36251     38.55932         0.006646      0.000765      0.069977
     -4.10260      7.10616     49.40022         0.036740     -0.023249     -0.120118
     -2.04982      3.55618     49.37508        -0.056276      0.013284     -0.073774
 -----------------------------------------------------------------------------------
    total drift:                               -0.113722     -0.028868      0.120851
```

The slab's point 2:

```
       N       E                     dE             d eps       ncg     rms          rms(c)
DAV:   1    -0.621868671937E+03   -0.62187E+03   -0.70569E+02 12270   0.498E+01    0.155E+00
DAV:   2    -0.623377452506E+03   -0.15088E+01   -0.12377E+01 11505   0.961E+00    0.821E-01
DAV:   3    -0.623422402498E+03   -0.44950E-01   -0.39434E-01 12585   0.248E+00    0.639E-01
DAV:   4    -0.623422146711E+03    0.25579E-03   -0.17552E-02 11655   0.131E+00    0.438E-01
DAV:   5    -0.623423428993E+03   -0.12823E-02   -0.18531E-02 12135   0.213E+00    0.122E-01
DAV:   6    -0.623425281348E+03   -0.18524E-02   -0.19018E-02 12030   0.506E-01    0.108E-01
DAV:   7    -0.623425296208E+03   -0.14859E-04   -0.15733E-03 10380   0.210E-01    0.979E-02
DAV:   8    -0.623425259569E+03    0.36639E-04   -0.16378E-04  9600   0.138E-01    0.793E-02
DAV:   9    -0.623425347158E+03   -0.87588E-04   -0.84339E-04 10665   0.206E-01    0.418E-02
DAV:  10    -0.623425475620E+03   -0.12846E-03   -0.44909E-04 10710   0.209E-01    0.310E-02
DAV:  11    -0.623425592059E+03   -0.11644E-03   -0.13967E-04  9810   0.118E-01    0.245E-02
DAV:  12    -0.623425871055E+03   -0.27900E-03   -0.70188E-05  8160   0.786E-02    0.181E-02
DAV:  13    -0.623426503213E+03   -0.63216E-03   -0.12811E-04  7440   0.108E-01    0.135E-02
DAV:  14    -0.623427174916E+03   -0.67170E-03   -0.16921E-04  8145   0.109E-01    0.160E-02
DAV:  15    -0.623427813239E+03   -0.63832E-03   -0.15595E-04  8520   0.813E-02    0.101E-02
DAV:  16    -0.623428139946E+03   -0.32671E-03   -0.65465E-05  7470   0.744E-02    0.733E-03
DAV:  17    -0.623428348820E+03   -0.20887E-03   -0.33362E-05  7050   0.461E-02    0.682E-03
DAV:  18    -0.623428591458E+03   -0.24264E-03   -0.28350E-05  6450   0.326E-02    0.571E-03
DAV:  19    -0.623428686875E+03   -0.95417E-04   -0.65765E-06  6465   0.186E-02    0.490E-03
DAV:  20    -0.623428860304E+03   -0.17343E-03   -0.88782E-06  6255   0.276E-02    0.384E-03
DAV:  21    -0.623429103196E+03   -0.24289E-03   -0.14196E-05  6345   0.332E-02    0.266E-03
DAV:  22    -0.623429247233E+03   -0.14404E-03   -0.12031E-05  6210   0.220E-02    0.190E-03
DAV:  23    -0.623429323816E+03   -0.76584E-04   -0.79425E-06  6060   0.157E-02    0.183E-03
DAV:  24    -0.623429354096E+03   -0.30280E-04   -0.39296E-06  5865   0.147E-02    0.117E-03
DAV:  25    -0.623429383010E+03   -0.28914E-04   -0.44336E-06  5640   0.891E-03    0.843E-04
DAV:  26    -0.623429394516E+03   -0.11505E-04   -0.19946E-06  5910   0.892E-03
   1 F= -.62342939E+03 E0= -.62342939E+03  d E =-.415767E-07

  FREE ENERGIE OF THE ION-ELECTRON SYSTEM (eV)
  ---------------------------------------------------
  free  energy   TOTEN  =      -623.42939452 eV

  energy  without entropy=     -623.42939447  energy(sigma->0) =     -623.42939449

 dipolmoment           0.000000      0.000000     -0.114896 electrons x Angstroem
```

The slab's point 3, which is its lowest:

```
       N       E                     dE             d eps       ncg     rms          rms(c)
DAV:   1    -0.623114130486E+03   -0.62311E+03   -0.12679E+02 10920   0.159E+01    0.600E-01
DAV:   2    -0.623424455703E+03   -0.31033E+00   -0.19741E+00 10845   0.344E+00    0.309E-01
DAV:   3    -0.623431643920E+03   -0.71882E-02   -0.61147E-02 11115   0.831E-01    0.247E-01
DAV:   4    -0.623432524566E+03   -0.88065E-03   -0.36726E-03 11100   0.348E-01    0.163E-01
DAV:   5    -0.623433835525E+03   -0.13110E-02   -0.29016E-03 11415   0.354E-01    0.470E-02
DAV:   6    -0.623434124765E+03   -0.28924E-03   -0.11527E-03 11085   0.182E-01    0.318E-02
DAV:   7    -0.623434213346E+03   -0.88582E-04   -0.12554E-04 10005   0.850E-02    0.201E-02
DAV:   8    -0.623434297279E+03   -0.83932E-04   -0.86619E-05  9135   0.492E-02    0.104E-02
DAV:   9    -0.623434350038E+03   -0.52759E-04   -0.14975E-05  6465   0.225E-02    0.609E-03
DAV:  10    -0.623434396195E+03   -0.46157E-04   -0.11821E-05  5970   0.170E-02    0.360E-03
DAV:  11    -0.623434438768E+03   -0.42573E-04   -0.11841E-05  6060   0.131E-02    0.286E-03
DAV:  12    -0.623434462959E+03   -0.24192E-04   -0.55352E-06  5910   0.161E-02    0.221E-03
DAV:  13    -0.623434491772E+03   -0.28813E-04   -0.10368E-05  5865   0.105E-02    0.157E-03
DAV:  14    -0.623434504055E+03   -0.12283E-04   -0.32823E-06  6075   0.856E-03
   1 F= -.62343450E+03 E0= -.62343450E+03  d E =-.136087E-07

  FREE ENERGIE OF THE ION-ELECTRON SYSTEM (eV)
  ---------------------------------------------------
  free  energy   TOTEN  =      -623.43450405 eV

  energy  without entropy=     -623.43450404  energy(sigma->0) =     -623.43450405

 dipolmoment           0.000000      0.000000     -0.125289 electrons x Angstroem

 POSITION                                       TOTAL-FORCE (eV/Angst)
 -----------------------------------------------------------------------------------
     -2.01587      3.59288      7.88076         0.001034      0.012119      0.019792
     -6.14505      3.55985     14.69924         0.023683     -0.009674     -0.023877
     -2.04158      3.55985     14.69924         0.006157      0.002986     -0.006820
     -6.14787      3.55822     21.97917        -0.004471     -0.015016     -0.032537
     -2.04440      3.55822     21.97917        -0.004785     -0.014844     -0.032587
      2.03058      3.54177     29.25326        -0.013735      0.016427     -0.044402
     -2.07289      3.54177     29.25326        -0.013716      0.016438     -0.044400
      2.03958      3.54697     36.53016        -0.000495      0.016683     -0.036110
     -2.06389      3.54697     36.53016        -0.002203      0.017681     -0.035586
     -0.00022      2.36920     44.05011         0.013702     -0.019412     -0.032916
     -2.05219      5.92305     44.05011        -0.006442     -0.006029     -0.010036
      0.04175      2.30059     50.86018        -0.017886      0.016471     -0.003158
     -4.12579      4.81883     10.24388         0.017940     -0.013982     -0.024238
     -1.94728      1.20262     10.30730         0.007265     -0.011521     -0.042125
     -4.07099      2.38713     12.38317         0.010303     -0.006163     -0.006460
      0.01739      2.39953     12.40075         0.005366     -0.008078     -0.009323
     -4.09502      4.74353     17.54916        -0.011263      0.015088     -0.061273
     -2.04305      1.18968     17.54916         0.002301      0.006994     -0.068840
     -4.09556      2.37389     19.67060         0.009766     -0.001922     -0.022532
      0.00792      2.37389     19.67060         0.010603     -0.002398     -0.028542
     -4.10392      4.73839     24.29468        -0.005891      0.003425     -0.009585
     -0.00045      4.73839     24.29468        -0.006122      0.003570     -0.009627
     -2.06370      5.91640     26.38384         0.006065     -0.012872     -0.009921
     -0.01173      2.36255     26.38384         0.006135     -0.012917     -0.009721
     -4.12356      4.72705     31.57865        -0.003376      0.002078     -0.021068
     -0.02009      4.72705     31.57865        -0.003342      0.002037     -0.021177
     -2.06791      5.91397     33.66429         0.007559     -0.009762     -0.031025
     -0.01594      2.36012     33.66429         0.007884     -0.009955     -0.031212
      2.04042      3.54745     39.54008         0.011154     -0.015552     -0.055143
     -2.06306      3.54745     39.54008         0.002614     -0.010695     -0.046805
     -4.10847      4.73576     41.86806         0.015456     -0.006923     -0.010054
     -0.00499      4.73576     41.86806         0.004251     -0.000447      0.003535
     -4.10310      7.09720     46.37569        -0.007795     -0.002710     -0.009876
     -2.03343      3.53059     46.36071        -0.006975     -0.000676     -0.007811
     -4.01208      4.64909     48.49665        -0.000228      0.002485      0.001883
     -0.02738      4.71392     48.43568        -0.001439     -0.003433      0.013677
     -4.07975      4.76161     12.69849        -0.005571     -0.000213      0.041921
     -2.02584      1.20913     12.77400        -0.010285      0.001456      0.029946
     -4.09566      4.74316     20.00834        -0.001000      0.000431      0.062195
     -2.04369      1.18931     20.00834        -0.004667      0.002689      0.060623
     -2.05224      5.92302     23.92032         0.009136     -0.003364      0.019810
     -0.00026      2.36917     23.92032         0.009202     -0.003393      0.019336
     -2.07193      5.91165     31.19814         0.009827      0.000449      0.040754
     -0.01996      2.35780     31.19814         0.009731      0.000506      0.040736
      2.04675      3.55111     42.01950         0.000864      0.007642      0.056550
     -2.05672      3.55111     42.01950        -0.005533      0.011143      0.039647
     -4.09421      4.72199     46.04124         0.021047     -0.004398     -0.002769
      0.00846      4.72082     45.96462         0.005679     -0.000513      0.005523
     -4.06384      2.41234      9.31722        -0.012639      0.014850      0.001245
      0.04334      2.42602      9.29203        -0.015658     -0.000907      0.034741
     -4.09468      2.37440     16.56915        -0.027895      0.004118      0.044492
      0.00880      2.37440     16.56915        -0.012760     -0.003503      0.063792
     -4.11621      4.73129     27.35480         0.004826      0.003831      0.033108
     -0.01274      4.73129     27.35480         0.004916      0.003780      0.032946
     -4.11923      4.72955     34.63447        -0.015181     -0.008780      0.039371
     -0.01576      4.72955     34.63447        -0.014849     -0.008967      0.039880
     -2.06378      5.91636     38.55932         0.005201      0.000768      0.045688
     -0.01180      2.36251     38.55932         0.006952     -0.000219      0.053568
     -4.06891      7.04497     49.42526        -0.002190      0.013473      0.003630
     -2.01659      3.48623     49.44685        -0.018227      0.029618     -0.006831
 -----------------------------------------------------------------------------------
    total drift:                               -0.129717      0.013879      0.005273
```

The whole job in r²SCAN+rVV10, with the crystal's run, took 155 minutes on a machine with 60 CPU cores. For each point the relaxation's driver returned the following. Its force is the largest on a free atom, after the crystal's are taken off.

| Point | Energy (eV) | Work added back (eV) | Largest force (eV/Å) | Surface energy (J/m²) | Expected further fall (J/m²) | Electronic cycles |
| --- | --- | --- | --- | --- | --- | --- |
| 1 | −623.4294 | −0.0004 | 0.144 | 0.5624 | 0.0076 | 30 |
| 2 | −623.4294 | −0.0037 | 0.080 | 0.5615 | 0.0019 | 26 |
| 3 | −623.4345 | −0.0054 | 0.034 | 0.5596 | 0.0005 | 14 |

At the lowest point, γ = (E_slab + W − N e_crystal)/2A = (−623.4345 + (−0.0054) − 60 × (−10.42462))/(2 × 29.17) = 0.03493 eV/Å², or 0.560 J/m². PET-MAD gave 0.600. The largest force on a held atom is 0.07 eV/Å. The relaxation ends here, since the forces on free atoms are under 0.04 eV/Å.

To test the thickness, the same cut is relaxed in PET-MAD with more repeats and a deeper skin of free atoms, in the cut's own symmetry. It returned:

| Atoms | Thickness (Å) | Energy (eV) | Crystal's energy per atom (eV) | γ (J/m²) |
| --- | --- | --- | --- | --- |
| 60 | 43.92 | −207.3251 | −3.491835 | 0.6001 |
| 120 | 87.84 | −416.8576 | −3.491835 | 0.5940 |
| 180 | 131.76 | −626.3897 | −3.491835 | 0.5879 |

The last repeat changes γ about as much as the one before, or more, so this test hasn't settled. The freed atoms may be relaxing as they would in the crystal, and not because of the face.

Once relaxed it has Na outermost. The atom that moved most is Na 12, by 0.48 Å. The atoms are numbered in the order of VASP's output. In the table x and y lie in the face and z is the height above the slab's middle, all in Å. The move is from the atom's place in the crystal, and a positive outward move is away from the middle. Neighbours are counted out to the bonds' cutoffs.

| Atom | x | y | z | Move | Outward | Neighbours in the crystal, as cut and relaxed |
| --- | --- | --- | --- | --- | --- | --- |
| Na 1 | −2.016 | 3.593 | −21.489 | 0.473 | −0.471 | 6, 3, 3 |
| Na 2 | −6.145 | 3.560 | −14.670 | held |  | 6, 6, 6 |
| Na 3 | −2.042 | 3.560 | −14.670 | held |  | 6, 6, 6 |
| Na 4 | −6.148 | 3.558 | −7.390 | held |  | 6, 6, 6 |
| Na 5 | −2.044 | 3.558 | −7.390 | held |  | 6, 6, 6 |
| Na 6 | 2.031 | 3.542 | −0.116 | held |  | 6, 6, 6 |
| Na 7 | −2.073 | 3.542 | −0.116 | held |  | 6, 6, 6 |
| Na 8 | 2.040 | 3.547 | 7.161 | held |  | 6, 6, 6 |
| Na 9 | −2.064 | 3.547 | 7.161 | held |  | 6, 6, 6 |
| Na 10 | 0.000 | 2.369 | 14.680 | held |  | 6, 6, 6 |
| Na 11 | −2.052 | 5.923 | 14.680 | held |  | 6, 6, 6 |
| Na 12 | 0.042 | 2.301 | 21.491 | 0.476 | −0.469 | 6, 3, 3 |
| Zn 13 | −4.126 | 4.819 | −19.126 | 0.084 | +0.020 | 4, 4, 4 |
| Zn 14 | −1.947 | 1.203 | −19.062 | 0.107 | −0.043 | 4, 4, 4 |
| Zn 15 | −4.071 | 2.387 | −16.986 | 0.026 | −0.001 | 4, 4, 4 |
| Zn 16 | 0.017 | 2.400 | −16.969 | 0.032 | −0.018 | 4, 4, 4 |
| Zn 17 | −4.095 | 4.744 | −11.820 | held |  | 4, 4, 4 |
| Zn 18 | −2.043 | 1.190 | −11.820 | held |  | 4, 4, 4 |
| Zn 19 | −4.096 | 2.374 | −9.699 | held |  | 4, 4, 4 |
| Zn 20 | 0.008 | 2.374 | −9.699 | held |  | 4, 4, 4 |
| Zn 21 | −4.104 | 4.738 | −5.075 | held |  | 4, 4, 4 |
| Zn 22 | 0.000 | 4.738 | −5.075 | held |  | 4, 4, 4 |
| Zn 23 | −2.064 | 5.916 | −2.986 | held |  | 4, 4, 4 |
| Zn 24 | −0.012 | 2.363 | −2.986 | held |  | 4, 4, 4 |
| Zn 25 | −4.124 | 4.727 | 2.209 | held |  | 4, 4, 4 |
| Zn 26 | −0.020 | 4.727 | 2.209 | held |  | 4, 4, 4 |
| Zn 27 | −2.068 | 5.914 | 4.295 | held |  | 4, 4, 4 |
| Zn 28 | −0.016 | 2.360 | 4.295 | held |  | 4, 4, 4 |
| Zn 29 | 2.040 | 3.547 | 10.170 | held |  | 4, 4, 4 |
| Zn 30 | −2.063 | 3.547 | 10.170 | held |  | 4, 4, 4 |
| Zn 31 | −4.108 | 4.736 | 12.498 | held |  | 3, 3, 3 |
| Zn 32 | −0.005 | 4.736 | 12.498 | held |  | 3, 3, 3 |
| Zn 33 | 0.001 | −0.011 | 17.006 | 0.012 | +0.005 | 4, 4, 4 |
| Zn 34 | −2.033 | 3.531 | 16.991 | 0.031 | −0.010 | 4, 4, 4 |
| Zn 35 | −4.012 | 4.649 | 19.127 | 0.133 | +0.037 | 4, 4, 4 |
| Zn 36 | −2.079 | 1.160 | 19.066 | 0.045 | −0.024 | 4, 4, 4 |
| As 37 | −4.080 | 4.762 | −16.671 | 0.034 | +0.025 | 7, 7, 7 |
| As 38 | −2.026 | 1.209 | −16.596 | 0.057 | −0.051 | 7, 7, 7 |
| As 39 | −4.096 | 4.743 | −9.361 | held |  | 7, 7, 7 |
| As 40 | −2.044 | 1.189 | −9.361 | held |  | 7, 7, 7 |
| As 41 | −2.052 | 5.923 | −5.449 | held |  | 7, 7, 7 |
| As 42 | 0.000 | 2.369 | −5.449 | held |  | 7, 7, 7 |
| As 43 | −2.072 | 5.912 | 1.828 | held |  | 7, 7, 7 |
| As 44 | −0.020 | 2.358 | 1.828 | held |  | 7, 7, 7 |
| As 45 | 2.047 | 3.551 | 12.650 | held |  | 7, 7, 7 |
| As 46 | −2.057 | 3.551 | 12.650 | held |  | 7, 7, 7 |
| As 47 | −4.094 | 4.722 | 16.672 | 0.050 | +0.046 | 7, 7, 7 |
| As 48 | 0.008 | 4.721 | 16.595 | 0.037 | −0.031 | 7, 7, 7 |
| Se 49 | −4.064 | 2.412 | −20.052 | 0.062 | −0.035 | 7, 6, 6 |
| Se 50 | 0.043 | 2.426 | −20.078 | 0.065 | −0.010 | 7, 5, 5 |
| Se 51 | −4.095 | 2.374 | −12.800 | held |  | 7, 7, 7 |
| Se 52 | 0.009 | 2.374 | −12.800 | held |  | 7, 7, 7 |
| Se 53 | −4.116 | 4.731 | −2.015 | held |  | 7, 7, 7 |
| Se 54 | −0.013 | 4.731 | −2.015 | held |  | 7, 7, 7 |
| Se 55 | −4.119 | 4.730 | 5.265 | held |  | 7, 7, 7 |
| Se 56 | −0.016 | 4.730 | 5.265 | held |  | 7, 7, 7 |
| Se 57 | −2.064 | 5.916 | 9.190 | held |  | 6, 6, 6 |
| Se 58 | −0.012 | 2.363 | 9.190 | held |  | 6, 6, 6 |
| Se 59 | −6.120 | 3.491 | 20.056 | 0.072 | −0.006 | 7, 6, 6 |
| Se 60 | −2.017 | 3.486 | 20.077 | 0.078 | +0.015 | 7, 5, 5 |

These are the cut slab's bonds that have an atom within 2 Å of the outermost ones, with the same pairs of atoms after relaxing.

| Bond | Count | Mean and range as cut (Å) | Relaxed (Å) |
| --- | --- | --- | --- |
| Na–Se | 6 | 3.028 (3.02 to 3.04) | 2.765 (2.76 to 2.77) |
| Zn–Se | 16 | 2.692 (2.56 to 3.10) | 2.690 (2.49 to 3.11) |

#### F2-32

It stands for 14% of the weight, and its R3m cell has a = 4.097, b = 4.097 and c = 131.111 Å, α = 90.0°, β = 90.0° and γ = 120.0°. In PET-MAD its faces have (001) 0.608, (110) 0.673, (1 1 27) 0.722, (1 0 13) 0.746, (1 0 10) 0.765, (101) 0.800, (1 1 54) 0.806, (107) 0.818, (104) 0.850, (012) 0.873, (0 1 11) 0.897, (1 0 37) 0.906, (015) 0.922 and (018) 0.951 J/m².

##### The (001) face of F2-32

The slab has 60 atoms in 1 repeat of the crystal, and as cut is 43.7 Å thick between its outermost atoms, with 14.8 Å of vacuum. Its surface cell is 4.097 by 7.096 Å at 90.0°, with an area of 29.07 Å², and its k-mesh is 6×4×1. The cut breaks 6 Na–Se bonds in each surface cell. For speed the projectors are applied in real space, here and in the crystal's run. The cell is twice the face's smallest, so that a plane of atoms can be shared between the two sides. Its two sides differ, so a dipole correction is applied, and the energy is the mean of the two. The 42 atoms nearest the middle are held.

The crystal itself is calculated first, in a cell with the same surface vectors and a 6×4×1 mesh, so that errors of the mesh cancel. VASP printed:

```
  FREE ENERGIE OF THE ION-ELECTRON SYSTEM (eV)
  ---------------------------------------------------
  free  energy   TOTEN  =      -625.51933729 eV

  energy  without entropy=     -625.51933729  energy(sigma->0) =     -625.51933729

 POSITION                                       TOTAL-FORCE (eV/Angst)
 -----------------------------------------------------------------------------------
     -2.04831      5.91296     40.36582        -0.009501      0.005485     -0.000341
     -2.04831      5.91296     33.12272        -0.010540      0.006085      0.008877
     -2.04831      5.91296     11.39652        -0.006073      0.003506     -0.011599
     -2.04831      5.91296      4.14971        -0.006259      0.003613     -0.003677
     -2.04831      5.91296     25.88639        -0.009727      0.005616      0.012256
     -2.04831      5.91296     18.64098        -0.005237      0.003024     -0.001344
     -0.00000      2.36518     40.36582        -0.009501      0.005485     -0.000341
     -0.00000      2.36518     33.12272        -0.010540      0.006085      0.008877
      0.00000      2.36518     11.39652        -0.006073      0.003506     -0.011599
      0.00000      2.36518      4.14971        -0.006259      0.003613     -0.003677
      0.00000      2.36518     25.88639        -0.009727      0.005616      0.012256
      0.00000      2.36519     18.64098        -0.005237      0.003024     -0.001344
     -2.04831      5.91296      1.15522        -0.005110      0.002950      0.013705
     -4.09662      4.73037     42.54847         0.000315     -0.000182      0.013209
     -2.04831      3.54778     37.53509         0.001496     -0.000864      0.015989
     -4.09662      4.73037     35.42813        -0.000310      0.000179     -0.010529
     -2.04831      3.54777     15.80811        -0.000987      0.000570      0.013711
     -4.09662      4.73037     13.70487        -0.000126      0.000073      0.006063
     -2.04831      3.54777      8.56002        -0.000887      0.000512      0.015706
     -4.09662      4.73037      6.45705        -0.001548      0.000893     -0.006525
     -2.04831      3.54778     30.81355        -0.001814      0.001047      0.000607
     -4.09662      4.73037     28.74344        -0.001011      0.000584     -0.014741
     -2.04831      3.54778     23.05523        -0.000232      0.000134      0.017328
     -4.09662      4.73037     20.94757        -0.000901      0.000520      0.007980
     -0.00000      2.36518      1.15522        -0.005110      0.002950      0.013705
      0.00000      4.73037     42.54847         0.000315     -0.000182      0.013209
      2.04831      3.54778     37.53509         0.001496     -0.000864      0.015989
     -0.00000      4.73037     35.42813        -0.000310      0.000179     -0.010529
      2.04831      3.54777     15.80811        -0.000987      0.000570      0.013711
     -0.00000      4.73037     13.70487        -0.000126      0.000073      0.006063
      2.04831      3.54777      8.56002        -0.000887      0.000512      0.015706
      0.00000      4.73037      6.45705        -0.001548      0.000893     -0.006525
      2.04831      3.54778     30.81355        -0.001814      0.001047      0.000607
     -0.00000      4.73037     28.74344        -0.001011      0.000584     -0.014741
      2.04831      3.54778     23.05523        -0.000232      0.000134      0.017328
      0.00000      4.73037     20.94757        -0.000901      0.000520      0.007980
     -2.04831      3.54777     42.38419         0.005969     -0.003446     -0.011981
     -2.04831      3.54778     35.07925         0.000704     -0.000407     -0.015739
     -2.04831      3.54778     13.35165         0.002393     -0.001382     -0.005730
     -2.04831      3.54777      6.10335         0.003521     -0.002033     -0.005680
     -4.09662      4.73037     31.20457        -0.002260      0.001305      0.000639
     -2.04831      3.54777     20.59952         0.000569     -0.000329     -0.019466
      2.04831      3.54777     42.38419         0.005969     -0.003446     -0.011981
      2.04831      3.54778     35.07925         0.000704     -0.000407     -0.015739
      2.04831      3.54778     13.35165         0.002393     -0.001382     -0.005730
      2.04831      3.54777      6.10335         0.003521     -0.002033     -0.005680
      0.00000      4.73037     31.20457        -0.002260      0.001305      0.000639
      2.04831      3.54777     20.59952         0.000569     -0.000329     -0.019466
     -4.09662      4.73037      2.13807         0.003203     -0.001849     -0.004676
     -4.09662      4.73037     38.51519         0.008661     -0.005000     -0.009476
     -4.09662      4.73037     16.78860         0.011898     -0.006869      0.006290
     -4.09662      4.73037      9.54078         0.013843     -0.007992      0.006952
     -2.04831      3.54778     27.77308        -0.006860      0.003960     -0.013152
     -4.09662      4.73037     24.03742         0.016810     -0.009705     -0.004658
      0.00000      4.73037      2.13807         0.003203     -0.001849     -0.004676
      0.00000      4.73037     38.51519         0.008661     -0.005000     -0.009476
     -0.00000      4.73037     16.78860         0.011898     -0.006869      0.006290
     -0.00000      4.73037      9.54078         0.013843     -0.007992      0.006952
      2.04831      3.54778     27.77308        -0.006860      0.003960     -0.013152
      0.00000      4.73037     24.03742         0.016810     -0.009705     -0.004658
 -----------------------------------------------------------------------------------
    total drift:                               -0.067025      0.052251      0.081603
```

Its 60 atoms have −625.5193 eV, or −10.42532 eV each, and its largest force is 0.020 eV/Å. Those leftover forces are taken off the slab's, and the work that they do is added back to its energy, so that only the face moves the atoms.

The slab's point 1:

```
       N       E                     dE             d eps       ncg     rms          rms(c)
DAV:   1    -0.626271655113E+03   -0.62627E+03   -0.29992E+01 13740   0.272E+01    0.475E+00
DAV:   2    -0.747982084812E+03   -0.12171E+03   -0.22343E+02 16890   0.451E+01    0.299E+01
DAV:   3    -0.622814998885E+03    0.12517E+03   -0.37466E+02 16185   0.380E+01    0.272E+00
DAV:   4    -0.623717003908E+03   -0.90201E+00   -0.37744E+00 13710   0.792E+00    0.186E+00
DAV:   5    -0.623869315712E+03   -0.15231E+00   -0.17007E+00 14580   0.577E+00    0.115E+00
DAV:   6    -0.623714905637E+03    0.15441E+00   -0.67889E-01 13785   0.373E+00    0.685E-01
DAV:   7    -0.623692424670E+03    0.22481E-01   -0.52632E-02 14085   0.147E+00    0.549E-01
DAV:   8    -0.623649706197E+03    0.42718E-01   -0.76548E-02 15840   0.129E+00    0.427E-01
DAV:   9    -0.623631981286E+03    0.17725E-01   -0.84671E-03 14670   0.149E+00    0.376E-01
DAV:  10    -0.623614808300E+03    0.17173E-01   -0.90486E-03 13605   0.562E-01    0.327E-01
DAV:  11    -0.623584143223E+03    0.30665E-01   -0.32572E-03 15150   0.845E-01    0.282E-01
DAV:  12    -0.623539001751E+03    0.45141E-01   -0.15649E-02 15150   0.161E+00    0.238E-01
DAV:  13    -0.623528166179E+03    0.10836E-01   -0.70733E-03 14445   0.474E-01    0.229E-01
DAV:  14    -0.623529678458E+03   -0.15123E-02   -0.17114E-03 11970   0.150E-01    0.231E-01
DAV:  15    -0.623529415517E+03    0.26294E-03   -0.75413E-05  9225   0.520E-02    0.230E-01
DAV:  16    -0.623523913096E+03    0.55024E-02   -0.26189E-03 12105   0.200E-01    0.223E-01
DAV:  17    -0.623520972639E+03    0.29405E-02   -0.46813E-04 12195   0.178E-01    0.208E-01
DAV:  18    -0.623509358159E+03    0.11614E-01   -0.18911E-03 12705   0.831E-01    0.185E-01
DAV:  19    -0.623490717839E+03    0.18640E-01   -0.99061E-03 13485   0.167E+00    0.166E-01
DAV:  20    -0.623487590500E+03    0.31273E-02   -0.51632E-03 14610   0.500E-01    0.156E-01
DAV:  21    -0.623487781867E+03   -0.19137E-03   -0.12799E-03 13110   0.181E-01    0.145E-01
DAV:  22    -0.623481682717E+03    0.60991E-02   -0.10117E-03 12240   0.381E-01    0.120E-01
DAV:  23    -0.623473750247E+03    0.79325E-02   -0.23177E-03 13110   0.544E-01    0.929E-02
DAV:  24    -0.623469569057E+03    0.41812E-02   -0.49359E-03 13695   0.355E-01    0.815E-02
DAV:  25    -0.623468885646E+03    0.68341E-03   -0.50568E-04 11625   0.106E-01    0.830E-02
DAV:  26    -0.623468884779E+03    0.86661E-06   -0.83000E-05  9600   0.395E-02
   1 F= -.62346888E+03 E0= -.62346797E+03  d E =-.183868E-02

  FREE ENERGIE OF THE ION-ELECTRON SYSTEM (eV)
  ---------------------------------------------------
  free  energy   TOTEN  =      -623.46888478 eV

  energy  without entropy=     -623.46704610  energy(sigma->0) =     -623.46796544

 dipolmoment           0.000000      0.000000      0.167339 electrons x Angstroem

 POSITION                                       TOTAL-FORCE (eV/Angst)
 -----------------------------------------------------------------------------------
     -0.01985      2.37664      7.90526        -0.001264      0.000730     -0.150146
     -2.04831      5.91296     14.64633         0.001141     -0.000659      0.032420
     -0.00000      2.36518     14.64633         0.002414     -0.001394      0.063590
     -2.04831      5.91296     21.88943        -0.001640      0.000947      0.063351
     -0.00000      2.36518     21.88943        -0.001395      0.000805      0.063216
     -2.04831      3.54778     29.37700         0.001602     -0.000925      0.051637
      2.04831      3.54778     29.37700         0.001649     -0.000952      0.051749
     -2.04831      3.54777     36.62382        -0.000221      0.000127      0.044836
     -4.09662      7.09555     36.62382         0.000018     -0.000010      0.044804
     -2.04831      3.54778     43.86827        -0.005466      0.003156     -0.011608
      2.04831      3.54778     43.86827         0.000527     -0.000304      0.013597
     -2.03944      3.54265     50.63964         0.001929     -0.001113      0.166393
     -4.06456      4.71186     10.25273         0.019831     -0.011449     -0.086297
     -0.04150      4.75433     10.31756         0.004721     -0.002725     -0.091479
     -2.03201      3.53836     12.31450        -0.006739      0.003891      0.009277
      2.03886      3.55323     12.37866         0.005919     -0.003418     -0.028858
     -4.09662      4.73037     16.95174         0.010806     -0.006239      0.013164
     -0.00000      4.73037     16.95174        -0.003414      0.001971      0.001084
     -2.04831      3.54778     19.05869        -0.008449      0.004878      0.040042
      2.04831      3.54778     19.05869        -0.004509      0.002603      0.051801
     -4.09662      4.73037     24.07208         0.002021     -0.001167      0.003530
      0.00000      4.73037     24.07208         0.002234     -0.001290      0.003478
     -2.04831      3.54778     26.38251         0.007572     -0.004372      0.059132
      2.04831      3.54778     26.38251         0.007560     -0.004365      0.058813
     -2.04831      5.91296     31.68434         0.003633     -0.002097      0.008377
     -0.00000      2.36518     31.68434         0.003631     -0.002097      0.008078
     -0.00000      4.73037     33.78732        -0.007104      0.004102      0.050916
     -4.09662      4.73037     33.78732        -0.006807      0.003930      0.050760
     -2.04831      5.91296     38.93216         0.003540     -0.002044      0.032626
     -0.00000      2.36518     38.93216         0.004082     -0.002357      0.039216
     -0.00000      4.73037     41.03540         0.001424     -0.000822      0.066967
     -4.09662      4.73037     41.03540        -0.013630      0.007869      0.059043
     -2.03937      5.90780     46.16855        -0.004636      0.002677      0.033066
     -0.01312      2.37276     46.19065         0.015602     -0.009008      0.040469
      0.05302      4.69975     48.24451        -0.000293      0.000169      0.092714
     -4.13952      4.75513     48.30344        -0.026082      0.015058      0.087892
     -4.09103      4.72714     12.70538         0.009894     -0.005712     -0.021480
     -0.00050      4.73066     12.78399        -0.014353      0.008287     -0.018925
     -2.04831      3.54778     16.60285        -0.000876      0.000506     -0.023050
      2.04831      3.54778     16.60285         0.003637     -0.002100     -0.044503
     -2.04831      3.54778     23.90779        -0.000912      0.000527     -0.062288
      2.04831      3.54778     23.90779        -0.000744      0.000429     -0.061616
      0.00000      4.73037     31.33065         0.002560     -0.001478     -0.053280
     -4.09662      4.73037     31.33065         0.002479     -0.001432     -0.053258
      0.00000      4.73037     38.57895        -0.001124      0.000649     -0.053040
     -4.09662      4.73037     38.57895         0.002790     -0.001611     -0.054408
     -0.00062      4.73073     45.77777         0.007671     -0.004429     -0.032063
     -4.09977      4.73218     45.85034        -0.009519      0.005496     -0.031767
     -2.04980      3.54863      9.32039        -0.058641      0.033856      0.099203
      2.04535      3.54948      9.29218         0.040104     -0.023154      0.131081
     -4.09662      4.73037     20.03879        -0.003594      0.002075     -0.064890
      0.00000      4.73037     20.03879         0.003181     -0.001836     -0.067579
     -2.04831      5.91296     27.36537         0.001972     -0.001139     -0.065531
      0.00000      2.36518     27.36537         0.001817     -0.001049     -0.065466
     -2.04831      5.91296     34.76807        -0.000414      0.000239     -0.054959
     -0.00000      2.36518     34.76807        -0.000347      0.000201     -0.054469
     -2.04831      5.91296     42.01589        -0.007418      0.004283     -0.026129
     -0.00000      2.36518     42.01589         0.007551     -0.004360     -0.045907
     -2.05076      5.91438     49.26110        -0.033518      0.019351     -0.186328
      0.00250      2.36374     49.25578         0.037599     -0.021708     -0.126998
 -----------------------------------------------------------------------------------
    total drift:                               -0.058047      0.042782     -0.105668
```

The slab's point 2:

```
       N       E                     dE             d eps       ncg     rms          rms(c)
DAV:   1    -0.622954170489E+03   -0.62295E+03   -0.18362E+02 13035   0.190E+01    0.769E-01
DAV:   2    -0.623453550627E+03   -0.49938E+00   -0.42446E+00 13740   0.606E+00    0.409E-01
DAV:   3    -0.623469656658E+03   -0.16106E-01   -0.17925E-01 14295   0.156E+00    0.331E-01
DAV:   4    -0.623467092683E+03    0.25640E-02   -0.91587E-03 14910   0.658E-01    0.245E-01
DAV:   5    -0.623464165953E+03    0.29267E-02   -0.73567E-03 15075   0.142E+00    0.992E-02
DAV:   6    -0.623465075451E+03   -0.90950E-03   -0.88649E-03 14205   0.715E-01    0.915E-02
DAV:   7    -0.623465034218E+03    0.41233E-04   -0.19032E-03 12825   0.202E-01    0.729E-02
DAV:   8    -0.623464820996E+03    0.21322E-03   -0.45286E-04 12975   0.165E-01    0.424E-02
DAV:   9    -0.623464512641E+03    0.30836E-03   -0.25387E-04 12915   0.217E-01    0.305E-02
DAV:  10    -0.623464386444E+03    0.12620E-03   -0.15561E-04 10770   0.236E-01    0.235E-02
DAV:  11    -0.623464756378E+03   -0.36993E-03   -0.49227E-04 11355   0.170E-01    0.227E-02
DAV:  12    -0.623465191418E+03   -0.43504E-03   -0.20353E-04 11655   0.205E-01    0.201E-02
DAV:  13    -0.623465399851E+03   -0.20843E-03   -0.67858E-05  9375   0.131E-01    0.155E-02
DAV:  14    -0.623466074384E+03   -0.67453E-03   -0.18505E-04  8940   0.109E-01    0.118E-02
DAV:  15    -0.623466655195E+03   -0.58081E-03   -0.26654E-04 10200   0.559E-02    0.949E-03
DAV:  16    -0.623466978845E+03   -0.32365E-03   -0.24730E-05  7770   0.461E-02    0.722E-03
DAV:  17    -0.623467327497E+03   -0.34865E-03   -0.14088E-04  7575   0.721E-02    0.639E-03
DAV:  18    -0.623467623802E+03   -0.29631E-03   -0.31938E-05  8280   0.515E-02    0.600E-03
DAV:  19    -0.623467892466E+03   -0.26866E-03   -0.34250E-05  8040   0.378E-02    0.602E-03
DAV:  20    -0.623468074310E+03   -0.18184E-03   -0.13212E-05  7515   0.344E-02    0.435E-03
DAV:  21    -0.623468289727E+03   -0.21542E-03   -0.21729E-05  7500   0.222E-02    0.323E-03
DAV:  22    -0.623468498841E+03   -0.20911E-03   -0.18142E-05  7170   0.243E-02    0.233E-03
DAV:  23    -0.623468599879E+03   -0.10104E-03   -0.71558E-06  7095   0.300E-02    0.169E-03
DAV:  24    -0.623468650436E+03   -0.50557E-04   -0.14123E-05  7380   0.175E-02    0.135E-03
DAV:  25    -0.623468661418E+03   -0.10982E-04   -0.33706E-06  7485   0.118E-02
   1 F= -.62346866E+03 E0= -.62346848E+03  d E =-.363797E-03

  FREE ENERGIE OF THE ION-ELECTRON SYSTEM (eV)
  ---------------------------------------------------
  free  energy   TOTEN  =      -623.46866142 eV

  energy  without entropy=     -623.46829762  energy(sigma->0) =     -623.46847952

 dipolmoment           0.000000      0.000000      0.126542 electrons x Angstroem
```

The slab's point 3, which is its lowest:

```
       N       E                     dE             d eps       ncg     rms          rms(c)
DAV:   1    -0.623363002511E+03   -0.62336E+03   -0.31722E+01 12630   0.753E+00    0.381E-01
DAV:   2    -0.623470292610E+03   -0.10729E+00   -0.74601E-01 12435   0.198E+00    0.183E-01
DAV:   3    -0.623472176296E+03   -0.18837E-02   -0.21747E-02 14295   0.512E-01    0.146E-01
DAV:   4    -0.623471525277E+03    0.65102E-03   -0.13784E-03 15510   0.376E-01    0.783E-02
DAV:   5    -0.623471485944E+03    0.39334E-04   -0.16121E-03 14160   0.372E-01    0.386E-02
DAV:   6    -0.623471608458E+03   -0.12251E-03   -0.12580E-03 12840   0.109E-01    0.358E-02
DAV:   7    -0.623471607838E+03    0.61990E-06   -0.37085E-05  9495   0.289E-02
   1 F= -.62347161E+03 E0= -.62347148E+03  d E =-.263297E-03

  FREE ENERGIE OF THE ION-ELECTRON SYSTEM (eV)
  ---------------------------------------------------
  free  energy   TOTEN  =      -623.47160784 eV

  energy  without entropy=     -623.47134454  energy(sigma->0) =     -623.47147619

 dipolmoment           0.000000      0.000000      0.141303 electrons x Angstroem

 POSITION                                       TOTAL-FORCE (eV/Angst)
 -----------------------------------------------------------------------------------
      0.02166      2.35268      7.84102        -0.020035      0.011567      0.012807
     -2.04831      5.91296     14.64633        -0.002680      0.001547      0.009099
     -0.00000      2.36518     14.64633         0.015794     -0.009119      0.029662
     -2.04831      5.91296     21.88943        -0.001795      0.001037      0.049253
     -0.00000      2.36518     21.88943        -0.001406      0.000812      0.048947
     -2.04831      3.54778     29.37700         0.001509     -0.000871      0.030398
      2.04831      3.54778     29.37700         0.001493     -0.000862      0.030422
     -2.04831      3.54777     36.62382        -0.000342      0.000197      0.030248
     -4.09662      7.09555     36.62382         0.000014     -0.000008      0.030212
     -2.04831      3.54778     43.86827        -0.015884      0.009171      0.033392
      2.04831      3.54778     43.86827        -0.002193      0.001266      0.054067
     -2.09142      3.57266     50.70694        -0.018030      0.010410     -0.016336
     -4.02486      4.68894     10.21506        -0.006916      0.003993     -0.018892
     -0.04416      4.75586     10.27264         0.017971     -0.010376     -0.018729
     -2.03060      3.53755     12.35525        -0.005079      0.002933     -0.008056
      2.04755      3.54821     12.34916        -0.009580      0.005531     -0.005268
     -4.09662      4.73037     16.95174         0.009447     -0.005454      0.012089
     -0.00000      4.73037     16.95174        -0.001910      0.001103      0.001390
     -2.04831      3.54778     19.05869        -0.008678      0.005011      0.037701
      2.04831      3.54778     19.05869        -0.004002      0.002311      0.047494
     -4.09662      4.73037     24.07208         0.002068     -0.001194      0.003937
      0.00000      4.73037     24.07208         0.002382     -0.001375      0.003981
     -2.04831      3.54778     26.38251         0.007585     -0.004379      0.044278
      2.04831      3.54778     26.38251         0.007602     -0.004389      0.043979
     -2.04831      5.91296     31.68434         0.003543     -0.002046      0.004091
     -0.00000      2.36518     31.68434         0.003582     -0.002068      0.004000
     -0.00000      4.73037     33.78732        -0.006977      0.004028      0.035970
     -4.09662      4.73037     33.78732        -0.006728      0.003885      0.035962
     -2.04831      5.91296     38.93216         0.002876     -0.001661      0.023632
     -0.00000      2.36518     38.93216         0.003818     -0.002204      0.029540
     -0.00000      4.73037     41.03540         0.000236     -0.000136      0.056412
     -4.09662      4.73037     41.03540        -0.013330      0.007696      0.048683
     -2.05079      5.91439     46.18230        -0.001568      0.000905      0.022174
     -0.02035      2.37693     46.17280        -0.005712      0.003298      0.016248
      0.01575      4.72127     48.27185        -0.004036      0.002330      0.008269
     -4.19608      4.78779     48.33033         0.017929     -0.010351      0.017599
     -4.08768      4.72521     12.67070         0.000452     -0.000261      0.007852
      0.00638      4.72668     12.74242         0.008973     -0.005180     -0.000984
     -2.04831      3.54778     16.60285        -0.000419      0.000242     -0.045580
      2.04831      3.54778     16.60285         0.003355     -0.001937     -0.063579
     -2.04831      3.54778     23.90779        -0.000890      0.000514     -0.050512
      2.04831      3.54778     23.90779        -0.000814      0.000470     -0.049994
      0.00000      4.73037     31.33065         0.002647     -0.001528     -0.039163
     -4.09662      4.73037     31.33065         0.002580     -0.001489     -0.039279
      0.00000      4.73037     38.57895        -0.000787      0.000454     -0.047384
     -4.09662      4.73037     38.57895         0.002954     -0.001706     -0.049176
     -0.01078      4.73659     45.80032        -0.003966      0.002290     -0.014233
     -4.10939      4.73774     45.87378         0.009492     -0.005480     -0.017125
     -2.03009      3.53725      9.26366        -0.006327      0.003653     -0.000881
     -4.07969      7.08578      9.28410        -0.016377      0.009455     -0.022227
     -4.09662      4.73037     20.03879        -0.003155      0.001822     -0.045759
      0.00000      4.73037     20.03879         0.003010     -0.001738     -0.048809
     -2.04831      5.91296     27.36537         0.001894     -0.001094     -0.036798
      0.00000      2.36518     27.36537         0.001710     -0.000987     -0.036715
     -2.04831      5.91296     34.76807        -0.000391      0.000226     -0.031242
     -0.00000      2.36518     34.76807        -0.000367      0.000212     -0.030746
     -2.04831      5.91296     42.01589        -0.008914      0.005146     -0.023483
     -0.00000      2.36518     42.01589         0.006234     -0.003599     -0.043031
     -2.09613      5.94057     49.26818         0.007242     -0.004181     -0.036070
     -0.04871      2.39331     49.28336         0.030896     -0.017838     -0.023740
 -----------------------------------------------------------------------------------
    total drift:                               -0.060033      0.036008      0.154808
```

The whole job in r²SCAN+rVV10, with the crystal's run, took 170 minutes on a machine with 60 CPU cores. For each point the relaxation's driver returned the following. Its force is the largest on a free atom, after the crystal's are taken off.

| Point | Energy (eV) | Work added back (eV) | Largest force (eV/Å) | Surface energy (J/m²) | Expected further fall (J/m²) | Electronic cycles |
| --- | --- | --- | --- | --- | --- | --- |
| 1 | −623.4680 | −0.0003 | 0.191 | 0.5653 | 0.0047 | 26 |
| 2 | −623.4685 | −0.0007 | 0.091 | 0.5650 | 0.0012 | 25 |
| 3 | −623.4715 | −0.0009 | 0.033 | 0.5641 | 0.0006 | 7 |

At the lowest point, γ = (E_slab + W − N e_crystal)/2A = (−623.4715 + (−0.0009) − 60 × (−10.42532))/(2 × 29.07) = 0.03521 eV/Å², or 0.564 J/m². PET-MAD gave 0.608. The largest force on a held atom is 0.06 eV/Å. The relaxation ends here, since the forces on free atoms are under 0.04 eV/Å.

The crystal has a gap of 0.77 eV, but this slab has only 0.08 eV, from 2.025 to 2.105 eV. The vacuum levels of its two sides differ by 0.88 eV, so it is polar, and charge can cross it by an amount that depends on the thickness. PET-MAD has no long-range field and can't test that, so this γ is rough and has no error bar.

Once relaxed it has Na outermost. The atom that moved most is Na 1, by 0.43 Å. The atoms are numbered in the order of VASP's output. In the table x and y lie in the face and z is the height above the slab's middle, all in Å. The move is from the atom's place in the crystal, and a positive outward move is away from the middle. Neighbours are counted out to the bonds' cutoffs.

| Atom | x | y | z | Move | Outward | Neighbours in the crystal, as cut and relaxed |
| --- | --- | --- | --- | --- | --- | --- |
| Na 1 | 0.022 | 2.353 | −21.421 | 0.432 | −0.431 | 6, 3, 3 |
| Na 2 | −4.097 | 2.365 | −14.616 | held |  | 6, 6, 6 |
| Na 3 | 0.000 | 2.365 | −14.616 | held |  | 6, 6, 6 |
| Na 4 | −4.097 | 2.365 | −7.372 | held |  | 6, 6, 6 |
| Na 5 | 0.000 | 2.365 | −7.372 | held |  | 6, 6, 6 |
| Na 6 | −2.048 | 3.548 | 0.115 | held |  | 6, 6, 6 |
| Na 7 | 0.000 | 0.000 | 0.115 | held |  | 6, 6, 6 |
| Na 8 | −2.048 | 3.548 | 7.362 | held |  | 6, 6, 6 |
| Na 9 | 0.000 | 0.000 | 7.362 | held |  | 6, 6, 6 |
| Na 10 | −2.048 | 3.548 | 14.606 | held |  | 6, 6, 6 |
| Na 11 | 0.000 | 0.000 | 14.606 | held |  | 6, 6, 6 |
| Na 12 | −2.091 | 3.573 | 21.445 | 0.410 | −0.407 | 6, 3, 3 |
| Zn 13 | −4.025 | 4.689 | −19.047 | 0.098 | +0.052 | 4, 4, 4 |
| Zn 14 | −2.092 | 1.208 | −18.989 | 0.051 | −0.006 | 4, 4, 4 |
| Zn 15 | −2.031 | 3.538 | −16.907 | 0.027 | −0.018 | 4, 4, 4 |
| Zn 16 | −0.001 | 0.000 | −16.913 | 0.012 | −0.012 | 4, 4, 4 |
| Zn 17 | −4.097 | 4.730 | −12.310 | held |  | 4, 4, 4 |
| Zn 18 | −2.048 | 1.183 | −12.310 | held |  | 4, 4, 4 |
| Zn 19 | −2.048 | 3.548 | −10.203 | held |  | 4, 4, 4 |
| Zn 20 | 0.000 | 0.000 | −10.203 | held |  | 4, 4, 4 |
| Zn 21 | −4.097 | 4.730 | −5.190 | held |  | 3, 3, 3 |
| Zn 22 | −2.048 | 1.183 | −5.190 | held |  | 3, 3, 3 |
| Zn 23 | −2.048 | 3.548 | −2.879 | held |  | 4, 4, 4 |
| Zn 24 | 0.000 | 0.000 | −2.879 | held |  | 4, 4, 4 |
| Zn 25 | −4.097 | 2.365 | 2.422 | held |  | 4, 4, 4 |
| Zn 26 | 0.000 | 2.365 | 2.422 | held |  | 4, 4, 4 |
| Zn 27 | −2.048 | 1.183 | 4.525 | held |  | 4, 4, 4 |
| Zn 28 | −4.097 | 4.730 | 4.525 | held |  | 4, 4, 4 |
| Zn 29 | −4.097 | 2.365 | 9.670 | held |  | 4, 4, 4 |
| Zn 30 | 0.000 | 2.365 | 9.670 | held |  | 4, 4, 4 |
| Zn 31 | −2.048 | 1.183 | 11.774 | held |  | 4, 4, 4 |
| Zn 32 | −4.097 | 4.730 | 11.774 | held |  | 4, 4, 4 |
| Zn 33 | −4.099 | 2.367 | 16.920 | 0.008 | +0.007 | 4, 4, 4 |
| Zn 34 | −0.020 | 2.377 | 16.911 | 0.024 | −0.002 | 4, 4, 4 |
| Zn 35 | −2.033 | 1.173 | 19.010 | 0.021 | −0.011 | 4, 4, 4 |
| Zn 36 | −4.196 | 4.788 | 19.068 | 0.124 | +0.048 | 4, 4, 4 |
| As 37 | −4.088 | 4.725 | −16.591 | 0.058 | +0.057 | 7, 7, 7 |
| As 38 | −2.042 | 1.179 | −16.519 | 0.016 | −0.014 | 7, 7, 7 |
| As 39 | −2.048 | 3.548 | −12.659 | held |  | 7, 7, 7 |
| As 40 | 0.000 | 0.000 | −12.659 | held |  | 7, 7, 7 |
| As 41 | −2.048 | 3.548 | −5.354 | held |  | 7, 7, 7 |
| As 42 | 0.000 | 0.000 | −5.354 | held |  | 7, 7, 7 |
| As 43 | −2.048 | 1.183 | 2.069 | held |  | 7, 7, 7 |
| As 44 | −4.097 | 4.730 | 2.069 | held |  | 7, 7, 7 |
| As 45 | −2.048 | 1.183 | 9.317 | held |  | 7, 7, 7 |
| As 46 | −4.097 | 4.730 | 9.317 | held |  | 7, 7, 7 |
| As 47 | −2.059 | 1.189 | 16.538 | 0.029 | −0.026 | 7, 7, 7 |
| As 48 | −4.109 | 4.738 | 16.612 | 0.049 | +0.047 | 7, 7, 7 |
| Se 49 | −2.030 | 3.537 | −19.998 | 0.039 | +0.033 | 7, 5, 5 |
| Se 50 | 0.017 | −0.010 | −19.978 | 0.023 | +0.013 | 7, 6, 6 |
| Se 51 | −4.097 | 4.730 | −9.223 | held |  | 7, 7, 7 |
| Se 52 | −2.048 | 1.183 | −9.223 | held |  | 7, 7, 7 |
| Se 53 | −4.097 | 2.365 | −1.896 | held |  | 6, 6, 6 |
| Se 54 | 0.000 | 2.365 | −1.896 | held |  | 6, 6, 6 |
| Se 55 | −4.097 | 2.365 | 5.506 | held |  | 7, 7, 7 |
| Se 56 | 0.000 | 2.365 | 5.506 | held |  | 7, 7, 7 |
| Se 57 | −4.097 | 2.365 | 12.754 | held |  | 7, 7, 7 |
| Se 58 | 0.000 | 2.365 | 12.754 | held |  | 7, 7, 7 |
| Se 59 | −4.144 | 2.393 | 20.006 | 0.055 | +0.003 | 7, 6, 6 |
| Se 60 | −0.049 | 2.393 | 20.022 | 0.059 | +0.019 | 7, 5, 5 |

These are the cut slab's bonds that have an atom within 2 Å of the outermost ones, with the same pairs of atoms after relaxing.

| Bond | Count | Mean and range as cut (Å) | Relaxed (Å) |
| --- | --- | --- | --- |
| Na–Se | 6 | 3.014 (3.00 to 3.03) | 2.766 (2.76 to 2.77) |
| Zn–Se | 16 | 2.685 (2.56 to 3.09) | 2.691 (2.49 to 3.11) |

Over the orderings F2-56, F2-17, F2-37 and F2-32, which stand for 100% of the weight at 300 K, the lowest face in DFT averages roughly 0.57 J/m². No spread is given, since the mean includes a slab with no error bar. The weighted mean is (0.449 × 0.585 + 0.233 × 0.563 + 0.182 × 0.560 + 0.137 × 0.564)/1.001 = 0.572 J/m².

### Result

The one face calculated in r²SCAN+rVV10, (001), has roughly 0.59 J/m², with Na outermost. Its cut breaks 3 Na–Se bonds and 3 Na–As bonds in each surface cell. Making two such faces takes 2γ = 1.17 J/m², or 73 meV/Å². PET-MAD gives 0.62 for it. In PET-MAD the 14 faces run from 0.62 to 0.95 J/m².

By PET-MAD's energies the equilibrium crystal has the most area on (3 1 −1) (39% of its area), (001) (29%) and (010) (17%), with a mean of 0.68 J/m².

### Limits

The faces are clean, in vacuum and at 0 K, and have the crystal's own composition. A rearrangement that one shake missed, a reconstruction in a larger cell, another termination or adsorbed molecules could lower them. The two sides of (001) differ, so its energy is their mean. In PET-MAD an atom moves over 2 Å on (2 0 −3), which may be a reaction. DFT didn't check that, and the ranking depends on it. The (001) slab is polar and has lost the crystal's gap, so its γ may change with the thickness, and a real face would probably reconstruct or take up ions.

## Band edges against the vacuum of NaZn₂AsSe, polymorph F2

### Set-up

The slabs are cut from F2-56, the ordering of polymorph F2 that stands for the most weight at 300 K, 45%. The slabs are those of the surface energies, with the same indices.

A crystal's levels have no zero of their own, so a slab ties them to the vacuum. A thin slab's own levels are moved by its faces and by confinement, so the crystal's edges are carried into it instead, by the potential at the cores of the atoms in its middle. The ionisation energy runs from the valence top to the vacuum, and the electron affinity from the conduction bottom. Both depend on the face, through its dipole.

### The crystal

In r²SCAN+rVV10 on a 7×7×1 mesh, VASP printed the potential at each atom's core, and the levels at the k-points of the two edges:

```
 average (electrostatic) potential at core
       1 -51.6378       2 -51.6049       3 -51.4372       4 -51.4225       5 -51.5413
       6 -51.3883       7 -70.9673       8 -71.1619       9 -71.4337      10 -71.1897
      11 -71.0368      12 -71.2822      13 -70.9533      14 -71.2064      15 -71.3629
      16 -71.1306      17 -71.3040      18 -71.0811      19 -37.8653      20 -37.9066
      21 -37.7490      22 -37.6657      23 -37.8451      24 -37.7979      25 -59.0961
      26 -59.6981      27 -59.5468      28 -59.4659      29 -59.6255      30 -59.5634

 k-point     1 :       0.0000    0.0000    0.0000
  band No.  band energies     occupation 
    154       3.0548      2.00000
    155       3.0916      2.00000
    156       3.0920      2.00000
    157       3.8444      0.00000
    158       4.0776      0.00000
    159       4.1367      0.00000
```

The highest filled level is 3.092 eV and the lowest empty one 3.844, on the crystal's own zero. The band structure of this state, which has more k-points and is given with its DFT results, found its top 0.003 eV above the mesh's, so at 3.095 eV, and a gap of 0.750.

### The (001) face

The slab has 60 atoms in 1 repeat of the crystal, and as cut is 43.7 Å thick. No thicker one was run in DFT.

This is VASP's electrostatic energy of an electron, averaged over planes, on the slab's own zero. Each pair is a height above the slab's middle in Å and the energy in eV.

```
−28.74 4.126; −28.24 4.126; −27.74 4.126; −27.24 4.126; −26.74 4.126; −26.24 4.126; −25.74 4.125; −25.24 4.124; −24.74 4.122; −24.24 4.118; −23.74 4.108; −23.24 4.085; −22.74 4.021; −22.24 3.825; −21.74 3.051; −21.24 2.809; −20.74 1.317; −20.24 −3.644; −19.74 −5.797; −19.24 −4.562; −18.74 −1.560; −18.24 2.460; −17.74 2.709; −17.24 −4.101; −16.74 −6.372; −16.24 −3.255; −15.74 1.307; −15.24 2.527; −14.74 0.733; −14.24 1.276; −13.74 2.843; −13.24 −1.666; −12.74 −4.564; −12.24 −6.180; −11.74 −3.003; −11.24 0.276; −10.74 3.377; −10.24 −0.163; −9.74 −6.802; −9.24 −4.868; −8.74 −1.191; −8.24 2.934; −7.74 1.427; −7.24 0.562; −6.74 2.179; −6.24 1.319; −5.74 −3.049; −5.24 −6.340; −4.74 −4.727; −4.24 2.145; −3.74 2.310; −3.24 −1.705; −2.74 −4.738; −2.24 −6.149; −1.74 −3.899; −1.24 1.243; −0.74 2.205; −0.24 0.484; 0.26 1.197; 0.76 2.729; 1.26 −1.191; 1.76 −4.727; 2.26 −6.969; 2.76 −0.578; 3.26 3.135; 3.76 0.082; 4.26 −3.260; 4.76 −6.525; 5.26 −4.805; 5.76 −1.804; 6.26 2.671; 6.76 1.088; 7.26 0.493; 7.76 2.523; 8.26 2.721; 8.76 −2.839; 9.26 −5.131; 9.76 −5.355; 10.26 −2.354; 10.76 1.492; 11.26 3.529; 11.76 −1.034; 12.26 −7.198; 12.76 −6.052; 13.26 −1.406; 13.76 2.289; 14.26 0.517; 14.76 0.030; 15.26 1.783; 15.76 −0.020; 16.26 −4.687; 16.76 −6.845; 17.26 −4.789; 17.76 −1.924; 18.26 2.035; 18.76 1.249; 19.26 −5.590; 19.76 −6.421; 20.26 −3.433; 20.76 1.027; 21.26 2.150; 21.76 2.236; 22.26 2.986; 22.76 3.208; 23.26 3.274; 23.76 3.296; 24.26 3.304; 24.76 3.305; 25.26 3.305; 25.76 3.305; 26.26 3.304; 26.76 3.304; 27.26 3.303; 27.76 3.303; 28.26 3.303; 28.76 3.303
```

The vacuum level, read 1.5 Å from the cell's edge, is 4.126 eV below the slab and 3.303 above it. It changes by 0.001 eV over the next 0.7 Å inward.

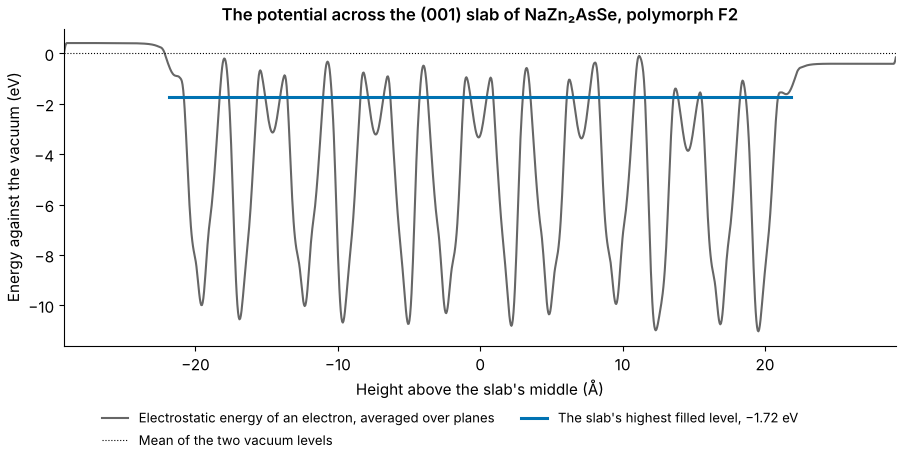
The potential across the (001) slab in r²SCAN+rVV10, with the slab's own highest filled level. The step at the cell's edge is the dipole correction.

VASP printed the potential at each atom's core, and the levels at the k-points of the slab's highest filled one and its lowest empty one:

```
 average (electrostatic) potential at core
       1 -53.5807       2 -52.5339       3 -52.5290       4 -52.5303       5 -52.5295
       6 -52.7275       7 -52.7275       8 -52.8718       9 -52.8716      10 -53.2308
      11 -53.2573      12 -54.1367      13 -72.3048      14 -72.1812      15 -72.0516
      16 -72.0668      17 -72.3687      18 -72.3671      19 -72.1682      20 -72.1672
      21 -72.2319      22 -72.2319      23 -72.4984      24 -72.4985      25 -72.3010
      26 -72.3010      27 -72.5757      28 -72.5756      29 -72.4998      30 -72.5006
      31 -72.7253      32 -72.7264      33 -73.0933      34 -73.0368      35 -72.7333
      36 -72.6845      37 -38.7813      38 -38.7625      39 -38.8858      40 -38.8860
      41 -38.9446      42 -38.9448      43 -39.0137      44 -39.0137      45 -39.4283
      46 -39.4302      47 -39.5510      48 -39.3848      49 -60.5851      50 -60.4539
      51 -60.6205      52 -60.6114      53 -60.7748      54 -60.7749      55 -60.8468
      56 -60.8468      57 -60.6156      58 -60.6159      59 -61.3276      60 -61.3421

 k-point     1 :       0.0000    0.0000    0.0000
  band No.  band energies     occupation 
    310       1.9189      2.00000
    311       1.9850      1.99188
    312       1.9901      1.98385
    313       2.0889      0.02427
    314       2.7032      0.00000
    315       2.7275      0.00000
```

The potential at each atom's core, in eV, is compared with that at the same site of the crystal. The atoms marked as inner give the shift between the two zeros, and the others show how far the face's influence reaches.

| Atom | Height (Å) | In the slab | In the crystal | Shift | Inner |
| --- | --- | --- | --- | --- | --- |
| Na 1 | −21.40 | −53.581 | −51.605 | −1.976 |  |
| Se 50 | −20.01 | −60.454 | −59.626 | −0.828 |  |
| Se 49 | −19.94 | −60.585 | −59.626 | −0.960 |  |
| Zn 13 | −19.02 | −72.305 | −71.363 | −0.942 |  |
| Zn 14 | −18.98 | −72.181 | −71.363 | −0.818 |  |
| Zn 15 | −16.91 | −72.052 | −71.131 | −0.921 |  |
| Zn 16 | −16.88 | −72.067 | −71.131 | −0.936 |  |
| As 37 | −16.57 | −38.781 | −37.845 | −0.936 |  |
| As 38 | −16.51 | −38.763 | −37.845 | −0.917 |  |
| Na 2 | −14.59 | −52.534 | −51.541 | −0.993 | yes |
| Na 3 | −14.59 | −52.529 | −51.541 | −0.988 | yes |
| Se 51 | −12.73 | −60.620 | −59.563 | −1.057 | yes |
| Se 52 | −12.73 | −60.611 | −59.563 | −1.048 | yes |
| Zn 17 | −11.75 | −72.369 | −71.304 | −1.065 | yes |
| Zn 18 | −11.75 | −72.367 | −71.304 | −1.063 | yes |
| Zn 19 | −9.65 | −72.168 | −71.081 | −1.087 | yes |
| Zn 20 | −9.65 | −72.167 | −71.081 | −1.086 | yes |
| As 39 | −9.29 | −38.886 | −37.798 | −1.088 | yes |
| As 40 | −9.29 | −38.886 | −37.798 | −1.088 | yes |
| Na 4 | −7.34 | −52.530 | −51.388 | −1.142 | yes |
| Na 5 | −7.34 | −52.529 | −51.388 | −1.141 | yes |
| As 41 | −5.43 | −38.945 | −37.749 | −1.196 | yes |
| As 42 | −5.43 | −38.945 | −37.749 | −1.196 | yes |
| Zn 21 | −5.04 | −72.232 | −71.037 | −1.195 | yes |
| Zn 22 | −5.04 | −72.232 | −71.037 | −1.195 | yes |
| Zn 23 | −2.96 | −72.498 | −71.282 | −1.216 | yes |
| Zn 24 | −2.96 | −72.499 | −71.282 | −1.216 | yes |
| Se 53 | −1.99 | −60.775 | −59.547 | −1.228 | yes |
| Se 54 | −1.99 | −60.775 | −59.547 | −1.228 | yes |
| Na 6 | −0.11 | −52.727 | −51.437 | −1.290 | yes |
| Na 7 | −0.11 | −52.727 | −51.437 | −1.290 | yes |
| As 43 | 1.81 | −39.014 | −37.666 | −1.348 | yes |
| As 44 | 1.81 | −39.014 | −37.666 | −1.348 | yes |
| Zn 25 | 2.21 | −72.301 | −70.953 | −1.348 | yes |
| Zn 26 | 2.21 | −72.301 | −70.953 | −1.348 | yes |
| Zn 27 | 4.27 | −72.576 | −71.206 | −1.369 | yes |
| Zn 28 | 4.27 | −72.576 | −71.206 | −1.369 | yes |
| Se 55 | 5.25 | −60.847 | −59.466 | −1.381 | yes |
| Se 56 | 5.25 | −60.847 | −59.466 | −1.381 | yes |
| Na 8 | 7.12 | −52.872 | −51.422 | −1.449 | yes |
| Na 9 | 7.12 | −52.872 | −51.422 | −1.449 | yes |
| Se 57 | 9.13 | −60.616 | −59.096 | −1.520 | yes |
| Se 58 | 9.13 | −60.616 | −59.096 | −1.520 | yes |
| Zn 29 | 10.11 | −72.500 | −70.967 | −1.532 | yes |
| Zn 30 | 10.11 | −72.501 | −70.967 | −1.533 | yes |
| Zn 31 | 12.41 | −72.725 | −71.162 | −1.563 | yes |
| Zn 32 | 12.41 | −72.726 | −71.162 | −1.564 | yes |
| As 45 | 12.59 | −39.428 | −37.865 | −1.563 | yes |
| As 46 | 12.59 | −39.430 | −37.865 | −1.565 | yes |
| Na 10 | 14.59 | −53.231 | −51.638 | −1.593 | yes |
| Na 11 | 14.59 | −53.257 | −51.638 | −1.620 | yes |
| Se 60 | 16.44 | −61.342 | −59.698 | −1.644 |  |
| Se 59 | 16.47 | −61.328 | −59.698 | −1.630 |  |
| Zn 33 | 17.44 | −73.093 | −71.434 | −1.660 |  |
| Zn 34 | 17.44 | −73.037 | −71.434 | −1.603 |  |
| Zn 36 | 19.38 | −72.684 | −71.190 | −1.495 |  |
| Zn 35 | 19.67 | −72.733 | −71.190 | −1.544 |  |
| As 48 | 19.90 | −39.385 | −37.907 | −1.478 |  |
| As 47 | 19.91 | −39.551 | −37.907 | −1.644 |  |
| Na 12 | 21.45 | −54.137 | −51.605 | −2.532 |  |

The 42 inner atoms' mean shift is −1.297 eV, with a scatter of 0.016 about a slope that, if it went on, would drop 0.46 eV from the middle to a side.

No band edges are taken from this face, since its two sides differ, and its middle holds a field of about 0.02 V/Å, in a slab 44 Å thick. Its own highest filled level lies 2.14 and 1.31 eV under the vacuum below and above.

### Other orderings of this polymorph

#### F2-17

It stands for 23% of the weight at 300 K. For its crystal VASP printed:

```
 average (electrostatic) potential at core
       1 -51.6977       2 -51.6630       3 -51.5117       4 -51.4196       5 -51.5171
       6 -51.6347       7 -71.0404       8 -71.2221       9 -71.4551      10 -71.2316
      11 -71.2854      12 -71.0736      13 -71.2616      14 -71.0418      15 -71.4059
      16 -71.1921      17 -71.1344      18 -71.3612      19 -37.9336      20 -37.9532
      21 -37.7935      22 -37.7620      23 -37.9149      24 -37.8521      25 -59.1688
      26 -59.7145      27 -59.5352      28 -59.5185      29 -59.6635      30 -59.6146

 k-point     1 :       0.0000    0.0000    0.0000
  band No.  band energies     occupation 
    154       2.9400      2.00000
    155       2.9862      2.00000
    156       2.9864      2.00000
    157       3.7845      0.00000
    158       4.0152      0.00000
    159       4.0912      0.00000
```

With the k-points of its band structure as well, its valence top is 2.987 eV, and its gap is 0.797 eV.

##### The (001) face of F2-17

The slab has 60 atoms in 1 repeat of the crystal, and as cut is 43.8 Å thick. No thicker one was run in DFT.

This is VASP's electrostatic energy of an electron, averaged over planes, on the slab's own zero. Each pair is a height above the slab's middle in Å and the energy in eV.

```
−28.79 3.963; −28.29 3.960; −27.79 3.956; −27.29 3.950; −26.79 3.943; −26.29 3.934; −25.79 3.925; −25.29 3.916; −24.79 3.907; −24.29 3.897; −23.79 3.886; −23.29 3.864; −22.79 3.808; −22.29 3.640; −21.79 2.867; −21.29 2.522; −20.79 0.966; −20.29 −3.919; −19.79 −5.963; −19.29 −4.718; −18.79 −1.875; −18.29 2.069; −17.79 2.413; −17.29 −4.344; −16.79 −6.749; −16.29 −3.663; −15.79 0.929; −15.29 2.280; −14.79 0.559; −14.29 1.142; −13.79 2.792; −13.29 −1.541; −12.79 −4.501; −12.29 −6.176; −11.79 −3.003; −11.29 0.269; −10.79 3.477; −10.29 0.153; −9.79 −6.580; −9.29 −4.827; −8.79 −1.194; −8.29 3.029; −7.79 1.609; −7.29 0.726; −6.79 2.611; −6.29 3.457; −5.79 −1.878; −5.29 −4.382; −4.79 −5.399; −4.29 −2.335; −3.79 1.241; −3.29 3.878; −2.79 0.288; −2.29 −6.658; −1.79 −5.768; −1.29 −1.747; −0.79 2.713; −0.29 1.157; 0.21 0.300; 0.71 1.926; 1.21 1.117; 1.71 −4.014; 2.21 −6.165; 2.71 −4.887; 3.21 −1.967; 3.71 2.031; 4.21 2.260; 4.71 −4.581; 5.21 −6.753; 5.71 −3.682; 6.21 0.952; 6.71 2.119; 7.21 0.318; 7.71 0.854; 8.21 2.444; 8.71 −1.952; 9.21 −4.917; 9.71 −6.601; 10.21 −3.410; 10.71 −0.139; 11.21 3.007; 11.71 −0.347; 12.21 −7.116; 12.71 −5.386; 13.21 −1.718; 13.71 2.533; 14.21 1.096; 14.71 0.130; 15.21 1.657; 15.71 0.867; 16.21 −3.381; 16.71 −6.697; 17.21 −5.167; 17.71 1.600; 18.21 1.781; 18.71 −2.168; 19.21 −5.152; 19.71 −6.514; 20.21 −4.378; 20.71 0.499; 21.21 2.120; 21.71 2.481; 22.21 3.272; 22.71 3.454; 23.21 3.522; 23.71 3.552; 24.21 3.570; 24.71 3.584; 25.21 3.597; 25.71 3.608; 26.21 3.619; 26.71 3.629; 27.21 3.637; 27.71 3.644; 28.21 3.649; 28.71 3.652
```

The vacuum level, read 1.5 Å from the cell's edge, is 3.956 eV below the slab and 3.645 above it. It changes by 0.010 eV over the next 0.7 Å inward.

VASP printed the potential at each atom's core, and the levels at the k-points of the slab's highest filled one and its lowest empty one:

```
 average (electrostatic) potential at core
       1 -53.8023       2 -52.7355       3 -52.7211       4 -52.5064       5 -52.5053
       6 -52.9057       7 -52.9056       8 -52.9918       9 -52.9937      10 -52.9706
      11 -52.9826      12 -54.1924      13 -72.6102      14 -72.4934      15 -72.4480
      16 -72.4363      17 -72.3517      18 -72.3498      19 -72.0749      20 -72.0739
      21 -72.1829      22 -72.1828      23 -72.3832      24 -72.3831      25 -72.7253
      26 -72.7253      27 -72.5175      28 -72.5176      29 -72.7893      30 -72.7844
      31 -72.6323      32 -72.6236      33 -72.7165      34 -72.7066      35 -73.0134
      36 -72.8995      37 -39.1757      38 -39.1428      39 -38.7935      40 -38.7939
      41 -39.0930      42 -39.0926      43 -39.2339      44 -39.2337      45 -39.3319
      46 -39.3201      47 -39.4174      48 -39.3815      49 -60.8814      50 -60.7420
      51 -60.6398      52 -60.6274      53 -60.3033      54 -60.3035      55 -60.9783
      56 -60.9786      57 -61.0487      58 -61.0492      59 -61.2951      60 -61.1492

 k-point     1 :       0.0000    0.0000    0.0000
  band No.  band energies     occupation 
    310       1.6493      2.00000
    311       1.9409      2.00000
    312       1.9417      2.00000
    313       2.2596      0.00000
    314       2.5681      0.00000
    315       2.6668      0.00000
```

The potential at each atom's core, in eV, is compared with that at the same site of the crystal. The atoms marked as inner give the shift between the two zeros, and the others show how far the face's influence reaches.

| Atom | Height (Å) | In the slab | In the crystal | Shift | Inner |
| --- | --- | --- | --- | --- | --- |
| Na 1 | −21.42 | −53.802 | −51.635 | −2.168 |  |
| Se 49 | −20.03 | −60.881 | −59.535 | −1.346 |  |
| Se 50 | −20.02 | −60.742 | −59.535 | −1.207 |  |
| Zn 13 | −19.07 | −72.610 | −71.285 | −1.325 |  |
| Zn 14 | −19.00 | −72.493 | −71.285 | −1.208 |  |
| Zn 16 | −16.94 | −72.436 | −71.074 | −1.363 |  |
| Zn 15 | −16.92 | −72.448 | −71.074 | −1.374 |  |
| As 37 | −16.62 | −39.176 | −37.794 | −1.382 |  |
| As 38 | −16.54 | −39.143 | −37.794 | −1.349 |  |
| Na 2 | −14.62 | −52.736 | −51.512 | −1.224 | yes |
| Na 3 | −14.62 | −52.721 | −51.512 | −1.209 | yes |
| Se 51 | −12.77 | −60.640 | −59.519 | −1.121 | yes |
| Se 52 | −12.77 | −60.627 | −59.519 | −1.109 | yes |
| Zn 17 | −11.79 | −72.352 | −71.262 | −1.090 | yes |
| Zn 18 | −11.79 | −72.350 | −71.262 | −1.088 | yes |
| Zn 19 | −9.68 | −72.075 | −71.042 | −1.033 | yes |
| Zn 20 | −9.68 | −72.074 | −71.042 | −1.032 | yes |
| As 39 | −9.33 | −38.794 | −37.762 | −1.032 | yes |
| As 40 | −9.33 | −38.794 | −37.762 | −1.032 | yes |
| Na 4 | −7.37 | −52.506 | −51.420 | −1.087 | yes |
| Na 5 | −7.37 | −52.505 | −51.420 | −1.086 | yes |
| Se 53 | −5.35 | −60.303 | −59.169 | −1.135 | yes |
| Se 54 | −5.35 | −60.303 | −59.169 | −1.135 | yes |
| Zn 21 | −4.37 | −72.183 | −71.040 | −1.142 | yes |
| Zn 22 | −4.37 | −72.183 | −71.040 | −1.142 | yes |
| Zn 23 | −2.09 | −72.383 | −71.222 | −1.161 | yes |
| Zn 24 | −2.09 | −72.383 | −71.222 | −1.161 | yes |
| As 41 | −1.90 | −39.093 | −37.934 | −1.159 | yes |
| As 42 | −1.90 | −39.093 | −37.934 | −1.159 | yes |
| Na 6 | 0.11 | −52.906 | −51.698 | −1.208 | yes |
| Na 7 | 0.11 | −52.906 | −51.698 | −1.208 | yes |
| Se 55 | 1.97 | −60.978 | −59.715 | −1.264 | yes |
| Se 56 | 1.97 | −60.979 | −59.715 | −1.264 | yes |
| Zn 25 | 2.95 | −72.725 | −71.455 | −1.270 | yes |
| Zn 26 | 2.95 | −72.725 | −71.455 | −1.270 | yes |
| Zn 27 | 5.06 | −72.517 | −71.232 | −1.286 | yes |
| Zn 28 | 5.06 | −72.518 | −71.232 | −1.286 | yes |
| As 43 | 5.41 | −39.234 | −37.953 | −1.281 | yes |
| As 44 | 5.41 | −39.234 | −37.953 | −1.280 | yes |
| Na 8 | 7.37 | −52.992 | −51.663 | −1.329 | yes |
| Na 9 | 7.37 | −52.994 | −51.663 | −1.331 | yes |
| Se 57 | 9.23 | −61.049 | −59.663 | −1.385 | yes |
| Se 58 | 9.23 | −61.049 | −59.663 | −1.386 | yes |
| Zn 29 | 10.21 | −72.789 | −71.406 | −1.383 | yes |
| Zn 30 | 10.21 | −72.784 | −71.406 | −1.379 | yes |
| Zn 31 | 12.32 | −72.632 | −71.192 | −1.440 | yes |
| Zn 32 | 12.32 | −72.624 | −71.192 | −1.431 | yes |
| As 45 | 12.67 | −39.332 | −37.915 | −1.417 | yes |
| As 46 | 12.67 | −39.320 | −37.915 | −1.405 | yes |
| Na 10 | 14.63 | −52.971 | −51.517 | −1.453 | yes |
| Na 11 | 14.63 | −52.983 | −51.517 | −1.465 | yes |
| As 48 | 16.49 | −39.382 | −37.852 | −1.529 |  |
| As 47 | 16.56 | −39.417 | −37.852 | −1.565 |  |
| Zn 33 | 16.90 | −72.716 | −71.134 | −1.582 |  |
| Zn 34 | 16.95 | −72.707 | −71.134 | −1.572 |  |
| Zn 36 | 18.95 | −72.900 | −71.361 | −1.538 |  |
| Zn 35 | 19.01 | −73.013 | −71.361 | −1.652 |  |
| Se 60 | 19.95 | −61.149 | −59.615 | −1.535 |  |
| Se 59 | 19.97 | −61.295 | −59.615 | −1.680 |  |
| Na 12 | 21.35 | −54.192 | −51.635 | −2.558 |  |

The 42 inner atoms' mean shift is −1.232 eV, with a scatter of 0.053 about a slope that, if it went on, would drop 0.29 eV from the middle to a side.

So the crystal's valence top lies at 2.987 + (−1.232) = 1.755 eV on the slab's zero. The ionisation energy is 3.800 − (1.755) = 2.045 eV, as the mean of 2.20 below and 1.89 above. The electron affinity is that less the gap, 2.045 − 0.797 = 1.248 eV.

For both energies the error in eV is 0.053 for the inner cores' scatter and 0.292 for the field inside, which combine as √(0.053² + 0.292²) = 0.297. The slab's highest filled level lies 0.19 eV above the crystal's valence top. Within the atoms' spheres it is 67% As p, 15% Zn p and 14% Zn d, with none on the 17% of the atoms that lie within 2.5 Å of the outermost. The slab's lowest empty level lies 0.29 eV below the crystal's conduction bottom. Within the atoms' spheres it is 46% Zn s, 29% Se s and 7% Na s, with 66% on the 17% of the atoms that lie within 2.5 Å of the outermost.

These are the states per eV and atom near the edges, by slices of height in Å. Energies are in eV from the crystal's valence top.

| Energy | −21.4 to −16.7 | −16.7 to −11.9 | −11.9 to −7.1 | −7.1 to −2.4 | −2.4 to 2.4 | 2.4 to 7.1 | 7.1 to 11.9 | 11.9 to 16.7 | 16.7 to 21.4 |
| --- | --- | --- | --- | --- | --- | --- | --- | --- | --- |
| −2.41 | 0.302 | 0.350 | 0.348 | 0.353 | 0.227 | 0.273 | 0.266 | 0.211 | 0.281 |
| −2.21 | 0.284 | 0.237 | 0.260 | 0.367 | 0.282 | 0.351 | 0.367 | 0.404 | 0.435 |
| −2.01 | 0.360 | 0.289 | 0.296 | 0.499 | 0.343 | 0.475 | 0.537 | 0.582 | 0.602 |
| −1.81 | 0.542 | 0.433 | 0.363 | 0.413 | 0.400 | 0.635 | 0.465 | 0.469 | 0.352 |
| −1.61 | 0.575 | 0.444 | 0.469 | 0.549 | 0.343 | 0.348 | 0.355 | 0.400 | 0.258 |
| −1.41 | 0.329 | 0.421 | 0.608 | 0.563 | 0.297 | 0.339 | 0.238 | 0.261 | 0.126 |
| −1.21 | 0.146 | 0.248 | 0.439 | 0.512 | 0.273 | 0.182 | 0.103 | 0.141 | 0.058 |
| −1.01 | 0.124 | 0.204 | 0.406 | 0.257 | 0.138 | 0.103 | 0.050 | 0.097 | 0.054 |
| −0.81 | 0.026 | 0.043 | 0.133 | 0.055 | 0.046 | 0.093 | 0.068 | 0.137 | 0.058 |
| −0.61 | 0.094 | 0.101 | 0.114 | 0.080 | 0.091 | 0.101 | 0.040 | 0.063 | 0.025 |
| −0.41 | 0.016 | 0.020 | 0.064 | 0.038 | 0.041 | 0.027 | 0.027 | 0.070 | 0.035 |
| −0.21 | 0.043 | 0.053 | 0.139 | 0.031 | 0.036 | 0.076 | 0.030 | 0.041 | 0.010 |
| −0.01 | 0.016 | 0.017 | 0.019 | 0.030 | 0.037 | 0.005 | 0.001 | 0.001 | 0.000 |
| 0.19 | 0.000 | 0.004 | 0.088 | 0.004 | 0.001 | 0.000 | 0.000 | 0.000 | 0.000 |
| 0.39 | 0.000 | 0.001 | 0.012 | 0.000 | 0.000 | 0.000 | 0.002 | 0.001 | 0.009 |
| 0.59 | 0.000 | 0.000 | 0.000 | 0.000 | 0.001 | 0.001 | 0.004 | 0.002 | 0.014 |
| 0.79 | 0.009 | 0.003 | 0.002 | 0.002 | 0.006 | 0.008 | 0.012 | 0.005 | 0.005 |
| 0.99 | 0.014 | 0.004 | 0.002 | 0.002 | 0.007 | 0.010 | 0.014 | 0.013 | 0.031 |
| 1.19 | 0.003 | 0.004 | 0.004 | 0.003 | 0.004 | 0.008 | 0.010 | 0.013 | 0.047 |
| 1.39 | 0.022 | 0.019 | 0.012 | 0.008 | 0.004 | 0.013 | 0.010 | 0.015 | 0.044 |
| 1.59 | 0.061 | 0.023 | 0.012 | 0.021 | 0.023 | 0.031 | 0.070 | 0.052 | 0.120 |
| 1.79 | 0.048 | 0.012 | 0.010 | 0.070 | 0.102 | 0.105 | 0.148 | 0.079 | 0.166 |
| 1.99 | 0.116 | 0.048 | 0.040 | 0.110 | 0.166 | 0.194 | 0.227 | 0.173 | 0.257 |
| 2.19 | 0.187 | 0.142 | 0.120 | 0.145 | 0.158 | 0.190 | 0.281 | 0.215 | 0.310 |
| 2.39 | 0.249 | 0.180 | 0.130 | 0.165 | 0.185 | 0.259 | 0.265 | 0.260 | 0.285 |
| 2.59 | 0.310 | 0.243 | 0.193 | 0.200 | 0.182 | 0.254 | 0.193 | 0.175 | 0.170 |
| 2.79 | 0.270 | 0.223 | 0.216 | 0.219 | 0.192 | 0.233 | 0.190 | 0.235 | 0.193 |
| 2.99 | 0.235 | 0.226 | 0.263 | 0.293 | 0.261 | 0.338 | 0.284 | 0.247 | 0.266 |
| 3.19 | 0.226 | 0.225 | 0.300 | 0.258 | 0.268 | 0.324 | 0.317 | 0.279 | 0.341 |

### Limits

The faces are clean and in vacuum. Water, adsorbates or another termination add dipoles, which would move these levels. Spin–orbit coupling is left out, and would move an edge that lies on a heavy element. (001) gives no band edges, since its two sides differ, and its middle holds a field of about 0.02 V/Å, in a slab 44 Å thick.

## Adsorption of small molecules on NaZn₂AsSe, polymorph F2

### Set-up

The slabs are cut from F2-56, the ordering of polymorph F2 that stands for the most weight at 300 K, 45%. Its indices are those of the surface energies.

The adsorption energy is E = E_both − E_slab − E_molecule, which is negative where the molecule binds. It bears on how the crystal takes to air, and on its use as a sensor or a catalyst.

The face is (0 0 −1), on its best cut. It is the upper side of the (001) slab, whose other side differs and isn't searched. It is in a slab of 120 atoms whose surface cell is 8.17 by 7.08 Å at 90.0°, with one molecule in it. The sites are searched in PET-MAD, an open machine-learned potential trained on r²SCAN, with the D3 dispersion correction added. In each try the molecule is turned at random, lowered at a random place until it touches, and relaxed together with 10 of the slab's atoms. Those over 4 Å under the top are held. Water is also started split, as OH and H. A molecule counts as split if its own bonds have changed. After each try the molecule is taken away and the face relaxed again. If that lies over 0.05 eV under the clean face, the molecule has also set off a change of the face, and E_slab is the changed face's energy. A try doesn't count if it gains over 6 eV, if it only swaps an H with the slab, or if the molecule or a piece of it ends over 4.5 Å from the slab.

### The search

PET-MAD returned −414.7351 eV for the clean slab, and the following for the molecules alone.

| Molecule | Energy (eV) | Bonds (Å) |
| --- | --- | --- |
| H₂O | −15.3019 | O–H 0.96, O–H 0.96 |
| CO₂ | −24.7570 | C–O 1.16, C–O 1.16 |
| CO | −16.0395 | O–C 1.13 |
| NH₃ | −20.7768 | N–H 1.01, N–H 1.01, N–H 1.01 |

#### H₂O

The contacts are the shortest distance from each of the molecule's elements to the slab, and name the molecule's atom first. The height is its mean above the face's outermost atom.

| Started | Ended | Energy (eV) | E_slab (eV) | Adsorption energy (eV) | Its bonds (Å) | Closest contacts (Å) | Height (Å) | Face's largest move (Å) | Counts |
| --- | --- | --- | --- | --- | --- | --- | --- | --- | --- |
| whole | whole | −431.0003 | −414.7351 | −0.963 | O–H 0.96, O–H 0.98 | O–Na 2.46, H–Na 2.57 | 1.01 | 0.21 | yes |
| whole | whole | −431.0001 | −414.7351 | −0.963 | O–H 0.96, O–H 0.98 | O–Na 2.46, H–Na 2.58 | 0.98 | 0.22 | yes |
| whole | whole | −431.0000 | −414.7351 | −0.963 | O–H 0.96, O–H 0.98 | O–Na 2.45, H–Na 2.56 | 1.00 | 0.23 | yes |
| whole | whole | −430.9994 | −414.7351 | −0.962 | O–H 0.96, O–H 0.98 | O–Na 2.45, H–Na 2.56 | 0.99 | 0.23 | yes |
| whole | whole | −430.9992 | −414.7351 | −0.962 | O–H 0.96, O–H 0.98 | O–Na 2.46, H–Na 2.56 | 1.00 | 0.24 | yes |
| whole | whole | −430.9992 | −414.7351 | −0.962 | O–H 0.96, O–H 0.98 | O–Na 2.45, H–Na 2.54 | 1.00 | 0.25 | yes |
| split | whole | −430.9990 | −414.7351 | −0.962 | O–H 0.96, O–H 0.98 | O–Na 2.45, H–Na 2.56 | 0.99 | 0.23 | yes |
| whole | whole | −430.9989 | −414.7351 | −0.962 | O–H 0.96, O–H 0.98 | O–Na 2.45, H–Na 2.53 | 0.99 | 0.25 | yes |
| whole | whole | −430.9975 | −414.7351 | −0.961 | O–H 0.96, O–H 0.98 | O–Na 2.44, H–Na 2.52 | 1.01 | 0.26 | yes |
| whole | whole | −430.8580 | −414.7351 | −0.821 | O–H 0.96, O–H 0.99 | H–As 2.38, O–Na 2.54 | 1.36 | 0.22 | yes |
| whole | whole | −430.8574 | −414.7351 | −0.820 | O–H 0.96, O–H 0.99 | H–As 2.39, O–Na 2.53 | 1.37 | 0.23 | yes |
| split | whole | −430.8573 | −414.7351 | −0.820 | O–H 0.96, O–H 0.99 | H–As 2.36, O–Na 2.54 | 1.35 | 0.21 | yes |
| whole | whole | −430.8573 | −414.7351 | −0.820 | O–H 0.96, O–H 0.99 | H–As 2.36, O–Na 2.54 | 1.34 | 0.22 | yes |
| split | whole | −430.8563 | −414.7351 | −0.819 | O–H 0.96, O–H 0.99 | H–As 2.38, O–Na 2.55 | 1.37 | 0.20 | yes |
| whole | whole | −430.7592 | −414.7351 | −0.722 | O–H 0.97, O–H 0.97 | O–Na 2.36, H–Na 2.56 | 0.89 | 0.17 | yes |
| whole | whole | −430.7545 | −414.7351 | −0.718 | O–H 0.96, O–H 0.98 | O–Na 2.37, H–Na 2.50 | 0.97 | 0.17 | yes |
| split | whole | −430.7518 | −414.7351 | −0.715 | O–H 0.96, O–H 0.98 | O–Na 2.36, H–As 2.49 | 1.04 | 0.16 | yes |
| whole | whole | −430.6896 | −414.7351 | −0.653 | O–H 0.96, O–H 0.97 | O–Na 2.29, H–Na 2.64 | 1.54 | 0.15 | yes |
| split | split | −430.1523 | −414.7351 | −0.115 | O–H 0.96 | H–As 1.54, O–Zn 2.06 | 0.21 | 1.11 | yes |
| split | split | −430.1503 | −414.7351 | −0.113 | O–H 0.96 | H–As 1.54, O–Zn 2.06 | 0.21 | 1.09 | yes |
| split | split | −430.1501 | −414.7351 | −0.113 | O–H 0.96 | H–As 1.56, O–Zn 2.04 | −0.41 | 1.05 | yes |
| split | split | −429.9125 | −414.7351 | 0.125 | O–H 0.96 | H–As 1.51, O–Zn 1.89 | 0.24 | 1.45 | yes |
| split | split | −429.9037 | −414.7351 | 0.133 | O–H 0.96 | H–As 1.51, O–Na 2.12 | 0.63 | 0.99 | yes |
| split | split | −429.7365 | −414.7351 | 0.300 | O–H 0.97 | H–As 1.52, O–Zn 2.10 | 0.03 | 1.05 | yes |
| split | split | −429.6707 | −414.7351 | 0.366 | O–H 0.96 | H–As 1.52, O–Zn 1.95 | 0.30 | 0.98 | yes |
| split | split | −429.5818 | −414.7351 | 0.455 | O–H 0.96 | H–Zn 1.61, O–Zn 2.07 | 0.39 | 1.04 | yes |
| split | split | −429.2670 | −414.7351 | 0.770 | O–H 0.96 | H–Zn 1.67, O–Zn 1.93 | 0.51 | 1.16 | yes |
| split | split | −427.9909 | −414.7351 | 2.046 | O–H 0.97 | O–As 1.96, H–Na 2.06 | 0.12 | 1.26 | yes, though still falling |

#### CO₂

| Started | Ended | Energy (eV) | E_slab (eV) | Adsorption energy (eV) | Its bonds (Å) | Closest contacts (Å) | Height (Å) | Face's largest move (Å) | Counts |
| --- | --- | --- | --- | --- | --- | --- | --- | --- | --- |
| whole | whole | −440.0829 | −414.7351 | −0.591 | C–O 1.15, C–O 1.17 | O–Na 2.55, C–Na 3.24 | 1.20 | 0.16 | yes |
| whole | whole | −440.0602 | −414.7351 | −0.568 | C–O 1.16, C–O 1.17 | O–Na 2.44, C–Na 3.24 | 1.55 | 0.13 | yes |
| whole | whole | −440.0123 | −414.7351 | −0.520 | C–O 1.16, C–O 1.16 | O–Na 2.49, C–Na 3.50 | 1.67 | 0.13 | yes |
| whole | whole | −440.0122 | −414.7351 | −0.520 | C–O 1.16, C–O 1.17 | O–Na 2.47, C–Na 3.41 | 1.69 | 0.12 | yes |
| whole | whole | −439.9816 | −414.7351 | −0.490 | C–O 1.16, C–O 1.16 | O–Na 2.41, C–Na 3.17 | 1.83 | 0.10 | yes |
| whole | whole | −439.9794 | −414.7351 | −0.487 | C–O 1.16, C–O 1.17 | O–Na 2.41, C–Na 3.31 | 1.97 | 0.11 | yes |
| whole | whole | −439.9793 | −414.7351 | −0.487 | C–O 1.16, C–O 1.16 | O–Na 2.51, C–Na 3.27 | 1.64 | 0.17 | yes |
| whole | whole | −439.9791 | −414.7351 | −0.487 | C–O 1.16, C–O 1.17 | O–Na 2.40, C–Na 3.28 | 1.94 | 0.09 | yes |
| whole | whole | −439.9759 | −414.7351 | −0.484 | C–O 1.16, C–O 1.17 | O–Na 2.46, C–Na 3.28 | 1.49 | 0.11 | yes |
| whole | whole | −439.9612 | −414.7351 | −0.469 | C–O 1.16, C–O 1.16 | O–Na 2.48, C–Na 3.12 | 2.08 | 0.09 | yes |
| whole | whole | −439.9604 | −414.7351 | −0.468 | C–O 1.16, C–O 1.16 | O–Na 2.49, C–Na 3.12 | 2.10 | 0.07 | yes |
| whole | whole | −439.9596 | −414.7351 | −0.468 | C–O 1.16, C–O 1.16 | O–Na 2.47, C–Na 3.11 | 2.09 | 0.08 | yes |
| whole | whole | −439.9533 | −414.7351 | −0.461 | C–O 1.16, C–O 1.16 | O–Na 2.47, C–Na 3.14 | 2.27 | 0.07 | yes |
| whole | whole | −439.7612 | −414.7351 | −0.269 | C–O 1.16, C–O 1.16 | C–Na 2.91, O–Na 3.09 | 2.66 | 0.07 | yes |

#### CO

| Started | Ended | Energy (eV) | E_slab (eV) | Adsorption energy (eV) | Its bonds (Å) | Closest contacts (Å) | Height (Å) | Face's largest move (Å) | Counts |
| --- | --- | --- | --- | --- | --- | --- | --- | --- | --- |
| whole | whole | −431.1612 | −414.7351 | −0.387 | O–C 1.13 | C–Na 2.53, O–Na 3.20 | 1.80 | 0.11 | yes |
| whole | whole | −431.1603 | −414.7351 | −0.386 | O–C 1.13 | C–Na 2.53, O–Na 3.20 | 1.77 | 0.12 | yes |
| whole | whole | −431.1593 | −414.7351 | −0.385 | O–C 1.13 | C–Na 2.54, O–Na 3.66 | 1.69 | 0.11 | yes |
| whole | whole | −431.1582 | −414.7351 | −0.384 | O–C 1.13 | C–Na 2.57, O–Na 3.68 | 1.60 | 0.12 | yes |
| whole | whole | −431.1577 | −414.7351 | −0.383 | O–C 1.13 | C–Na 2.52, O–Na 3.03 | 1.76 | 0.10 | yes |
| whole | whole | −431.1514 | −414.7351 | −0.377 | O–C 1.13 | C–Na 2.52, O–Na 2.89 | 1.87 | 0.14 | yes |
| whole | whole | −431.1404 | −414.7351 | −0.366 | O–C 1.13 | C–Na 2.55, O–Na 3.66 | 1.66 | 0.13 | yes |
| whole | whole | −431.1337 | −414.7351 | −0.359 | O–C 1.14 | C–Na 2.51, O–Na 2.74 | 2.00 | 0.10 | yes |
| whole | whole | −431.1294 | −414.7351 | −0.355 | O–C 1.13 | C–Na 2.55, O–Na 3.28 | 1.81 | 0.13 | yes |
| whole | whole | −431.1207 | −414.7351 | −0.346 | O–C 1.13 | C–Na 2.57, O–Na 3.68 | 1.79 | 0.13 | yes |
| whole | whole | −431.1158 | −414.7351 | −0.341 | O–C 1.13 | C–Na 2.57, O–Na 3.68 | 1.74 | 0.14 | yes |
| whole | whole | −431.1151 | −414.7351 | −0.341 | O–C 1.13 | C–Na 2.57, O–Na 3.66 | 1.54 | 0.12 | yes |
| whole | whole | −431.1137 | −414.7351 | −0.339 | O–C 1.13 | C–Na 2.53, O–Na 3.64 | 1.87 | 0.16 | yes |
| whole | whole | −431.0102 | −414.7351 | −0.236 | O–C 1.13 | O–Na 2.66, C–As 3.44 | 1.45 | 0.13 | yes |

#### NH₃

| Started | Ended | Energy (eV) | E_slab (eV) | Adsorption energy (eV) | Its bonds (Å) | Closest contacts (Å) | Height (Å) | Face's largest move (Å) | Counts |
| --- | --- | --- | --- | --- | --- | --- | --- | --- | --- |
| whole | whole | −436.2765 | −414.7351 | −0.765 | N–H 1.01, N–H 1.02, N–H 1.02 | N–Na 2.45, H–Na 2.72 | 1.41 | 0.24 | yes |
| whole | whole | −436.2749 | −414.7351 | −0.763 | N–H 1.01, N–H 1.02, N–H 1.02 | N–Na 2.46, H–Na 2.70 | 1.44 | 0.27 | yes |
| whole | whole | −436.2607 | −414.7351 | −0.749 | N–H 1.01, N–H 1.01, N–H 1.02 | N–Na 2.43, H–Na 2.77 | 1.56 | 0.18 | yes |
| whole | whole | −436.2606 | −414.7351 | −0.749 | N–H 1.01, N–H 1.02, N–H 1.02 | N–Na 2.43, H–Na 2.79 | 1.59 | 0.17 | yes |
| whole | whole | −436.2597 | −414.7351 | −0.748 | N–H 1.01, N–H 1.02, N–H 1.02 | N–Na 2.43, H–Na 2.76 | 1.56 | 0.18 | yes |
| whole | whole | −436.2597 | −414.7351 | −0.748 | N–H 1.01, N–H 1.02, N–H 1.02 | N–Na 2.43, H–Na 2.80 | 1.59 | 0.16 | yes |
| whole | whole | −436.2595 | −414.7351 | −0.748 | N–H 1.01, N–H 1.01, N–H 1.02 | N–Na 2.45, H–Na 2.74 | 1.68 | 0.21 | yes |
| whole | whole | −436.2593 | −414.7351 | −0.747 | N–H 1.01, N–H 1.01, N–H 1.02 | N–Na 2.45, H–Na 2.75 | 1.71 | 0.21 | yes |
| whole | whole | −436.2593 | −414.7351 | −0.747 | N–H 1.01, N–H 1.01, N–H 1.02 | N–Na 2.45, H–Na 2.71 | 1.62 | 0.21 | yes |
| whole | whole | −436.2566 | −414.7351 | −0.745 | N–H 1.01, N–H 1.01, N–H 1.02 | N–Na 2.43, H–Na 2.72 | 1.71 | 0.18 | yes |
| whole | whole | −436.2540 | −414.7351 | −0.742 | N–H 1.01, N–H 1.01, N–H 1.02 | N–Na 2.44, H–Na 2.66 | 1.76 | 0.20 | yes |
| whole | whole | −436.2443 | −414.7351 | −0.732 | N–H 1.01, N–H 1.01, N–H 1.02 | N–Na 2.43, H–Na 2.68 | 1.75 | 0.18 | yes |
| whole | whole | −436.2192 | −414.7351 | −0.707 | N–H 1.01, N–H 1.01, N–H 1.02 | N–Na 2.44, H–Na 2.69 | 1.84 | 0.18 | yes |
| whole | whole | −435.7426 | −414.7351 | −0.231 | N–H 1.01, N–H 1.01, N–H 1.01 | H–Na 2.93, N–Na 3.26 | 1.52 | 0.10 | yes |

For the most strongly bound try, H₂O, E = −431.0003 − (−414.7351) − (−15.3019) = −0.963 eV. The whole search took 11 minutes on a machine with 60 CPU cores.

### Result

| Molecule | PET-MAD (eV) | Closest contacts (Å) |
| --- | --- | --- |
| H₂O | −0.96 | O–Na 2.46, H–Na 2.57 |
| NH₃ | −0.76 | N–Na 2.45, H–Na 2.72 |
| CO₂ | −0.59 | O–Na 2.55, C–Na 3.24 |
| CO | −0.39 | C–Na 2.53, O–Na 3.20 |
| H₂O, split | −0.12 | H–As 1.54, O–Zn 2.06 |

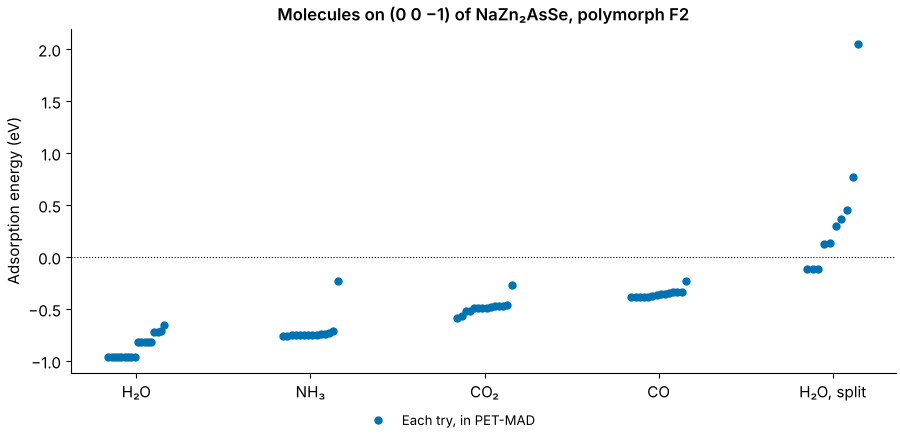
The adsorption energy at the end of each try that counts. Below zero the molecule is bound.

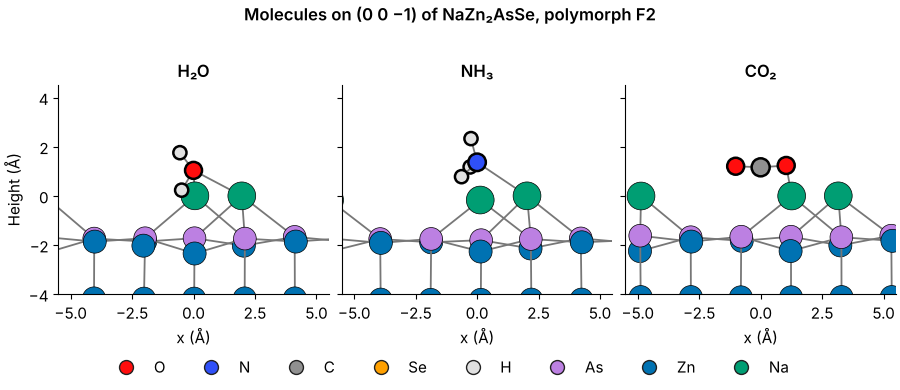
The geometries of the most strongly bound molecules in PET-MAD, seen along y, with a slice of the slab 7.2 Å deep. The molecule's atoms have heavy outlines and are drawn in front, and heights are from the face's outermost atom, which can lie outside the slice.

### Limits

These are static energies at 0 K for one molecule in each cell, with no zero-point energy or entropy. No barrier to splitting was calculated, and a search from random starts can miss the lowest site. Molecules with a spin, such as O₂, were left out, as PET-MAD has none. CO₂ was only started straight, and its lowest try stayed nearly so. Bent and bonded to the face, it might bind far more strongly. Under H₂O, split, an atom of the face moves 1.1 Å. No try has a value in DFT, so these have no error bar.
